# Simulated properties of Sn5PbCO4, polymorph F1

The nominal charges in Sn5PbCO4 are Sn +2, Pb +2, C -4 and O -2. A structure search gave the polymorphs and their orderings their names. “The learned potential” is the interatomic potential of that search. These logs supplement a report on the compound, whose other calculations supply the inputs that aren't derived here.

F1-1, one ordering of polymorph F1, as partly relaxed in r²SCAN+rVV10 with no U, in fractional coordinates:
P1; a 7.478, b 8.844, c 14.624, α 99.1, β 103.6, γ 90.0
Sn 0.568 0.732 0.637
Sn 0.783 0.192 0.143
Sn 0.289 0.125 0.149
Sn 0.001 0.547 0.854
Sn 0.506 0.619 0.859
Sn 0.206 0.388 0.360
Sn 0.791 0.945 0.556
Sn 0.477 0.156 0.447
Sn 0.260 0.944 0.560
Sn 0.671 0.395 0.363
Sn 0.043 0.561 0.159
Sn 0.533 0.495 0.119
Sn 0.757 0.933 0.879
Sn 0.246 0.981 0.846
Sn 0.970 0.176 0.437
Sn 0.060 0.702 0.638
Sn 0.968 0.665 0.421
Sn 0.458 0.682 0.424
Sn 0.772 0.437 0.575
Sn 0.294 0.435 0.578
Pb 0.164 0.910 0.327
Pb 0.672 0.899 0.326
Pb 0.580 0.197 0.674
Pb 0.072 0.219 0.673
C 0.544 0.246 0.942
C 0.753 0.775 0.059
C 0.222 0.833 0.010
C 0.068 0.332 0.995
O 0.796 0.893 0.026
O 0.510 0.383 0.973
O 0.613 0.683 0.016
O 0.181 0.748 0.926
O 0.848 0.749 0.140
O 0.683 0.175 0.984
O 0.780 0.677 0.862
O 0.506 0.248 0.133
O 0.013 0.476 0.997
O 0.270 0.977 0.007
O 0.078 0.251 0.920
O 0.443 0.177 0.862
O 0.107 0.291 0.079
O 0.219 0.790 0.086
O 0.484 0.857 0.859
O 0.806 0.431 0.148
Sn has 0 or 3 O at 2.03–2.33 Å; Pb has 0 or 2 C/O at 3.18–4.08 Å (uncounted ones from 3.50); C–O contacts of 1.23–1.34 Å.
By those neighbours, the Sn polyhedra share corners and edges with one another and form isolated groups and chains; the Pb polyhedra share corners with one another and form isolated groups. All the bonds between cations and anions together form isolated groups and chains.

F1-17, an ordering of polymorph F1, as partly relaxed in r²SCAN+rVV10 with no U, in fractional coordinates:
P1; a 7.488, b 8.846, c 14.804, α 99.4, β 104.3, γ 90.1
Sn 0.590 0.726 0.638
Sn 0.782 0.194 0.140
Sn 0.290 0.122 0.146
Sn 0.986 0.541 0.855
Sn 0.491 0.616 0.858
Sn 0.802 0.953 0.561
Sn 0.487 0.162 0.447
Sn 0.288 0.947 0.566
Sn 0.593 0.206 0.664
Sn 0.692 0.389 0.363
Sn 0.035 0.569 0.155
Sn 0.527 0.493 0.116
Sn 0.746 0.930 0.879
Sn 0.237 0.981 0.847
Sn 0.989 0.172 0.444
Sn 0.075 0.708 0.640
Sn 0.974 0.669 0.426
Sn 0.482 0.680 0.427
Sn 0.791 0.434 0.574
Sn 0.310 0.438 0.577
Pb 0.178 0.905 0.334
Pb 0.203 0.392 0.353
Pb 0.686 0.903 0.331
Pb 0.097 0.224 0.676
C 0.542 0.245 0.941
C 0.739 0.777 0.057
C 0.210 0.830 0.008
C 0.065 0.329 0.996
O 0.781 0.894 0.025
O 0.509 0.384 0.971
O 0.597 0.686 0.015
O 0.168 0.745 0.924
O 0.837 0.750 0.137
O 0.683 0.176 0.983
O 0.767 0.672 0.865
O 0.503 0.246 0.128
O 0.007 0.474 0.998
O 0.266 0.973 0.006
O 0.078 0.250 0.922
O 0.437 0.174 0.863
O 0.103 0.288 0.079
O 0.200 0.788 0.082
O 0.473 0.854 0.856
O 0.802 0.434 0.147
Sn has 0 or 3 O at 2.03–2.33 Å; Pb has 0 or 2 O at 3.36–3.65 Å (uncounted ones from 3.43); C–O contacts of 1.23–1.34 Å.
By those neighbours, the Sn polyhedra share corners and edges with one another and form isolated groups and chains; no two Pb share an anion. All the bonds between cations and anions together form isolated groups and chains.

A calculation below may use another cell or other axes, or relax the structure again.

## Charges and bonding of Sn5PbCO4 in polymorph F1

Values are weighted means over 2 orderings of this polymorph, ordering F1-17 (P1) (51%) and ordering F1-1 (P1) (46%), which together stand for 98% of its weight at 300 K. Each one's share includes the orderings that it stands for, which have no DFT of their own.

Bader's analysis divides space at the surfaces across which the electron density has no gradient, so that each nucleus has a basin. The basins were found in the density of all electrons, rebuilt from the projector-augmented waves, with the weights of Yu and Trinkle in critic2. The smooth valence density was then added up in them, since a grid can't resolve the cusps at the nuclei.

### Ordering F1-17 (P1)

The cell has 44 atoms, and these vectors in Å, which fix the axes x, y and z and all fractional coordinates: a₁ = (7.4877, -0.0007, -0.0068); a₂ = (-0.0082, 8.8460, 0.0051); a₃ = (-3.6448, -2.4196, 14.1433). The density is that of r²SCAN+rVV10 in VASP at 600 eV, on a 5×4×3 mesh of k-points, and is tabulated on a grid of 108×128×216 points.

```
       N       E                     dE             d eps       ncg     rms          rms(c)
DAV:   1    -0.880993790347E+03   -0.88099E+03   -0.21248E+01 31616   0.933E+01    0.913E+00
DAV:   2    -0.875290947625E+03    0.57028E+01   -0.42785E+01 32904   0.625E+01    0.367E+00
DAV:   3    -0.875607143670E+03   -0.31620E+00   -0.49504E+00 33232   0.203E+01    0.255E+00
DAV:   4    -0.875567758076E+03    0.39386E-01   -0.13916E+00 33208   0.184E+01    0.116E+00
DAV:   5    -0.875608282178E+03   -0.40524E-01   -0.58718E-01 31672   0.100E+01    0.870E-01
DAV:   6    -0.875616865212E+03   -0.85830E-02   -0.95221E-02 31312   0.407E+00    0.561E-01
DAV:   7    -0.875617816593E+03   -0.95138E-03   -0.34061E-02 33128   0.187E+00    0.267E-01
DAV:   8    -0.875618096822E+03   -0.28023E-03   -0.79851E-03 29584   0.112E+00    0.204E-01
DAV:   9    -0.875617794464E+03    0.30236E-03   -0.23930E-03 31440   0.526E-01    0.135E-01
DAV:  10    -0.875617234896E+03    0.55957E-03   -0.90143E-04 30344   0.316E-01    0.426E-02
DAV:  11    -0.875617160789E+03    0.74106E-04   -0.41792E-04 25496   0.211E-01    0.259E-02
DAV:  12    -0.875617131393E+03    0.29396E-04   -0.71617E-05 17096   0.117E-01    0.114E-02
DAV:  13    -0.875617086865E+03    0.44528E-04   -0.20460E-05 13368   0.103E-01    0.449E-03
DAV:  14    -0.875617064527E+03    0.22339E-04   -0.11179E-05 12136   0.607E-02    0.266E-03
DAV:  15    -0.875617060936E+03    0.35913E-05   -0.78201E-06 11992   0.665E-02
   1 F= -.87561706E+03 E0= -.87559937E+03  d E =-.353881E-01
```

This is critic2's table, with the atoms in order of atomic number. Volumes are in bohr³, each of 0.14818 Å³. The last column has the valence electrons in each basin, and the columns cp, ncp and mult, which label the sites, aren't used. Nor are Pop and Lap, the sums of the whole density and its Laplacian, which the cusps spoil.

```
* Integrated atomic properties
# Integrable properties 1 to 4
# Id   cp   ncp   Name  Z   mult     Volume            Pop             Lap          electrons
  1    1    1      C    6   --   2.31124546E+01  3.65354707E+00  1.09748577E-01  1.66721511E+00
  2    2    2      C    6   --   2.34055710E+01  3.65935586E+00  2.08673202E-01  1.67118586E+00
  3    3    3      C    6   --   2.24563282E+01  3.69462348E+00 -1.02358974E-01  1.69966239E+00
  4    4    4      C    6   --   2.23626012E+01  3.74018510E+00  1.11353398E-01  1.70193779E+00
  5    5    5      O    8   --   1.01088014E+02  9.23483478E+00  1.48859419E+00  7.28902809E+00
  6    6    6      O    8   --   1.00951127E+02  9.34221626E+00  3.74182452E-01  7.28999007E+00
  7    7    7      O    8   --   9.57248255E+01  9.25895621E+00 -7.78652002E-01  7.27387362E+00
  8    8    8      O    8   --   9.33681269E+01  9.27031819E+00 -3.34740330E-01  7.30217953E+00
  9    9    9      O    8   --   1.04763084E+02  9.27007120E+00 -3.20013719E-01  7.29492206E+00
  10   10   10     O    8   --   9.54309859E+01  9.23450915E+00 -9.40150975E-02  7.27734091E+00
  11   11   11     O    8   --   1.02746624E+02  9.40096660E+00  8.54464087E-01  7.32887725E+00
  12   12   12     O    8   --   1.00985570E+02  9.27933624E+00  4.92446617E+00  7.33174950E+00
  13   13   13     O    8   --   9.95375900E+01  9.22088561E+00 -6.94734677E-01  7.24941752E+00
  14   14   14     O    8   --   1.00133445E+02  9.20696280E+00 -2.76906244E+00  7.24923214E+00
  15   15   15     O    8   --   1.16874908E+02  9.28735861E+00  1.19684007E+00  7.27461055E+00
  16   16   16     O    8   --   1.04412833E+02  9.26049445E+00 -3.22314043E-01  7.29510774E+00
  17   17   17     O    8   --   9.34380565E+01  9.39178837E+00 -1.61567503E-01  7.31109867E+00
  18   18   18     O    8   --   1.17374248E+02  9.29005010E+00 -3.34092432E-01  7.28287585E+00
  19   19   19     O    8   --   9.61643568E+01  9.36372780E+00 -1.00361448E+00  7.32058509E+00
  20   20   20     O    8   --   9.63694294E+01  9.28385628E+00  4.22976342E-01  7.32115967E+00
  21   21   21     Sn   50  --   2.04928381E+02  5.05263692E+01  7.55494837E-01  1.39728243E+01
  22   22   22     Sn   50  --   1.70713509E+02  4.67531636E+01  1.23743282E+00  1.26257656E+01
  23   23   23     Sn   50  --   1.73573268E+02  4.66064864E+01 -1.37120570E-02  1.26374979E+01
  24   24   24     Sn   50  --   1.71737941E+02  4.66746776E+01  9.13102459E-01  1.26198169E+01
  25   25   25     Sn   50  --   1.68773499E+02  4.73565955E+01 -2.36048590E+00  1.26092545E+01
  26   26   26     Sn   50  --   1.88980771E+02  4.91477160E+01  1.27524568E+00  1.40622184E+01
  27   27   27     Sn   50  --   1.83901447E+02  4.80944760E+01 -4.65012479E+00  1.40890362E+01
  28   28   28     Sn   50  --   1.93053100E+02  5.03778982E+01 -3.53897282E-01  1.40855996E+01
  29   29   29     Sn   50  --   2.37161334E+02  4.81313859E+01  1.84374528E+00  1.39278845E+01
  30   30   30     Sn   50  --   2.08328395E+02  4.83681526E+01  8.78481361E+00  1.40205455E+01
  31   31   31     Sn   50  --   1.50147540E+02  4.71100462E+01  1.50787955E+00  1.25678495E+01
  32   32   32     Sn   50  --   1.72165352E+02  6.20704275E+01 -8.21090922E+00  1.25793771E+01
  33   33   33     Sn   50  --   1.68859352E+02  4.73818530E+01 -1.15185517E+00  1.25860885E+01
  34   34   34     Sn   50  --   1.51782576E+02  4.67081028E+01  4.30112006E-01  1.25846264E+01
  35   35   35     Sn   50  --   1.89079574E+02  6.32941840E+01  6.28319397E+00  1.40859835E+01
  36   36   36     Sn   50  --   2.09594258E+02  4.86842246E+01 -8.77373484E-02  1.40183391E+01
  37   37   37     Sn   50  --   1.98899045E+02  4.94547375E+01 -4.00073744E+00  1.40679190E+01
  38   38   38     Sn   50  --   1.99347487E+02  6.83985303E+01  5.10115956E+00  1.40643782E+01
  39   39   39     Sn   50  --   1.88561433E+02  4.81662120E+01  1.94213307E-01  1.40718582E+01
  40   40   40     Sn   50  --   1.95504525E+02  4.84141556E+01  3.96287848E-01  1.40475294E+01
  41   41   41     Pb   82  --   2.17377153E+02  8.31834975E+01 -2.11959003E+00  1.57637608E+01
  42   42   42     Pb   82  --   2.13363556E+02  9.39141981E+01 -8.89679448E+00  1.59453868E+01
  43   43   43     Pb   82  --   2.41011572E+02  7.64130502E+01  2.76564046E+00  1.58206929E+01
  44   44   44     Pb   82  --   2.13412768E+02  7.59814152E+01 -2.41861045E+00  1.57137181E+01
------------------------------------------------------------------------------------------------
  Sum                            6.32095801E+03  1.50455560E+03  3.44124729E-12  4.56000000E+02
```

critic2 took 9.9 s, reading the grids included, with 16 threads (AMD EPYC).

The basins hold 456.000 of the cell's 456 valence electrons, and fill 936.67 of its 936.67 Å³. An atom's charge is the valence count that the calculation gives it, less the electrons N in its basin. Its radius is that of a sphere of the basin's volume.

| Site | Atoms | Fractional position | Valence | N | Charge (e) | Volume (Å³) | Radius (Å) |
| --- | --- | --- | --- | --- | --- | --- | --- |
| Sn1 | 1 | 0.590 0.726 0.638 | 14 | 13.973 | +0.027 | 30.37 | 1.94 |
| Sn2 | 1 | 0.782 0.194 0.140 | 14 | 12.626 | +1.374 | 25.30 | 1.82 |
| Sn3 | 1 | 0.290 0.122 0.146 | 14 | 12.637 | +1.363 | 25.72 | 1.83 |
| Sn4 | 1 | 0.986 0.541 0.855 | 14 | 12.620 | +1.380 | 25.45 | 1.82 |
| Sn5 | 1 | 0.491 0.616 0.858 | 14 | 12.609 | +1.391 | 25.01 | 1.81 |
| Sn6 | 1 | 0.802 0.953 0.561 | 14 | 14.062 | -0.062 | 28.00 | 1.88 |
| Sn7 | 1 | 0.487 0.162 0.447 | 14 | 14.089 | -0.089 | 27.25 | 1.87 |
| Sn8 | 1 | 0.288 0.947 0.566 | 14 | 14.086 | -0.086 | 28.61 | 1.90 |
| Sn9 | 1 | 0.593 0.206 0.664 | 14 | 13.928 | +0.072 | 35.14 | 2.03 |
| Sn10 | 1 | 0.692 0.389 0.363 | 14 | 14.021 | -0.021 | 30.87 | 1.95 |
| Sn11 | 1 | 0.035 0.569 0.155 | 14 | 12.568 | +1.432 | 22.25 | 1.74 |
| Sn12 | 1 | 0.527 0.493 0.116 | 14 | 12.579 | +1.421 | 25.51 | 1.83 |
| Sn13 | 1 | 0.746 0.930 0.879 | 14 | 12.586 | +1.414 | 25.02 | 1.81 |
| Sn14 | 1 | 0.237 0.981 0.847 | 14 | 12.585 | +1.415 | 22.49 | 1.75 |
| Sn15 | 1 | 0.989 0.172 0.444 | 14 | 14.086 | -0.086 | 28.02 | 1.88 |
| Sn16 | 1 | 0.075 0.708 0.640 | 14 | 14.018 | -0.018 | 31.06 | 1.95 |
| Sn17 | 1 | 0.974 0.669 0.426 | 14 | 14.068 | -0.068 | 29.47 | 1.92 |
| Sn18 | 1 | 0.482 0.680 0.427 | 14 | 14.064 | -0.064 | 29.54 | 1.92 |
| Sn19 | 1 | 0.791 0.434 0.574 | 14 | 14.072 | -0.072 | 27.94 | 1.88 |
| Sn20 | 1 | 0.310 0.438 0.577 | 14 | 14.047 | -0.047 | 28.97 | 1.91 |
| Pb1 | 1 | 0.178 0.905 0.334 | 16 | 15.764 | +0.236 | 32.21 | 1.97 |
| Pb2 | 1 | 0.203 0.392 0.353 | 16 | 15.945 | +0.055 | 31.62 | 1.96 |
| Pb3 | 1 | 0.686 0.903 0.331 | 16 | 15.821 | +0.179 | 35.71 | 2.04 |
| Pb4 | 1 | 0.097 0.224 0.676 | 16 | 15.714 | +0.286 | 31.62 | 1.96 |
| C1 | 1 | 0.542 0.245 0.941 | 4 | 1.667 | +2.333 | 3.42 | 0.94 |
| C2 | 1 | 0.739 0.777 0.057 | 4 | 1.671 | +2.329 | 3.47 | 0.94 |
| C3 | 1 | 0.210 0.830 0.008 | 4 | 1.700 | +2.300 | 3.33 | 0.93 |
| C4 | 1 | 0.065 0.329 0.996 | 4 | 1.702 | +2.298 | 3.31 | 0.92 |
| O1 | 1 | 0.781 0.894 0.025 | 6 | 7.289 | -1.289 | 14.98 | 1.53 |
| O2 | 1 | 0.509 0.384 0.971 | 6 | 7.290 | -1.290 | 14.96 | 1.53 |
| O3 | 1 | 0.597 0.686 0.015 | 6 | 7.274 | -1.274 | 14.18 | 1.50 |
| O4 | 1 | 0.168 0.745 0.924 | 6 | 7.302 | -1.302 | 13.84 | 1.49 |
| O5 | 1 | 0.837 0.750 0.137 | 6 | 7.295 | -1.295 | 15.52 | 1.55 |
| O6 | 1 | 0.683 0.176 0.983 | 6 | 7.277 | -1.277 | 14.14 | 1.50 |
| O7 | 1 | 0.767 0.672 0.865 | 6 | 7.329 | -1.329 | 15.23 | 1.54 |
| O8 | 1 | 0.503 0.246 0.128 | 6 | 7.332 | -1.332 | 14.96 | 1.53 |
| O9 | 1 | 0.007 0.474 0.998 | 6 | 7.249 | -1.249 | 14.75 | 1.52 |
| O10 | 1 | 0.266 0.973 0.006 | 6 | 7.249 | -1.249 | 14.84 | 1.52 |
| O11 | 1 | 0.078 0.250 0.922 | 6 | 7.275 | -1.275 | 17.32 | 1.61 |
| O12 | 1 | 0.437 0.174 0.864 | 6 | 7.295 | -1.295 | 15.47 | 1.55 |
| O13 | 1 | 0.103 0.288 0.079 | 6 | 7.311 | -1.311 | 13.85 | 1.49 |
| O14 | 1 | 0.200 0.788 0.082 | 6 | 7.283 | -1.283 | 17.39 | 1.61 |
| O15 | 1 | 0.473 0.854 0.856 | 6 | 7.321 | -1.321 | 14.25 | 1.50 |
| O16 | 1 | 0.802 0.434 0.147 | 6 | 7.321 | -1.321 | 14.28 | 1.51 |

For an error bar the charges were found again in r²SCAN with lighter settings: 500 eV, a 3×3×2 mesh, a grid of 90×108×180 points and no rVV10.

```
* Integrated atomic properties
# Integrable properties 1 to 4
# Id   cp   ncp   Name  Z   mult     Volume            Pop             Lap          electrons
  1    1    1      C    6   --   2.31449331E+01  3.64920028E+00  1.73075370E-01  1.67778092E+00
  2    2    2      C    6   --   2.33967119E+01  3.66087232E+00 -5.74409731E-02  1.67864069E+00
  3    3    3      C    6   --   2.24924330E+01  3.68603683E+00  2.81937460E-01  1.70737157E+00
  4    4    4      C    6   --   2.23945591E+01  3.68788781E+00  1.31684180E-01  1.71070259E+00
  5    5    5      O    8   --   1.01070771E+02  9.20016310E+00  2.53491239E+00  7.28731937E+00
  6    6    6      O    8   --   1.00874103E+02  9.27248002E+00 -1.26963449E-01  7.28559511E+00
  7    7    7      O    8   --   9.56037730E+01  9.27588230E+00 -1.15908915E-01  7.26870481E+00
  8    8    8      O    8   --   9.33575193E+01  9.26424112E+00  2.70422522E-01  7.29821130E+00
  9    9    9      O    8   --   1.04785568E+02  9.25753182E+00 -5.65812188E-01  7.29039294E+00
  10   10   10     O    8   --   9.52770550E+01  9.28248215E+00  7.88611278E-01  7.27255609E+00
  11   11   11     O    8   --   1.02638038E+02  9.29075431E+00 -2.60399379E-01  7.32697975E+00
  12   12   12     O    8   --   1.00926560E+02  9.29508318E+00 -7.55178943E-01  7.33002689E+00
  13   13   13     O    8   --   9.96410255E+01  9.22486694E+00  6.17121707E-01  7.24701274E+00
  14   14   14     O    8   --   1.00281609E+02  9.57837377E+00 -9.41389725E-01  7.24943303E+00
  15   15   15     O    8   --   1.16872609E+02  9.72326522E+00 -2.12172937E-01  7.26905688E+00
  16   16   16     O    8   --   1.04378627E+02  9.23024634E+00 -3.56314442E-01  7.29032235E+00
  17   17   17     O    8   --   9.34674471E+01  9.36286453E+00  1.02722544E-01  7.30846491E+00
  18   18   18     O    8   --   1.17634583E+02  9.37162997E+00  2.84724096E+00  7.27940673E+00
  19   19   19     O    8   --   9.61458058E+01  9.28704336E+00 -1.24638527E+00  7.31999176E+00
  20   20   20     O    8   --   9.63165544E+01  9.30607234E+00  1.90515541E+00  7.31955756E+00
  21   21   21     Sn   50  --   2.04881568E+02  4.81164195E+01 -1.11091517E+00  1.39739877E+01
  22   22   22     Sn   50  --   1.70585161E+02  4.69776789E+01 -3.48899805E-01  1.26271920E+01
  23   23   23     Sn   50  --   1.73534088E+02  4.78112634E+01  3.48950530E+00  1.26375823E+01
  24   24   24     Sn   50  --   1.71774772E+02  4.69104516E+01 -1.82026556E-01  1.26202356E+01
  25   25   25     Sn   50  --   1.68757678E+02  4.58153211E+01  1.61364459E+00  1.26113135E+01
  26   26   26     Sn   50  --   1.89322258E+02  5.33277291E+01 -6.96976701E-01  1.40674621E+01
  27   27   27     Sn   50  --   1.84114598E+02  4.76437017E+01 -6.90995292E-01  1.40922006E+01
  28   28   28     Sn   50  --   1.93303023E+02  5.17041286E+01  2.04657526E+00  1.40869668E+01
  29   29   29     Sn   50  --   2.36731745E+02  4.71067470E+01  1.39572112E+00  1.39208905E+01
  30   30   30     Sn   50  --   2.07955434E+02  5.02167008E+01 -3.22140949E+00  1.40153222E+01
  31   31   31     Sn   50  --   1.50136203E+02  4.69271105E+01 -4.84518862E-01  1.25699294E+01
  32   32   32     Sn   50  --   1.72123755E+02  4.64108954E+01 -1.86672232E-02  1.25808473E+01
  33   33   33     Sn   50  --   1.68762346E+02  4.70916203E+01 -2.92203755E+00  1.25877311E+01
  34   34   34     Sn   50  --   1.51766852E+02  4.67197249E+01  2.55672904E+00  1.25867498E+01
  35   35   35     Sn   50  --   1.89493097E+02  4.90998573E+01 -8.57571618E-01  1.40907886E+01
  36   36   36     Sn   50  --   2.09551764E+02  4.81479617E+01 -2.07801200E+00  1.40166609E+01
  37   37   37     Sn   50  --   1.99013582E+02  4.75761841E+01  9.82334028E-01  1.40697064E+01
  38   38   38     Sn   50  --   1.99387247E+02  4.73121425E+01  7.09807174E-02  1.40623990E+01
  39   39   39     Sn   50  --   1.88518672E+02  4.88205145E+01 -2.98767232E-01  1.40690454E+01
  40   40   40     Sn   50  --   1.95681982E+02  5.04002081E+01 -1.11367302E-01  1.40491746E+01
  41   41   41     Pb   82  --   2.17168151E+02  8.59702431E+01 -7.15607527E+00  1.57615047E+01
  42   42   42     Pb   82  --   2.13427296E+02  7.54214732E+01  2.18257252E+00  1.59482859E+01
  43   43   43     Pb   82  --   2.40833219E+02  7.53333624E+01  1.81123542E+00  1.58204599E+01
  44   44   44     Pb   82  --   2.13433240E+02  7.72569703E+01 -9.85975511E-01  1.57160396E+01
------------------------------------------------------------------------------------------------
  Sum                            6.32095801E+03  1.44202539E+03  1.03961284E-11  4.56000004E+02
```

critic2 took 6.4 s, reading the grids included, with 16 threads (AMD EPYC).

The error bar is the size of the change in each element's mean. It covers the settings, but neither the functional nor the choice of how to divide space.

| Element | First run (e) | Lighter settings (e) | ± |
| --- | --- | --- | --- |
| Sn | +0.534 | +0.533 | 0.001 |
| Pb | +0.189 | +0.188 | 0.001 |
| C | +2.315 | +2.306 | 0.009 |
| O | -1.293 | -1.290 | 0.003 |

Hirshfeld's rule divides space otherwise. It shares the density at each point among the atoms in proportion to their free, neutral densities, and usually gives smaller charges. Here it was applied to the smooth valence density of the first run.

```
* Integrated atomic properties
# Integrable properties 1 to 4
# Id   cp   ncp   Name  Z   mult     Volume            Pop             Lap          electrons
  1    1    1      C    6   --   7.08304514E+01  5.74495772E+00  3.55995878E+00  3.77181450E+00
  2    2    2      C    6   --   7.07318786E+01  5.74615502E+00  3.54221475E+00  3.77118998E+00
  3    3    3      C    6   --   6.90158492E+01  5.76540525E+00  3.47599693E+00  3.78344882E+00
  4    4    4      C    6   --   6.86515135E+01  5.80984867E+00  3.47288308E+00  3.78458424E+00
  5    5    5      O    8   --   6.41394905E+01  8.18385400E+00 -2.28661241E+00  6.23161622E+00
  6    6    6      O    8   --   6.35929636E+01  8.29261353E+00 -2.33050426E+00  6.23393121E+00
  7    7    7      O    8   --   6.08577139E+01  8.21408263E+00 -2.38194307E+00  6.22301136E+00
  8    8    8      O    8   --   5.84161658E+01  8.20308460E+00 -2.48922673E+00  6.22901428E+00
  9    9    9      O    8   --   6.64461392E+01  8.23058787E+00 -2.29278386E+00  6.24925507E+00
  10   10   10     O    8   --   6.09399740E+01  8.18740456E+00 -2.37562250E+00  6.22430079E+00
  11   11   11     O    8   --   5.90575248E+01  8.45097415E+00 -2.47535849E+00  6.37255369E+00
  12   12   12     O    8   --   5.85337299E+01  8.32664694E+00 -2.46700484E+00  6.37267317E+00
  13   13   13     O    8   --   6.13988744E+01  8.18986552E+00 -2.43166266E+00  6.21261046E+00
  14   14   14     O    8   --   6.17983841E+01  8.17619059E+00 -2.42965268E+00  6.21260766E+00
  15   15   15     O    8   --   7.56937182E+01  8.26986491E+00 -2.02081017E+00  6.25114539E+00
  16   16   16     O    8   --   6.65142787E+01  8.21917639E+00 -2.28331655E+00  6.24763423E+00
  17   17   17     O    8   --   5.82286462E+01  8.31598923E+00 -2.51032675E+00  6.22939466E+00
  18   18   18     O    8   --   7.55962765E+01  8.26677727E+00 -2.03107046E+00  6.25363053E+00
  19   19   19     O    8   --   5.73673745E+01  8.40897581E+00 -2.49428895E+00  6.35884438E+00
  20   20   20     O    8   --   5.74406030E+01  8.32856376E+00 -2.48440960E+00  6.35898617E+00
  21   21   21     Sn   50  --   2.05133041E+02  5.05525690E+01  1.07042307E-01  1.39989969E+01
  22   22   22     Sn   50  --   2.16928414E+02  4.77435448E+01  2.81927365E+00  1.36219567E+01
  23   23   23     Sn   50  --   2.29321535E+02  4.75501102E+01  2.67159204E+00  1.35870129E+01
  24   24   24     Sn   50  --   2.29233599E+02  4.76236936E+01  2.67671982E+00  1.35747508E+01
  25   25   25     Sn   50  --   2.16891682E+02  4.83578181E+01  2.84752084E+00  1.36164269E+01
  26   26   26     Sn   50  --   1.86753976E+02  4.90998983E+01  3.44691440E-02  1.40135848E+01
  27   27   27     Sn   50  --   1.81690521E+02  4.80348552E+01  5.97041114E-02  1.40280170E+01
  28   28   28     Sn   50  --   1.88077223E+02  5.03090779E+01  2.69342376E-02  1.40160498E+01
  29   29   29     Sn   50  --   2.34901327E+02  4.81801931E+01  1.32592315E-01  1.39765787E+01
  30   30   30     Sn   50  --   2.05940438E+02  4.83615110E+01  1.00131210E-01  1.40137208E+01
  31   31   31     Sn   50  --   2.05348139E+02  4.81254165E+01  3.00125309E+00  1.35888184E+01
  32   32   32     Sn   50  --   2.19923867E+02  6.30881574E+01  2.98205392E+00  1.36030749E+01
  33   33   33     Sn   50  --   2.18172524E+02  4.83954923E+01  2.96622122E+00  1.36054746E+01
  34   34   34     Sn   50  --   2.07808659E+02  4.77092749E+01  2.92905638E+00  1.35912617E+01
  35   35   35     Sn   50  --   1.86344272E+02  6.32383027E+01  6.65424174E-02  1.40284294E+01
  36   36   36     Sn   50  --   2.07047562E+02  4.86802371E+01  2.94651153E-02  1.40142990E+01
  37   37   37     Sn   50  --   1.93789077E+02  4.94044994E+01  7.29818269E-02  1.40164554E+01
  38   38   38     Sn   50  --   1.96163179E+02  6.83607290E+01  4.96778015E-02  1.40252390E+01
  39   39   39     Sn   50  --   1.86873672E+02  4.81172394E+01  1.15126038E-02  1.40223908E+01
  40   40   40     Sn   50  --   1.93834405E+02  4.83800226E+01  4.69445560E-02  1.40125274E+01
  41   41   41     Pb   82  --   2.31551847E+02  8.33210663E+01  7.70345654E-02  1.59035522E+01
  42   42   42     Pb   82  --   2.16094006E+02  9.39384169E+01 -1.16471986E-01  1.59722509E+01
  43   43   43     Pb   82  --   2.47477744E+02  7.65061929E+01  3.86810496E-02  1.59159329E+01
  44   44   44     Pb   82  --   2.30405756E+02  7.61462625E+01  1.02608200E-01  1.58809515E+01
------------------------------------------------------------------------------------------------
  Sum                            6.32095801E+03  1.50455560E+03  2.09490189E-10  4.56000000E+02
```

critic2 took 18.5 s, reading the grids included, with 16 threads (AMD EPYC).

| Element | Valence | Mean N | Hirshfeld charge (e) | Bader charge (e) |
| --- | --- | --- | --- | --- |
| Sn | 14 | 13.848 | +0.152 | +0.534 |
| Pb | 16 | 15.918 | +0.082 | +0.189 |
| C | 4 | 3.778 | +0.222 | +2.315 |
| O | 6 | 6.266 | -0.266 | -1.293 |

The nominal charges are oxidation states that were assumed with the composition, and not calculated, so they need not be this structure's. Against them the mean Bader charges are Sn +0.53 for +2 (27%), Pb +0.19 for +2 (9%), C +2.31 for -4 (the opposite sign) and O -1.29 for -2 (65%).

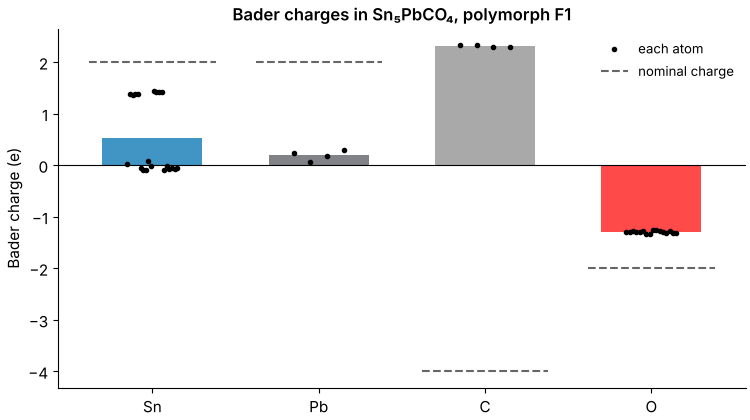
Ordering F1-17 (P1). The Bader charge of each atom (dots) and each element's mean (bars), with the assumed nominal charges (dashed).

Neighbours are pairs with no third atom in the sphere that they span, and within 1.2 times either atom's nearest distance, with each distance scaled by the two covalent radii. A contact with under a fifth of the density of the densest one between the same elements is left out, as is one whose line dips twice. Along each pair's straight line the density of all electrons was interpolated, and its least value found. That lies close to the bond critical point of an unbent bond. It is low where closed shells touch, and higher where electrons are shared. Its place divides the distance into two radii.

| Pair | Distance (Å) | In the cell | Least density (e/Å³) | First radius (Å) | Second radius (Å) |
| --- | --- | --- | --- | --- | --- |
| C4–O11 | 1.227 | 1 | 2.781 | 0.40 | 0.82 |
| C3–O14 | 1.229 | 1 | 2.769 | 0.41 | 0.82 |
| C2–O1 | 1.276 | 1 | 2.470 | 0.42 | 0.85 |
| C1–O12 | 1.281 | 1 | 2.455 | 0.42 | 0.86 |
| C1–O2 | 1.283 | 1 | 2.433 | 0.42 | 0.86 |
| C2–O5 | 1.290 | 1 | 2.410 | 0.43 | 0.86 |
| C2–O3 | 1.296 | 1 | 2.366 | 0.43 | 0.87 |
| C1–O6 | 1.298 | 1 | 2.355 | 0.43 | 0.87 |
| C4–O13 | 1.309 | 1 | 2.294 | 0.45 | 0.86 |
| C3–O4 | 1.310 | 1 | 2.287 | 0.45 | 0.86 |
| C3–O10 | 1.340 | 1 | 2.157 | 0.46 | 0.88 |
| C4–O9 | 1.344 | 1 | 2.138 | 0.46 | 0.89 |
| Sn4–O7 | 2.033 | 1 | 0.711 | 1.04 | 1.00 |
| Sn3–O8 | 2.034 | 1 | 0.709 | 1.04 | 1.00 |
| Sn14–O15 | 2.078 | 1 | 0.642 | 1.06 | 1.02 |
| Sn13–O15 | 2.082 | 1 | 0.640 | 1.06 | 1.02 |
| Sn11–O16 | 2.083 | 1 | 0.634 | 1.06 | 1.02 |
| Sn12–O16 | 2.083 | 1 | 0.640 | 1.06 | 1.02 |
| Sn5–O7 | 2.101 | 1 | 0.611 | 1.07 | 1.03 |
| Sn2–O8 | 2.108 | 1 | 0.601 | 1.08 | 1.03 |
| Sn5–O15 | 2.113 | 1 | 0.599 | 1.08 | 1.04 |
| Sn2–O16 | 2.116 | 1 | 0.595 | 1.08 | 1.04 |
| Sn12–O2 | 2.176 | 1 | 0.496 | 1.11 | 1.07 |
| Sn11–O5 | 2.185 | 1 | 0.486 | 1.11 | 1.07 |
| Sn13–O1 | 2.192 | 1 | 0.479 | 1.12 | 1.07 |
| Sn4–O4 | 2.202 | 1 | 0.465 | 1.12 | 1.08 |
| Sn3–O13 | 2.210 | 1 | 0.458 | 1.13 | 1.08 |
| Sn14–O12 | 2.215 | 1 | 0.453 | 1.13 | 1.09 |
| Sn12–O8 | 2.231 | 1 | 0.457 | 1.14 | 1.09 |
| Sn3–O10 | 2.237 | 1 | 0.454 | 1.12 | 1.12 |
| Sn5–O3 | 2.238 | 1 | 0.437 | 1.12 | 1.12 |
| Sn2–O6 | 2.239 | 1 | 0.438 | 1.14 | 1.10 |
| Sn13–O7 | 2.261 | 1 | 0.428 | 1.15 | 1.11 |
| Sn4–O9 | 2.266 | 1 | 0.428 | 1.16 | 1.11 |
| Sn11–O9 | 2.298 | 1 | 0.400 | 1.15 | 1.15 |
| Sn14–O10 | 2.332 | 1 | 0.372 | 1.19 | 1.14 |
| Sn1–Sn18 | 2.985 | 1 | 0.274 | 1.46 | 1.52 |
| Sn10–Sn19 | 2.996 | 1 | 0.267 | 1.47 | 1.53 |
| Sn16–Sn17 | 3.022 | 1 | 0.259 | 1.48 | 1.54 |
| Sn1–Sn6 | 3.080 | 1 | 0.220 | 1.51 | 1.57 |
| Sn7–Sn9 | 3.083 | 1 | 0.229 | 1.57 | 1.51 |
| Sn16–Sn19 | 3.089 | 1 | 0.221 | 1.54 | 1.54 |
| Sn1–Sn8 | 3.090 | 1 | 0.218 | 1.54 | 1.54 |
| Sn10–Sn15 | 3.094 | 1 | 0.218 | 1.55 | 1.55 |
| Sn10–Sn7 | 3.112 | 1 | 0.211 | 1.56 | 1.56 |
| Sn1–Sn19 | 3.118 | 1 | 0.210 | 1.56 | 1.56 |
| Sn10–Sn17 | 3.120 | 1 | 0.212 | 1.56 | 1.56 |
| Sn16–Sn20 | 3.121 | 1 | 0.212 | 1.53 | 1.59 |
| Sn16–Sn8 | 3.127 | 1 | 0.208 | 1.56 | 1.56 |
| Sn8–Sn9 | 3.139 | 1 | 0.207 | 1.57 | 1.57 |
| Sn20–Sn9 | 3.143 | 1 | 0.206 | 1.60 | 1.54 |
| Sn19–Sn9 | 3.145 | 1 | 0.203 | 1.60 | 1.54 |
| Sn6–Sn9 | 3.146 | 1 | 0.204 | 1.60 | 1.54 |
| Sn16–Sn6 | 3.146 | 1 | 0.199 | 1.54 | 1.60 |
| Sn10–Sn18 | 3.153 | 1 | 0.199 | 1.58 | 1.58 |
| Sn1–Sn20 | 3.166 | 1 | 0.197 | 1.58 | 1.58 |
| Sn6–Sn7 | 3.297 | 1 | 0.162 | 1.65 | 1.65 |
| Sn15–Sn6 | 3.304 | 1 | 0.162 | 1.65 | 1.65 |
| Sn19–Sn7 | 3.308 | 1 | 0.161 | 1.65 | 1.65 |
| Sn20–Sn7 | 3.350 | 1 | 0.152 | 1.68 | 1.68 |
| Sn15–Sn19 | 3.354 | 1 | 0.152 | 1.68 | 1.68 |
| Sn15–Sn20 | 3.368 | 1 | 0.149 | 1.68 | 1.68 |
| Sn7–Sn8 | 3.371 | 1 | 0.147 | 1.69 | 1.69 |
| Sn15–Sn8 | 3.377 | 1 | 0.147 | 1.69 | 1.69 |
| Sn17–Sn6 | 3.398 | 1 | 0.142 | 1.70 | 1.70 |
| Sn18–Sn6 | 3.406 | 1 | 0.142 | 1.70 | 1.70 |
| Sn17–Sn8 | 3.433 | 1 | 0.135 | 1.72 | 1.72 |
| Sn18–Sn8 | 3.438 | 1 | 0.137 | 1.72 | 1.72 |
| Sn14–Sn16 | 3.527 | 1 | 0.113 | 1.73 | 1.80 |
| Sn19–Sn20 | 3.615 | 1 | 0.104 | 1.81 | 1.81 |
| Sn6–Sn8 | 3.621 | 1 | 0.103 | 1.81 | 1.81 |
| Sn18–Pb2 | 3.163 | 1 | 0.204 | 1.58 | 1.58 |
| Sn7–Pb2 | 3.171 | 1 | 0.197 | 1.59 | 1.59 |
| Sn15–Pb1 | 3.179 | 1 | 0.198 | 1.59 | 1.59 |
| Sn20–Pb2 | 3.179 | 1 | 0.209 | 1.59 | 1.59 |
| Sn7–Pb1 | 3.182 | 1 | 0.196 | 1.59 | 1.59 |
| Sn15–Pb2 | 3.183 | 1 | 0.192 | 1.59 | 1.59 |
| Sn19–Pb4 | 3.191 | 1 | 0.196 | 1.60 | 1.60 |
| Sn18–Pb3 | 3.192 | 1 | 0.197 | 1.60 | 1.60 |
| Sn17–Pb2 | 3.201 | 1 | 0.193 | 1.60 | 1.60 |
| Sn20–Pb4 | 3.206 | 1 | 0.191 | 1.60 | 1.60 |
| Sn6–Pb4 | 3.212 | 1 | 0.186 | 1.61 | 1.61 |
| Sn7–Pb3 | 3.214 | 1 | 0.187 | 1.61 | 1.61 |
| Sn17–Pb3 | 3.217 | 1 | 0.190 | 1.61 | 1.61 |
| Sn18–Pb1 | 3.217 | 1 | 0.188 | 1.61 | 1.61 |
| Sn15–Pb3 | 3.227 | 1 | 0.184 | 1.61 | 1.61 |
| Sn17–Pb1 | 3.239 | 1 | 0.182 | 1.62 | 1.62 |
| Sn6–Pb3 | 3.244 | 1 | 0.187 | 1.62 | 1.62 |
| Sn8–Pb4 | 3.247 | 1 | 0.178 | 1.62 | 1.62 |
| Sn15–Pb4 | 3.272 | 1 | 0.174 | 1.64 | 1.64 |
| Sn8–Pb1 | 3.281 | 1 | 0.176 | 1.67 | 1.61 |
| Sn11–Pb2 | 3.506 | 1 | 0.110 | 1.75 | 1.75 |
| Sn14–Pb4 | 3.547 | 1 | 0.101 | 1.77 | 1.77 |
| Sn11–Pb1 | 3.612 | 1 | 0.088 | 1.81 | 1.81 |
| Sn10–Pb2 | 3.623 | 1 | 0.106 | 1.81 | 1.81 |
| Sn9–Pb4 | 3.738 | 1 | 0.089 | 1.87 | 1.87 |
| Sn3–Pb2 | 3.749 | 1 | 0.079 | 1.84 | 1.91 |
| Sn9–Pb4 | 3.761 | 1 | 0.084 | 1.88 | 1.88 |
| Sn4–Pb4 | 3.778 | 1 | 0.073 | 1.93 | 1.85 |
| Pb1–Pb3 | 3.678 | 1 | 0.091 | 1.84 | 1.84 |
| Pb1–Pb3 | 3.810 | 1 | 0.079 | 1.91 | 1.91 |

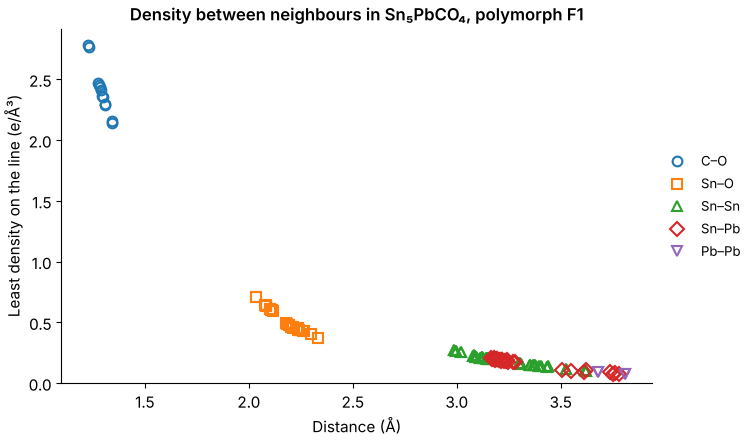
Ordering F1-17 (P1). The least electron density on the straight line between each pair of neighbours, against their distance.

This is the density in e/Å³ along the densest contact of each pair of elements, against the share of the way from the first atom to the second.

| Share | C–O, 1.23 Å | Sn–O, 2.03 Å | Sn–Sn, 2.99 Å | Sn–Pb, 3.18 Å | Pb–Pb, 3.68 Å |
| --- | --- | --- | --- | --- | --- |
| 0.15 | 16.4 | 33.2 | 17.3 | 14.5 | 10.1 |
| 0.20 | 6.03 | 21.7 | 6.22 | 4.65 | 3.08 |
| 0.25 | 3.42 | 11.9 | 2.1 | 1.53 | 1.07 |
| 0.30 | 2.84 | 5.66 | 0.855 | 0.655 | 0.464 |
| 0.35 | 2.79 | 2.67 | 0.468 | 0.379 | 0.238 |
| 0.40 | 2.9 | 1.38 | 0.333 | 0.27 | 0.144 |
| 0.45 | 3.08 | 0.868 | 0.283 | 0.222 | 0.103 |
| 0.50 | 3.31 | 0.716 | 0.274 | 0.209 | 0.0912 |
| 0.55 | 3.64 | 0.756 | 0.294 | 0.226 | 0.103 |
| 0.60 | 4.06 | 0.95 | 0.354 | 0.293 | 0.143 |
| 0.65 | 4.6 | 1.33 | 0.495 | 0.463 | 0.237 |
| 0.70 | 5.26 | 1.97 | 0.878 | 0.898 | 0.462 |
| 0.75 | 6.06 | 2.96 | 2.1 | 2.14 | 1.07 |
| 0.80 | 7.64 | 4.39 | 6.2 | 5.86 | 3.08 |
| 0.85 | 15.1 | 6.2 | 17.4 | 16 | 10.1 |

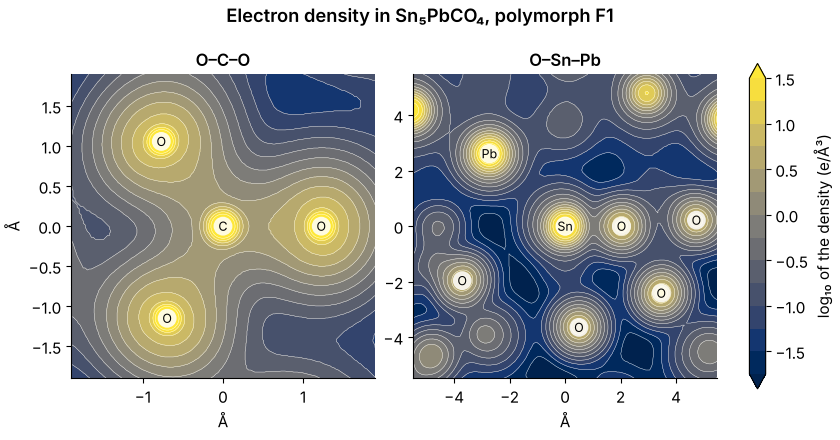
Ordering F1-17 (P1). The density of all electrons in planes through O–C–O and O–Sn–Pb, with contours a quarter of a decade apart. Atoms within 0.35 Å of a plane are labelled.

The electron localisation function, ELF, is near 1 where electrons pair, 0.5 in a uniform gas, and near 0 between closed shells. It was found from the smooth valence orbitals on a grid of 48×54×90 points, so it is only qualitative near a nucleus, and means nothing inside the cores. These are its values along the same lines.

| Share | C–O | Sn–O | Sn–Sn | Sn–Pb | Pb–Pb |
| --- | --- | --- | --- | --- | --- |
| 0.25 | 0.51 | 0.03 | 0.24 | 0.29 | 0.41 |
| 0.30 | 0.68 | 0.10 | 0.32 | 0.36 | 0.41 |
| 0.35 | 0.80 | 0.18 | 0.32 | 0.36 | 0.33 |
| 0.40 | 0.85 | 0.24 | 0.36 | 0.43 | 0.27 |
| 0.45 | 0.87 | 0.25 | 0.49 | 0.48 | 0.19 |
| 0.50 | 0.87 | 0.28 | 0.58 | 0.43 | 0.15 |
| 0.55 | 0.84 | 0.41 | 0.55 | 0.35 | 0.19 |
| 0.60 | 0.80 | 0.61 | 0.44 | 0.31 | 0.27 |
| 0.65 | 0.73 | 0.77 | 0.38 | 0.36 | 0.33 |
| 0.70 | 0.64 | 0.82 | 0.36 | 0.40 | 0.41 |
| 0.75 | 0.52 | 0.81 | 0.26 | 0.29 | 0.41 |

| Pair | Mean ELF where the density is least |
| --- | --- |
| C–O | 0.78 |
| Sn–O | 0.23 |
| Sn–Sn | 0.40 |
| Sn–Pb | 0.31 |
| Pb–Pb | 0.14 |

Its maxima above 0.6 that lie over 0.45 Å from every nucleus mark bonding pairs, lone pairs, or the closed outer shell of an anion or a cation. One this close to a heavy atom can lie inside its core. In a void with almost no density the function is unreliable. Those over 0.5 Å beyond the nearest atom's covalent radius aren't listed. This is the highest beside each site.

| Nearest site | ELF | Fractional position | Distance (Å) | Next nearest | Its distance (Å) |
| --- | --- | --- | --- | --- | --- |
| O1 | 0.91 | 0.854 0.926 0.044 | 0.60 | C2 | 1.63 |
| O5 | 0.90 | 0.896 0.796 0.156 | 0.58 | C2 | 1.61 |
| O2 | 0.90 | 0.438 0.407 0.944 | 0.64 | C1 | 1.63 |
| O12 | 0.90 | 0.375 0.222 0.844 | 0.67 | C1 | 1.63 |
| O11 | 0.90 | 0.062 0.278 0.889 | 0.57 | C4 | 1.57 |
| O14 | 0.90 | 0.229 0.833 0.122 | 0.65 | C3 | 1.66 |
| O6 | 0.90 | 0.688 0.111 0.967 | 0.59 | C1 | 1.64 |
| O3 | 0.90 | 0.604 0.630 0.033 | 0.60 | C2 | 1.59 |
| O13 | 0.90 | 0.083 0.333 0.111 | 0.61 | C4 | 1.67 |
| O4 | 0.89 | 0.167 0.778 0.889 | 0.63 | C3 | 1.70 |
| O10 | 0.88 | 0.271 0.981 0.967 | 0.61 | C3 | 1.67 |
| O9 | 0.88 | 0.979 0.500 0.033 | 0.62 | C4 | 1.70 |
| C2 | 0.87 | 0.667 0.741 0.033 | 0.62 | O3 | 0.68 |
| C3 | 0.87 | 0.188 0.796 0.967 | 0.62 | O4 | 0.70 |
| C4 | 0.87 | 0.083 0.315 0.033 | 0.57 | O13 | 0.74 |
| C1 | 0.87 | 0.500 0.222 0.900 | 0.61 | O12 | 0.70 |
| O16 | 0.86 | 0.812 0.444 0.189 | 0.60 | Sn11 | 2.20 |
| O8 | 0.86 | 0.479 0.222 0.089 | 0.56 | Sn3 | 2.08 |
| O7 | 0.86 | 0.750 0.667 0.822 | 0.60 | Sn4 | 2.09 |
| O15 | 0.86 | 0.458 0.852 0.811 | 0.65 | Sn14 | 2.13 |
| Sn12 | 0.83 | 0.438 0.611 0.178 | 1.54 | O14 | 2.67 |
| Sn2 | 0.83 | 0.896 0.074 0.189 | 1.52 | O1 | 2.62 |
| Sn13 | 0.82 | 0.833 0.019 0.822 | 1.50 | O11 | 2.72 |
| Sn5 | 0.82 | 0.354 0.481 0.811 | 1.53 | O2 | 2.65 |
| Sn11 | 0.77 | 0.229 0.611 0.211 | 1.49 | O14 | 2.63 |
| Sn14 | 0.75 | 0.062 0.019 0.789 | 1.45 | O11 | 2.58 |
| Sn4 | 0.74 | 0.104 0.463 0.800 | 1.44 | Pb4 | 2.56 |
| Sn3 | 0.74 | 0.188 0.056 0.200 | 1.42 | Pb1 | 2.58 |
| Sn9 | 0.71 | 0.688 0.259 0.767 | 1.50 | O12 | 2.79 |
| Sn16 | 0.65 | 0.104 0.722 0.744 | 1.50 | O4 | 2.55 |

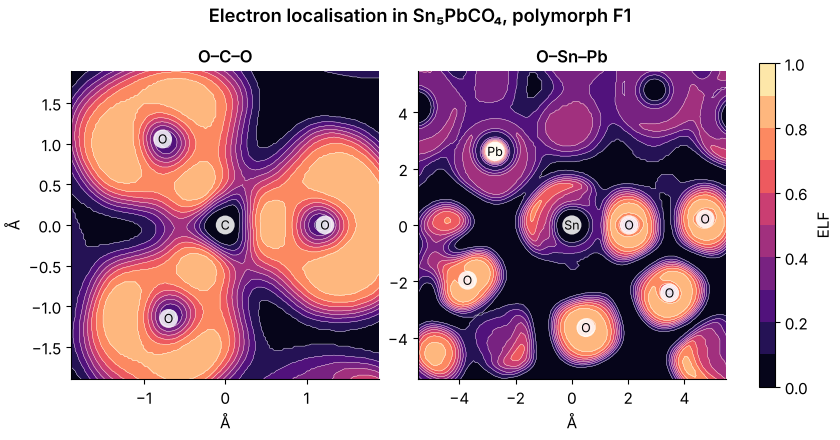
Ordering F1-17 (P1). The electron localisation function of the valence electrons in planes through O–C–O and O–Sn–Pb. Atoms within 0.35 Å of a plane are labelled, and values inside their cores mean nothing. Any specks or ragged edges where the density is low are numerical noise.

VASP averages an electron's electrostatic energy in the smooth density over a small sphere round each nucleus. Between atoms of one element, a lower energy tends to bind the core electrons more tightly. It isn't a core level, which also feels exchange and correlation, and the true shape of the atom's own shells inside its sphere. So calculated core levels can split by more or less. These are VASP's values in eV, with the atoms in order of atomic number.

```
 average (electrostatic) potential at core
       1-121.8121       2-121.8614       3-121.9348       4-121.9396       5-121.3840
       6-121.3581       7-121.5353       8-121.8347       9-121.3030      10-121.5017
      11-120.3981      12-120.3949      13-122.0832      14-122.0416      15-121.0545
      16-121.2282      17-121.8344      18-121.0513      19-120.4428      20-120.4850
      21 -81.9706      22 -82.2260      23 -82.5501      24 -82.5778      25 -82.1966
      26 -82.1948      27 -82.1871      28 -82.1550      29 -82.1018      30 -81.9465
      31 -82.4953      32 -82.1949      33 -82.1776      34 -82.4169      35 -82.1649
      36 -82.0300      37 -82.1163      38 -82.0718      39 -82.1019      40 -82.1321
      41 -57.4843      42 -57.3511      43 -57.4752      44 -57.5224
```

| Site | Energy at the core (eV) | Below the element's mean (eV) | Madelung potential of the Bader charges (V) | Of the nominal charges (V) |
| --- | --- | --- | --- | --- |
| Sn1 | -81.971 | -0.23 | +0.18 | +44.42 |
| Sn2 | -82.226 | +0.03 | -15.50 | -73.98 |
| Sn3 | -82.550 | +0.35 | -13.60 | -71.01 |
| Sn4 | -82.578 | +0.38 | -13.72 | -71.10 |
| Sn5 | -82.197 | 0.00 | -15.67 | -73.00 |
| Sn6 | -82.195 | -0.01 | +1.62 | +65.14 |
| Sn7 | -82.187 | -0.01 | +1.91 | +66.44 |
| Sn8 | -82.155 | -0.05 | +1.55 | +63.11 |
| Sn9 | -82.102 | -0.10 | +0.28 | +32.82 |
| Sn10 | -81.947 | -0.25 | +0.56 | +44.11 |
| Sn11 | -82.495 | +0.29 | -14.97 | -71.94 |
| Sn12 | -82.195 | -0.01 | -16.18 | -86.15 |
| Sn13 | -82.178 | -0.02 | -16.02 | -83.40 |
| Sn14 | -82.417 | +0.22 | -14.77 | -70.83 |
| Sn15 | -82.165 | -0.04 | +1.93 | +65.44 |
| Sn16 | -82.030 | -0.17 | +1.25 | +44.50 |
| Sn17 | -82.116 | -0.08 | +1.27 | +60.82 |
| Sn18 | -82.072 | -0.13 | +1.56 | +61.87 |
| Sn19 | -82.102 | -0.10 | +1.61 | +63.24 |
| Sn20 | -82.132 | -0.07 | +1.45 | +61.66 |
| Pb1 | -57.484 | +0.03 | -0.21 | +31.39 |
| Pb2 | -57.351 | -0.11 | +0.95 | +40.78 |
| Pb3 | -57.475 | +0.02 | -0.24 | +29.60 |
| Pb4 | -57.522 | +0.06 | -0.60 | +28.41 |
| C1 | -121.812 | -0.07 | -37.51 | -87.34 |
| C2 | -121.861 | -0.03 | -37.44 | -88.38 |
| C3 | -121.935 | +0.05 | -35.64 | -90.81 |
| C4 | -121.940 | +0.05 | -35.57 | -90.64 |
| O1 | -121.384 | +0.14 | +15.80 | -99.80 |
| O2 | -121.358 | +0.11 | +15.75 | -98.64 |
| O3 | -121.535 | +0.29 | +15.20 | -100.24 |
| O4 | -121.835 | +0.59 | +17.48 | -83.20 |
| O5 | -121.303 | +0.06 | +16.91 | -68.39 |
| O6 | -121.502 | +0.26 | +15.21 | -99.93 |
| O7 | -120.398 | -0.85 | +11.69 | -35.96 |
| O8 | -120.395 | -0.85 | +11.67 | -39.94 |
| O9 | -122.083 | +0.84 | +15.93 | -97.09 |
| O10 | -122.042 | +0.80 | +15.89 | -96.48 |
| O11 | -121.055 | -0.19 | +17.83 | -89.95 |
| O12 | -121.228 | -0.02 | +16.94 | -67.88 |
| O13 | -121.834 | +0.59 | +17.52 | -82.63 |
| O14 | -121.051 | -0.19 | +17.92 | -89.80 |
| O15 | -120.443 | -0.80 | +11.11 | -34.01 |
| O16 | -120.485 | -0.76 | +11.14 | -33.29 |

The Madelung potentials are Ewald sums over point charges at the other nuclei. A higher one binds electrons more tightly, but it leaves out the atom's own charge and the shapes of its neighbours, so it need not follow small shifts. Their energy, E = ½ Σ qV, is -9.35 eV per atom with the Bader charges and 48.50 with the nominal ones.

### Ordering F1-1 (P1)

The cell has 44 atoms, and these vectors in Å, which fix the axes x, y and z and all fractional coordinates: a₁ = (7.4775, -0.0047, -0.0138); a₂ = (0.0011, 8.8438, 0.0041); a₃ = (3.4603, 2.2984, 14.0213). The density is that of r²SCAN+rVV10 in VASP at 600 eV, on a 5×4×3 mesh of k-points, and is tabulated on a grid of 108×128×216 points.

```
       N       E                     dE             d eps       ncg     rms          rms(c)
DAV:   1    -0.878570227335E+03   -0.87857E+03   -0.18442E+01 31160   0.741E+01    0.586E+00
DAV:   2    -0.875703343097E+03    0.28669E+01   -0.12497E+01 32288   0.400E+01    0.260E+00
DAV:   3    -0.875681204182E+03    0.22139E-01   -0.28454E+00 33176   0.242E+01    0.181E+00
DAV:   4    -0.875720172118E+03   -0.38968E-01   -0.10772E+00 32896   0.128E+01    0.982E-01
DAV:   5    -0.875737499200E+03   -0.17327E-01   -0.23273E-01 31344   0.621E+00    0.519E-01
DAV:   6    -0.875740108354E+03   -0.26092E-02   -0.60518E-02 32480   0.282E+00    0.250E-01
DAV:   7    -0.875739985153E+03    0.12320E-03   -0.17347E-02 31336   0.171E+00    0.161E-01
DAV:   8    -0.875740337787E+03   -0.35263E-03   -0.85389E-03 32056   0.984E-01    0.138E-01
DAV:   9    -0.875740053582E+03    0.28421E-03   -0.13675E-03 30104   0.508E-01    0.781E-02
DAV:  10    -0.875739666076E+03    0.38751E-03   -0.70483E-04 24000   0.309E-01    0.282E-02
DAV:  11    -0.875739529171E+03    0.13691E-03   -0.36869E-04 28072   0.200E-01    0.216E-02
DAV:  12    -0.875739511409E+03    0.17762E-04   -0.13329E-05 12400   0.694E-02    0.132E-02
DAV:  13    -0.875739492373E+03    0.19036E-04   -0.91640E-06 12184   0.783E-02    0.353E-03
DAV:  14    -0.875739487850E+03    0.45227E-05   -0.11489E-05 12136   0.503E-02
   1 F= -.87573949E+03 E0= -.87572352E+03  d E =-.319312E-01
```

This is critic2's table, with the atoms in order of atomic number. Volumes are in bohr³, each of 0.14818 Å³. The last column has the valence electrons in each basin, and the columns cp, ncp and mult, which label the sites, aren't used. Nor are Pop and Lap, the sums of the whole density and its Laplacian, which the cusps spoil.

```
* Integrated atomic properties
# Integrable properties 1 to 4
# Id   cp   ncp   Name  Z   mult     Volume            Pop             Lap          electrons
  1    1    1      C    6   --   2.32146410E+01  3.65696040E+00 -9.83858972E-03  1.66887416E+00
  2    2    2      C    6   --   2.34329638E+01  3.66724267E+00 -5.94117976E-03  1.67281522E+00
  3    3    3      C    6   --   2.26071026E+01  3.70172822E+00 -1.15074057E-01  1.70299987E+00
  4    4    4      C    6   --   2.25040008E+01  3.68921699E+00  1.25753219E-02  1.70017033E+00
  5    5    5      O    8   --   1.01192203E+02  9.29571589E+00 -9.50171983E-01  7.28896270E+00
  6    6    6      O    8   --   1.01159418E+02  9.41675429E+00  1.62773362E-01  7.28936567E+00
  7    7    7      O    8   --   9.55291630E+01  9.23671364E+00  9.86362891E-03  7.27338508E+00
  8    8    8      O    8   --   9.28297481E+01  9.27817711E+00 -2.77442880E-01  7.30190480E+00
  9    9    9      O    8   --   1.02383485E+02  9.27667437E+00 -1.86074738E-01  7.29678153E+00
  10   10   10     O    8   --   9.56665933E+01  9.24826626E+00 -1.83787535E-01  7.27896854E+00
  11   11   11     O    8   --   1.02211013E+02  9.33104109E+00  9.03119403E-01  7.32950039E+00
  12   12   12     O    8   --   9.99386293E+01  9.31312298E+00  6.07104538E-01  7.33055770E+00
  13   13   13     O    8   --   1.00587667E+02  9.24155320E+00  1.02767188E+00  7.25080970E+00
  14   14   14     O    8   --   1.00171923E+02  9.24478896E+00 -2.11464202E+00  7.24941235E+00
  15   15   15     O    8   --   1.16378963E+02  9.25121684E+00  5.57693960E-01  7.27685523E+00
  16   16   16     O    8   --   1.02899242E+02  9.27712464E+00 -3.77881182E-01  7.29605442E+00
  17   17   17     O    8   --   9.26082104E+01  9.28789924E+00 -1.37544580E-01  7.31128771E+00
  18   18   18     O    8   --   1.16739875E+02  9.26267299E+00  3.84246898E-01  7.28104975E+00
  19   19   19     O    8   --   9.52621428E+01  9.28266164E+00  8.83974760E-01  7.32039308E+00
  20   20   20     O    8   --   9.55240010E+01  9.43188572E+00  3.04656842E-01  7.31941450E+00
  21   21   21     Sn   50  --   2.02636125E+02  4.80263170E+01  1.01168640E+00  1.39713283E+01
  22   22   22     Sn   50  --   1.68496145E+02  4.66506407E+01 -1.01462398E+00  1.26268602E+01
  23   23   23     Sn   50  --   1.67736892E+02  5.08594663E+01 -6.14350759E-01  1.26416382E+01
  24   24   24     Sn   50  --   1.70025734E+02  4.77526384E+01 -2.44263538E-01  1.26251426E+01
  25   25   25     Sn   50  --   1.69694522E+02  4.67051086E+01 -7.59657072E-01  1.26148363E+01
  26   26   26     Sn   50  --   2.05083684E+02  4.82921681E+01 -6.19430222E-02  1.40532436E+01
  27   27   27     Sn   50  --   1.88711498E+02  4.87232407E+01 -5.90698252E+00  1.40866776E+01
  28   28   28     Sn   50  --   1.83507571E+02  4.83381214E+01  4.99889600E-01  1.40959387E+01
  29   29   29     Sn   50  --   1.89725494E+02  6.11571705E+01  7.28504744E+00  1.41026036E+01
  30   30   30     Sn   50  --   2.02936719E+02  4.78250573E+01 -1.11384233E+00  1.39955527E+01
  31   31   31     Sn   50  --   1.48473378E+02  4.69498392E+01  1.87923652E-01  1.25810148E+01
  32   32   32     Sn   50  --   1.67546652E+02  4.65514904E+01 -3.77728891E-02  1.25765005E+01
  33   33   33     Sn   50  --   1.66325412E+02  4.70469088E+01  4.43190578E-01  1.25883088E+01
  34   34   34     Sn   50  --   1.50852784E+02  4.64796081E+01  2.24142892E+00  1.25877693E+01
  35   35   35     Sn   50  --   1.88934527E+02  4.80681619E+01  1.18398095E+00  1.40670444E+01
  36   36   36     Sn   50  --   2.09397698E+02  4.85784606E+01 -1.15469182E+00  1.40353986E+01
  37   37   37     Sn   50  --   1.97698076E+02  4.86672430E+01 -4.32875494E-01  1.40452253E+01
  38   38   38     Sn   50  --   1.95404981E+02  4.80318760E+01  4.00665565E-01  1.40576917E+01
  39   39   39     Sn   50  --   1.92180368E+02  4.87415599E+01  6.09213146E-01  1.40877424E+01
  40   40   40     Sn   50  --   1.95618883E+02  4.87909266E+01 -1.02683734E+00  1.40428918E+01
  41   41   41     Pb   82  --   2.09724896E+02  7.51692101E+01  1.76991190E-01  1.57237366E+01
  42   42   42     Pb   82  --   2.36761550E+02  7.57922816E+01 -1.58176055E+00  1.58128934E+01
  43   43   43     Pb   82  --   2.34361395E+02  7.63729705E+01 -2.76154304E+00  1.57798309E+01
  44   44   44     Pb   82  --   2.14899146E+02  7.88182076E+01  2.17584507E+00  1.57605640E+01
------------------------------------------------------------------------------------------------
  Sum                            6.25957512E+03  1.44178009E+03  3.68505226E-12  4.55999997E+02
```

critic2 took 13.3 s, reading the grids included, with 16 threads (AMD EPYC).

The basins hold 456.000 of the cell's 456 valence electrons, and fill 927.57 of its 927.57 Å³. An atom's charge is the valence count that the calculation gives it, less the electrons N in its basin. Its radius is that of a sphere of the basin's volume.

| Site | Atoms | Fractional position | Valence | N | Charge (e) | Volume (Å³) | Radius (Å) |
| --- | --- | --- | --- | --- | --- | --- | --- |
| Sn1 | 1 | 0.432 0.268 0.637 | 14 | 13.971 | +0.029 | 30.03 | 1.93 |
| Sn2 | 1 | 0.217 0.808 0.143 | 14 | 12.627 | +1.373 | 24.97 | 1.81 |
| Sn3 | 1 | 0.711 0.875 0.149 | 14 | 12.642 | +1.358 | 24.86 | 1.81 |
| Sn4 | 1 | 0.999 0.453 0.854 | 14 | 12.625 | +1.375 | 25.20 | 1.82 |
| Sn5 | 1 | 0.494 0.381 0.859 | 14 | 12.615 | +1.385 | 25.15 | 1.82 |
| Sn6 | 1 | 0.794 0.612 0.360 | 14 | 14.053 | -0.053 | 30.39 | 1.94 |
| Sn7 | 1 | 0.209 0.055 0.556 | 14 | 14.087 | -0.087 | 27.96 | 1.88 |
| Sn8 | 1 | 0.523 0.844 0.447 | 14 | 14.096 | -0.096 | 27.19 | 1.87 |
| Sn9 | 1 | 0.740 0.056 0.560 | 14 | 14.103 | -0.103 | 28.11 | 1.89 |
| Sn10 | 1 | 0.329 0.605 0.363 | 14 | 13.996 | +0.004 | 30.07 | 1.93 |
| Sn11 | 1 | 0.957 0.439 0.159 | 14 | 12.581 | +1.419 | 22.00 | 1.74 |
| Sn12 | 1 | 0.467 0.505 0.119 | 14 | 12.576 | +1.424 | 24.83 | 1.81 |
| Sn13 | 1 | 0.243 0.067 0.879 | 14 | 12.588 | +1.412 | 24.65 | 1.81 |
| Sn14 | 1 | 0.754 0.019 0.846 | 14 | 12.588 | +1.412 | 22.35 | 1.75 |
| Sn15 | 1 | 0.030 0.824 0.437 | 14 | 14.067 | -0.067 | 28.00 | 1.88 |
| Sn16 | 1 | 0.940 0.298 0.638 | 14 | 14.035 | -0.035 | 31.03 | 1.95 |
| Sn17 | 1 | 0.032 0.335 0.421 | 14 | 14.045 | -0.045 | 29.30 | 1.91 |
| Sn18 | 1 | 0.542 0.318 0.424 | 14 | 14.058 | -0.058 | 28.96 | 1.90 |
| Sn19 | 1 | 0.228 0.563 0.575 | 14 | 14.088 | -0.088 | 28.48 | 1.89 |
| Sn20 | 1 | 0.706 0.565 0.578 | 14 | 14.043 | -0.043 | 28.99 | 1.91 |
| Pb1 | 1 | 0.836 0.090 0.327 | 16 | 15.724 | +0.276 | 31.08 | 1.95 |
| Pb2 | 1 | 0.328 0.101 0.326 | 16 | 15.813 | +0.187 | 35.08 | 2.03 |
| Pb3 | 1 | 0.420 0.803 0.674 | 16 | 15.780 | +0.220 | 34.73 | 2.02 |
| Pb4 | 1 | 0.928 0.781 0.673 | 16 | 15.761 | +0.239 | 31.84 | 1.97 |
| C1 | 1 | 0.456 0.754 0.942 | 4 | 1.669 | +2.331 | 3.44 | 0.94 |
| C2 | 1 | 0.247 0.225 0.059 | 4 | 1.673 | +2.327 | 3.47 | 0.94 |
| C3 | 1 | 0.778 0.167 0.010 | 4 | 1.703 | +2.297 | 3.35 | 0.93 |
| C4 | 1 | 0.932 0.668 0.995 | 4 | 1.700 | +2.300 | 3.33 | 0.93 |
| O1 | 1 | 0.204 0.107 0.026 | 6 | 7.289 | -1.289 | 15.00 | 1.53 |
| O2 | 1 | 0.490 0.617 0.973 | 6 | 7.289 | -1.289 | 14.99 | 1.53 |
| O3 | 1 | 0.387 0.317 0.016 | 6 | 7.273 | -1.273 | 14.16 | 1.50 |
| O4 | 1 | 0.819 0.252 0.926 | 6 | 7.302 | -1.302 | 13.76 | 1.49 |
| O5 | 1 | 0.152 0.251 0.140 | 6 | 7.297 | -1.297 | 15.17 | 1.54 |
| O6 | 1 | 0.317 0.825 0.984 | 6 | 7.279 | -1.279 | 14.18 | 1.50 |
| O7 | 1 | 0.220 0.323 0.862 | 6 | 7.330 | -1.330 | 15.15 | 1.53 |
| O8 | 1 | 0.494 0.752 0.133 | 6 | 7.331 | -1.331 | 14.81 | 1.52 |
| O9 | 1 | 0.987 0.524 0.997 | 6 | 7.251 | -1.251 | 14.91 | 1.53 |
| O10 | 1 | 0.730 0.023 0.007 | 6 | 7.249 | -1.249 | 14.84 | 1.52 |
| O11 | 1 | 0.922 0.749 0.920 | 6 | 7.277 | -1.277 | 17.25 | 1.60 |
| O12 | 1 | 0.557 0.823 0.862 | 6 | 7.296 | -1.296 | 15.25 | 1.54 |
| O13 | 1 | 0.893 0.709 0.079 | 6 | 7.311 | -1.311 | 13.72 | 1.49 |
| O14 | 1 | 0.781 0.210 0.086 | 6 | 7.281 | -1.281 | 17.30 | 1.60 |
| O15 | 1 | 0.516 0.143 0.859 | 6 | 7.320 | -1.320 | 14.12 | 1.50 |
| O16 | 1 | 0.194 0.569 0.148 | 6 | 7.319 | -1.319 | 14.16 | 1.50 |

For an error bar the charges were found again in r²SCAN with lighter settings: 500 eV, a 3×3×2 mesh, a grid of 90×108×180 points and no rVV10.

```
* Integrated atomic properties
# Integrable properties 1 to 4
# Id   cp   ncp   Name  Z   mult     Volume            Pop             Lap          electrons
  1    1    1      C    6   --   2.32978834E+01  3.65988037E+00  2.43563365E-01  1.68021682E+00
  2    2    2      C    6   --   2.34921934E+01  3.67327190E+00  6.81818024E-03  1.68149650E+00
  3    3    3      C    6   --   2.26552771E+01  3.80924569E+00  5.28227494E-01  1.71027055E+00
  4    4    4      C    6   --   2.25657196E+01  3.78782644E+00  2.30543538E-01  1.70946661E+00
  5    5    5      O    8   --   1.01169361E+02  9.20824522E+00  1.06467319E+00  7.28761750E+00
  6    6    6      O    8   --   1.01115841E+02  9.29290108E+00  1.45251352E-01  7.28528557E+00
  7    7    7      O    8   --   9.53962776E+01  9.38508992E+00 -2.26117598E-02  7.26961312E+00
  8    8    8      O    8   --   9.27672835E+01  9.23762371E+00 -2.05363130E-01  7.29919893E+00
  9    9    9      O    8   --   1.02352210E+02  9.32797165E+00 -3.77185142E-01  7.29315317E+00
  10   10   10     O    8   --   9.55678362E+01  9.24339811E+00 -4.59177590E-01  7.27522748E+00
  11   11   11     O    8   --   1.02167437E+02  9.47221520E+00  5.24558537E-01  7.32969285E+00
  12   12   12     O    8   --   9.98195505E+01  9.31124833E+00  3.21630775E-01  7.33086899E+00
  13   13   13     O    8   --   1.00767447E+02  9.18352705E+00  6.63563081E-01  7.25091572E+00
  14   14   14     O    8   --   1.00336101E+02  9.17803267E+00 -1.75956128E+00  7.25015043E+00
  15   15   15     O    8   --   1.16463021E+02  9.28733784E+00  9.23707037E-01  7.27146888E+00
  16   16   16     O    8   --   1.02931123E+02  9.38182066E+00 -2.09942343E+00  7.29241095E+00
  17   17   17     O    8   --   9.25656925E+01  9.22273399E+00  1.46400141E-02  7.30826200E+00
  18   18   18     O    8   --   1.17000733E+02  9.21609660E+00  1.02523552E+00  7.27697010E+00
  19   19   19     O    8   --   9.51870868E+01  9.22837799E+00 -1.38547321E+00  7.32058871E+00
  20   20   20     O    8   --   9.53908060E+01  9.22083720E+00 -1.69589309E+00  7.31879427E+00
  21   21   21     Sn   50  --   2.02500359E+02  4.91402773E+01 -1.40146002E+00  1.39698553E+01
  22   22   22     Sn   50  --   1.68371828E+02  4.60930690E+01  1.71475264E-01  1.26256200E+01
  23   23   23     Sn   50  --   1.67787435E+02  4.72968846E+01  1.31911077E+00  1.26406447E+01
  24   24   24     Sn   50  --   1.69965700E+02  4.79246173E+01  4.36748267E-01  1.26239338E+01
  25   25   25     Sn   50  --   1.69717667E+02  4.63183840E+01  1.95675047E+00  1.26147918E+01
  26   26   26     Sn   50  --   2.05090560E+02  4.85468318E+01 -1.77515182E-02  1.40555431E+01
  27   27   27     Sn   50  --   1.89036083E+02  5.80828375E+01  1.70663765E+00  1.40914335E+01
  28   28   28     Sn   50  --   1.83853780E+02  4.88758900E+01  1.89117878E-01  1.41042258E+01
  29   29   29     Sn   50  --   1.90023899E+02  4.85299151E+01 -2.33058159E+00  1.41049883E+01
  30   30   30     Sn   50  --   2.02746000E+02  4.71967719E+01  8.15651127E-01  1.39924414E+01
  31   31   31     Sn   50  --   1.48514515E+02  4.66122646E+01  5.79597060E-01  1.25819035E+01
  32   32   32     Sn   50  --   1.67431325E+02  4.62122338E+01 -1.02359572E+00  1.25748496E+01
  33   33   33     Sn   50  --   1.66242879E+02  4.71720779E+01 -4.52704837E+00  1.25872503E+01
  34   34   34     Sn   50  --   1.50855572E+02  4.99372536E+01  7.11299688E+00  1.25889593E+01
  35   35   35     Sn   50  --   1.89292572E+02  4.86610800E+01  2.81465334E-01  1.40696500E+01
  36   36   36     Sn   50  --   2.09698944E+02  4.85328039E+01 -1.49961038E-01  1.40439241E+01
  37   37   37     Sn   50  --   1.97621878E+02  4.97669121E+01 -1.99294524E-01  1.40428157E+01
  38   38   38     Sn   50  --   1.95459481E+02  4.77784579E+01  5.71600700E-01  1.40565876E+01
  39   39   39     Sn   50  --   1.92156070E+02  4.75842879E+01 -9.08264599E-02  1.40848894E+01
  40   40   40     Sn   50  --   1.95567432E+02  4.88947655E+01  3.40345998E-01  1.40392432E+01
  41   41   41     Pb   82  --   2.09568041E+02  8.19541043E+01 -5.68671529E+00  1.57227703E+01
  42   42   42     Pb   82  --   2.36465414E+02  7.51300397E+01  1.57998717E+00  1.58086162E+01
  43   43   43     Pb   82  --   2.33713375E+02  7.93167068E+01  4.18219034E-01  1.57695015E+01
  44   44   44     Pb   82  --   2.14885424E+02  7.46847682E+01  2.59807471E-01  1.57638946E+01
------------------------------------------------------------------------------------------------
  Sum                            6.25957512E+03  1.44357092E+03 -7.36444239E-12  4.56000002E+02
```

critic2 took 5.7 s, reading the grids included, with 16 threads (AMD EPYC).

The error bar is the size of the change in each element's mean. It covers the settings, but neither the functional nor the choice of how to divide space.

| Element | First run (e) | Lighter settings (e) | ± |
| --- | --- | --- | --- |
| Sn | +0.526 | +0.525 | 0.001 |
| Pb | +0.231 | +0.234 | 0.003 |
| C | +2.314 | +2.305 | 0.009 |
| O | -1.293 | -1.291 | 0.002 |

Hirshfeld's rule divides space otherwise. It shares the density at each point among the atoms in proportion to their free, neutral densities, and usually gives smaller charges. Here it was applied to the smooth valence density of the first run.

```
* Integrated atomic properties
# Integrable properties 1 to 4
# Id   cp   ncp   Name  Z   mult     Volume            Pop             Lap          electrons
  1    1    1      C    6   --   7.03365625E+01  5.74716249E+00  3.56683691E+00  3.77225105E+00
  2    2    2      C    6   --   7.03315126E+01  5.75286818E+00  3.54700975E+00  3.77163026E+00
  3    3    3      C    6   --   6.90649216E+01  5.76946281E+00  3.47972026E+00  3.78376552E+00
  4    4    4      C    6   --   6.89233025E+01  5.76085845E+00  3.46824288E+00  3.78479885E+00
  5    5    5      O    8   --   6.41335283E+01  8.24502168E+00 -2.30387757E+00  6.23184215E+00
  6    6    6      O    8   --   6.38180306E+01  8.36673252E+00 -2.33557617E+00  6.23287365E+00
  7    7    7      O    8   --   6.06662872E+01  8.19130520E+00 -2.38457637E+00  6.22198352E+00
  8    8    8      O    8   --   5.80618120E+01  8.21127454E+00 -2.50209225E+00  6.22902159E+00
  9    9    9      O    8   --   6.53336501E+01  8.23535777E+00 -2.30122599E+00  6.24940171E+00
  10   10   10     O    8   --   6.09145232E+01  8.19876452E+00 -2.38199936E+00  6.22355186E+00
  11   11   11     O    8   --   5.89000629E+01  8.37918752E+00 -2.47477587E+00  6.37123425E+00
  12   12   12     O    8   --   5.82440994E+01  8.36093223E+00 -2.47361566E+00  6.37198011E+00
  13   13   13     O    8   --   6.19381534E+01  8.21109978E+00 -2.42675337E+00  6.21462162E+00
  14   14   14     O    8   --   6.17906178E+01  8.21498820E+00 -2.43742960E+00  6.21376600E+00
  15   15   15     O    8   --   7.53916997E+01  8.23313112E+00 -2.02031929E+00  6.25280672E+00
  16   16   16     O    8   --   6.54876827E+01  8.23601736E+00 -2.29935720E+00  6.24887394E+00
  17   17   17     O    8   --   5.77353658E+01  8.20950371E+00 -2.50856851E+00  6.22692033E+00
  18   18   18     O    8   --   7.56813578E+01  8.24189015E+00 -2.01050603E+00  6.25429932E+00
  19   19   19     O    8   --   5.70582238E+01  8.32756025E+00 -2.48542433E+00  6.35830808E+00
  20   20   20     O    8   --   5.71462824E+01  8.47608020E+00 -2.50562229E+00  6.35659309E+00
  21   21   21     Sn   50  --   2.03073227E+02  4.80548362E+01  1.17442881E-01  1.39998157E+01
  22   22   22     Sn   50  --   2.14750710E+02  4.76384528E+01  2.79964392E+00  1.36205357E+01
  23   23   23     Sn   50  --   2.22951515E+02  5.18035446E+01  2.65246958E+00  1.35915969E+01
  24   24   24     Sn   50  --   2.26387396E+02  4.87015140E+01  2.67392722E+00  1.35799834E+01
  25   25   25     Sn   50  --   2.16468231E+02  4.77029637E+01  2.82707205E+00  1.36186754E+01
  26   26   26     Sn   50  --   2.01660955E+02  4.82639459E+01  2.19449440E-02  1.40249418E+01
  27   27   27     Sn   50  --   1.85557100E+02  4.86623284E+01  5.28184547E-02  1.40245092E+01
  28   28   28     Sn   50  --   1.80892129E+02  4.82731613E+01  5.27846462E-02  1.40296228E+01
  29   29   29     Sn   50  --   1.84766583E+02  6.10816010E+01  3.13172210E-02  1.40258798E+01
  30   30   30     Sn   50  --   2.02002137E+02  4.78349763E+01  9.90653603E-02  1.40054352E+01
  31   31   31     Sn   50  --   2.02435006E+02  4.79573823E+01  2.93817830E+00  1.35941345E+01
  32   32   32     Sn   50  --   2.15450026E+02  4.75711844E+01  3.00459341E+00  1.36021497E+01
  33   33   33     Sn   50  --   2.14197083E+02  4.80621165E+01  2.97755582E+00  1.36093446E+01
  34   34   34     Sn   50  --   2.05898749E+02  4.74791492E+01  2.92189886E+00  1.35927847E+01
  35   35   35     Sn   50  --   1.86872534E+02  4.80217441E+01  5.67016361E-02  1.40195059E+01
  36   36   36     Sn   50  --   2.05808415E+02  4.85617020E+01  2.01926470E-02  1.40185797E+01
  37   37   37     Sn   50  --   1.93349802E+02  4.86278720E+01  5.34676654E-02  1.40051367E+01
  38   38   38     Sn   50  --   1.92795500E+02  4.79955033E+01  4.22782938E-02  1.40204564E+01
  39   39   39     Sn   50  --   1.89121186E+02  4.86843637E+01  3.17936369E-02  1.40296844E+01
  40   40   40     Sn   50  --   1.94016524E+02  4.87608115E+01  4.61824490E-02  1.40119895E+01
  41   41   41     Pb   82  --   2.25526004E+02  7.53318549E+01  1.30712373E-01  1.58886385E+01
  42   42   42     Pb   82  --   2.43357486E+02  7.58901603E+01  5.23706197E-02  1.59128112E+01
  43   43   43     Pb   82  --   2.42196825E+02  7.64938094E+01  1.01394323E-01  1.59027485E+01
  44   44   44     Pb   82  --   2.29082318E+02  7.89559138E+01  8.41037698E-02  1.59005134E+01
------------------------------------------------------------------------------------------------
  Sum                            6.25957512E+03  1.44178009E+03 -5.39891742E-11  4.55999997E+02
```

critic2 took 23.0 s, reading the grids included, with 16 threads (AMD EPYC).

| Element | Valence | Mean N | Hirshfeld charge (e) | Bader charge (e) |
| --- | --- | --- | --- | --- |
| Sn | 14 | 13.851 | +0.149 | +0.526 |
| Pb | 16 | 15.901 | +0.099 | +0.231 |
| C | 4 | 3.778 | +0.222 | +2.314 |
| O | 6 | 6.266 | -0.266 | -1.293 |

The nominal charges are oxidation states that were assumed with the composition, and not calculated, so they need not be this structure's. Against them the mean Bader charges are Sn +0.53 for +2 (26%), Pb +0.23 for +2 (12%), C +2.31 for -4 (the opposite sign) and O -1.29 for -2 (65%).

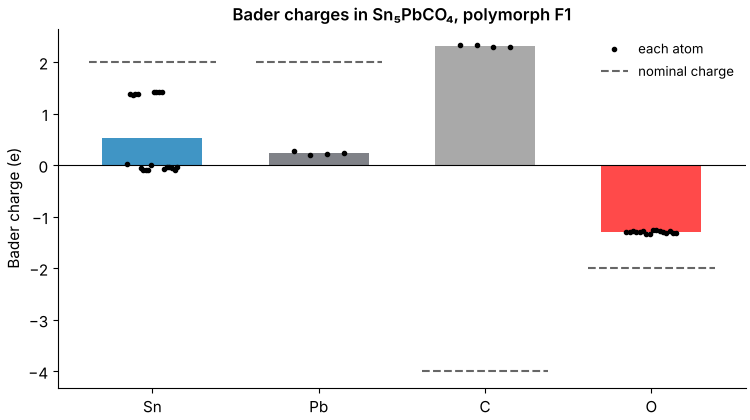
Ordering F1-1 (P1). The Bader charge of each atom (dots) and each element's mean (bars), with the assumed nominal charges (dashed).

Neighbours are pairs with no third atom in the sphere that they span, and within 1.2 times either atom's nearest distance, with each distance scaled by the two covalent radii. A contact with under a fifth of the density of the densest one between the same elements is left out, as is one whose line dips twice. Along each pair's straight line the density of all electrons was interpolated, and its least value found. That lies close to the bond critical point of an unbent bond. It is low where closed shells touch, and higher where electrons are shared. Its place divides the distance into two radii.

| Pair | Distance (Å) | In the cell | Least density (e/Å³) | First radius (Å) | Second radius (Å) |
| --- | --- | --- | --- | --- | --- |
| C4–O11 | 1.227 | 1 | 2.782 | 0.40 | 0.82 |
| C3–O14 | 1.228 | 1 | 2.780 | 0.41 | 0.82 |
| C2–O1 | 1.278 | 1 | 2.457 | 0.42 | 0.86 |
| C1–O2 | 1.280 | 1 | 2.444 | 0.42 | 0.86 |
| C1–O12 | 1.284 | 1 | 2.442 | 0.42 | 0.86 |
| C2–O5 | 1.286 | 1 | 2.430 | 0.42 | 0.86 |
| C1–O6 | 1.298 | 1 | 2.354 | 0.43 | 0.87 |
| C2–O3 | 1.298 | 1 | 2.352 | 0.43 | 0.87 |
| C4–O13 | 1.311 | 1 | 2.279 | 0.43 | 0.88 |
| C3–O4 | 1.312 | 1 | 2.269 | 0.45 | 0.87 |
| C3–O10 | 1.341 | 1 | 2.157 | 0.46 | 0.89 |
| C4–O9 | 1.341 | 1 | 2.156 | 0.46 | 0.89 |
| Sn4–O7 | 2.033 | 1 | 0.710 | 1.04 | 1.00 |
| Sn3–O8 | 2.034 | 1 | 0.708 | 1.04 | 1.00 |
| Sn11–O16 | 2.077 | 1 | 0.643 | 1.06 | 1.02 |
| Sn14–O15 | 2.078 | 1 | 0.641 | 1.06 | 1.02 |
| Sn12–O16 | 2.081 | 1 | 0.642 | 1.06 | 1.02 |
| Sn13–O15 | 2.085 | 1 | 0.636 | 1.06 | 1.02 |
| Sn5–O7 | 2.101 | 1 | 0.609 | 1.07 | 1.03 |
| Sn2–O8 | 2.105 | 1 | 0.606 | 1.07 | 1.03 |
| Sn5–O15 | 2.109 | 1 | 0.604 | 1.08 | 1.03 |
| Sn2–O16 | 2.110 | 1 | 0.602 | 1.08 | 1.03 |
| Sn12–O2 | 2.177 | 1 | 0.495 | 1.11 | 1.07 |
| Sn13–O1 | 2.185 | 1 | 0.487 | 1.11 | 1.07 |
| Sn4–O4 | 2.194 | 1 | 0.471 | 1.12 | 1.08 |
| Sn3–O13 | 2.208 | 1 | 0.459 | 1.13 | 1.08 |
| Sn11–O5 | 2.217 | 1 | 0.453 | 1.13 | 1.09 |
| Sn14–O12 | 2.225 | 1 | 0.444 | 1.13 | 1.09 |
| Sn5–O3 | 2.229 | 1 | 0.447 | 1.14 | 1.09 |
| Sn12–O8 | 2.238 | 1 | 0.450 | 1.14 | 1.10 |
| Sn2–O6 | 2.241 | 1 | 0.435 | 1.14 | 1.10 |
| Sn13–O7 | 2.244 | 1 | 0.444 | 1.14 | 1.10 |
| Sn3–O10 | 2.250 | 1 | 0.442 | 1.15 | 1.10 |
| Sn4–O9 | 2.262 | 1 | 0.432 | 1.15 | 1.11 |
| Sn14–O10 | 2.323 | 1 | 0.380 | 1.18 | 1.14 |
| Sn11–O9 | 2.326 | 1 | 0.377 | 1.19 | 1.14 |
| Sn10–Sn19 | 2.981 | 1 | 0.274 | 1.46 | 1.52 |
| Sn1–Sn18 | 2.982 | 1 | 0.276 | 1.46 | 1.52 |
| Sn16–Sn17 | 3.056 | 1 | 0.245 | 1.50 | 1.56 |
| Sn1–Sn7 | 3.058 | 1 | 0.229 | 1.50 | 1.56 |
| Sn20–Sn6 | 3.058 | 1 | 0.244 | 1.56 | 1.50 |
| Sn16–Sn19 | 3.067 | 1 | 0.230 | 1.53 | 1.53 |
| Sn10–Sn15 | 3.077 | 1 | 0.223 | 1.54 | 1.54 |
| Sn16–Sn20 | 3.084 | 1 | 0.225 | 1.51 | 1.57 |
| Sn1–Sn9 | 3.087 | 1 | 0.219 | 1.54 | 1.54 |
| Sn15–Sn6 | 3.090 | 1 | 0.218 | 1.54 | 1.54 |
| Sn6–Sn8 | 3.092 | 1 | 0.217 | 1.52 | 1.58 |
| Sn18–Sn6 | 3.093 | 1 | 0.221 | 1.55 | 1.55 |
| Sn16–Sn9 | 3.114 | 1 | 0.211 | 1.56 | 1.56 |
| Sn10–Sn8 | 3.115 | 1 | 0.208 | 1.56 | 1.56 |
| Sn10–Sn18 | 3.122 | 1 | 0.208 | 1.56 | 1.56 |
| Sn16–Sn7 | 3.128 | 1 | 0.204 | 1.56 | 1.56 |
| Sn10–Sn17 | 3.141 | 1 | 0.204 | 1.57 | 1.57 |
| Sn1–Sn19 | 3.142 | 1 | 0.202 | 1.57 | 1.57 |
| Sn17–Sn6 | 3.165 | 1 | 0.199 | 1.58 | 1.58 |
| Sn1–Sn20 | 3.204 | 1 | 0.185 | 1.60 | 1.60 |
| Sn7–Sn8 | 3.278 | 1 | 0.167 | 1.64 | 1.64 |
| Sn8–Sn9 | 3.332 | 1 | 0.155 | 1.67 | 1.67 |
| Sn19–Sn8 | 3.336 | 1 | 0.156 | 1.67 | 1.67 |
| Sn15–Sn7 | 3.346 | 1 | 0.152 | 1.67 | 1.67 |
| Sn17–Sn9 | 3.364 | 1 | 0.149 | 1.68 | 1.68 |
| Sn20–Sn8 | 3.370 | 1 | 0.147 | 1.69 | 1.69 |
| Sn18–Sn9 | 3.380 | 1 | 0.147 | 1.69 | 1.69 |
| Sn15–Sn9 | 3.385 | 1 | 0.145 | 1.69 | 1.69 |
| Sn17–Sn7 | 3.388 | 1 | 0.143 | 1.69 | 1.69 |
| Sn15–Sn20 | 3.393 | 1 | 0.144 | 1.70 | 1.70 |
| Sn15–Sn19 | 3.394 | 1 | 0.145 | 1.70 | 1.70 |
| Sn18–Sn7 | 3.414 | 1 | 0.140 | 1.71 | 1.71 |
| Sn10–Sn6 | 3.461 | 1 | 0.132 | 1.73 | 1.73 |
| Sn11–Sn6 | 3.492 | 1 | 0.116 | 1.75 | 1.75 |
| Sn7–Sn9 | 3.495 | 1 | 0.122 | 1.75 | 1.75 |
| Sn19–Sn20 | 3.577 | 1 | 0.109 | 1.79 | 1.79 |
| Sn14–Sn16 | 3.586 | 1 | 0.105 | 1.76 | 1.83 |
| Sn17–Sn18 | 3.653 | 1 | 0.101 | 1.83 | 1.83 |
| Sn19–Pb4 | 3.186 | 1 | 0.199 | 1.59 | 1.59 |
| Sn8–Pb1 | 3.187 | 1 | 0.194 | 1.59 | 1.59 |
| Sn15–Pb1 | 3.187 | 1 | 0.196 | 1.59 | 1.59 |
| Sn7–Pb4 | 3.191 | 1 | 0.194 | 1.60 | 1.60 |
| Sn8–Pb3 | 3.193 | 1 | 0.200 | 1.60 | 1.60 |
| Sn18–Pb2 | 3.200 | 1 | 0.195 | 1.60 | 1.60 |
| Sn20–Pb4 | 3.211 | 1 | 0.191 | 1.61 | 1.61 |
| Sn8–Pb2 | 3.212 | 1 | 0.187 | 1.61 | 1.61 |
| Sn18–Pb1 | 3.218 | 1 | 0.187 | 1.61 | 1.61 |
| Sn7–Pb2 | 3.228 | 1 | 0.192 | 1.61 | 1.61 |
| Sn9–Pb4 | 3.231 | 1 | 0.182 | 1.62 | 1.62 |
| Sn9–Pb3 | 3.234 | 1 | 0.183 | 1.62 | 1.62 |
| Sn20–Pb3 | 3.241 | 1 | 0.182 | 1.62 | 1.62 |
| Sn7–Pb3 | 3.242 | 1 | 0.179 | 1.62 | 1.62 |
| Sn19–Pb3 | 3.250 | 1 | 0.177 | 1.62 | 1.62 |
| Sn17–Pb1 | 3.253 | 1 | 0.179 | 1.63 | 1.63 |
| Sn17–Pb2 | 3.254 | 1 | 0.180 | 1.63 | 1.63 |
| Sn15–Pb2 | 3.261 | 1 | 0.175 | 1.63 | 1.63 |
| Sn9–Pb1 | 3.277 | 1 | 0.174 | 1.67 | 1.61 |
| Sn15–Pb4 | 3.308 | 1 | 0.165 | 1.69 | 1.62 |
| Sn14–Pb4 | 3.558 | 1 | 0.101 | 1.78 | 1.78 |
| Sn11–Pb1 | 3.592 | 1 | 0.089 | 1.80 | 1.80 |
| Sn4–Pb4 | 3.731 | 1 | 0.078 | 1.90 | 1.83 |
| Sn3–Pb1 | 3.736 | 1 | 0.079 | 1.91 | 1.83 |
| Pb1–Pb2 | 3.680 | 1 | 0.090 | 1.84 | 1.84 |
| Pb3–Pb4 | 3.685 | 1 | 0.093 | 1.84 | 1.84 |
| Pb1–Pb2 | 3.800 | 1 | 0.080 | 1.90 | 1.90 |
| Pb3–Pb4 | 3.802 | 1 | 0.079 | 1.90 | 1.90 |

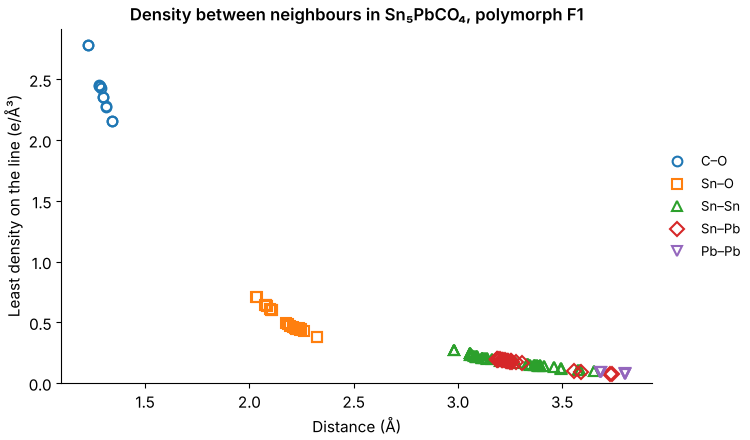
Ordering F1-1 (P1). The least electron density on the straight line between each pair of neighbours, against their distance.

This is the density in e/Å³ along the densest contact of each pair of elements, against the share of the way from the first atom to the second.

| Share | C–O, 1.23 Å | Sn–O, 2.03 Å | Sn–Sn, 2.98 Å | Sn–Pb, 3.19 Å | Pb–Pb, 3.69 Å |
| --- | --- | --- | --- | --- | --- |
| 0.15 | 16.4 | 33.3 | 17.4 | 14.3 | 10 |
| 0.20 | 6.04 | 21.7 | 6.25 | 4.55 | 3.06 |
| 0.25 | 3.42 | 11.9 | 2.11 | 1.5 | 1.06 |
| 0.30 | 2.84 | 5.66 | 0.86 | 0.645 | 0.459 |
| 0.35 | 2.79 | 2.67 | 0.472 | 0.376 | 0.237 |
| 0.40 | 2.9 | 1.38 | 0.336 | 0.266 | 0.144 |
| 0.45 | 3.08 | 0.867 | 0.285 | 0.216 | 0.104 |
| 0.50 | 3.32 | 0.715 | 0.276 | 0.2 | 0.0932 |
| 0.55 | 3.65 | 0.756 | 0.296 | 0.214 | 0.105 |
| 0.60 | 4.06 | 0.949 | 0.356 | 0.277 | 0.146 |
| 0.65 | 4.6 | 1.33 | 0.498 | 0.443 | 0.239 |
| 0.70 | 5.26 | 1.96 | 0.883 | 0.871 | 0.462 |
| 0.75 | 6.05 | 2.96 | 2.12 | 2.09 | 1.07 |
| 0.80 | 7.66 | 4.39 | 6.23 | 5.76 | 3.06 |
| 0.85 | 15.1 | 6.2 | 17.4 | 15.8 | 10 |

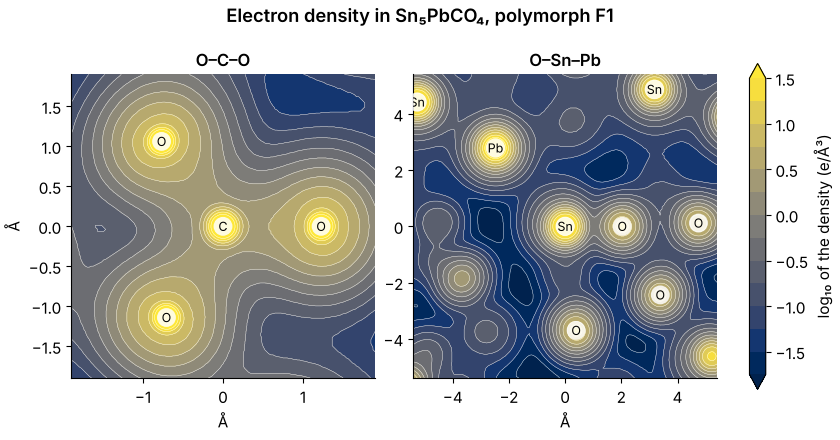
Ordering F1-1 (P1). The density of all electrons in planes through O–C–O and O–Sn–Pb, with contours a quarter of a decade apart. Atoms within 0.35 Å of a plane are labelled.

The electron localisation function, ELF, is near 1 where electrons pair, 0.5 in a uniform gas, and near 0 between closed shells. It was found from the smooth valence orbitals on a grid of 48×54×90 points, so it is only qualitative near a nucleus, and means nothing inside the cores. These are its values along the same lines.

| Share | C–O | Sn–O | Sn–Sn | Sn–Pb | Pb–Pb |
| --- | --- | --- | --- | --- | --- |
| 0.25 | 0.49 | 0.03 | 0.24 | 0.30 | 0.41 |
| 0.30 | 0.68 | 0.09 | 0.32 | 0.36 | 0.41 |
| 0.35 | 0.80 | 0.18 | 0.32 | 0.37 | 0.33 |
| 0.40 | 0.85 | 0.23 | 0.36 | 0.43 | 0.27 |
| 0.45 | 0.87 | 0.25 | 0.49 | 0.47 | 0.19 |
| 0.50 | 0.87 | 0.28 | 0.58 | 0.40 | 0.17 |
| 0.55 | 0.84 | 0.40 | 0.55 | 0.31 | 0.20 |
| 0.60 | 0.80 | 0.60 | 0.44 | 0.27 | 0.28 |
| 0.65 | 0.74 | 0.77 | 0.38 | 0.33 | 0.34 |
| 0.70 | 0.64 | 0.82 | 0.36 | 0.39 | 0.41 |
| 0.75 | 0.51 | 0.81 | 0.26 | 0.28 | 0.41 |

| Pair | Mean ELF where the density is least |
| --- | --- |
| C–O | 0.77 |
| Sn–O | 0.24 |
| Sn–Sn | 0.40 |
| Sn–Pb | 0.33 |
| Pb–Pb | 0.15 |

Its maxima above 0.6 that lie over 0.45 Å from every nucleus mark bonding pairs, lone pairs, or the closed outer shell of an anion or a cation. One this close to a heavy atom can lie inside its core. In a void with almost no density the function is unreliable. Those over 0.5 Å beyond the nearest atom's covalent radius aren't listed. This is the highest beside each site.

| Nearest site | ELF | Fractional position | Distance (Å) | Next nearest | Its distance (Å) |
| --- | --- | --- | --- | --- | --- |
| O12 | 0.91 | 0.604 0.778 0.844 | 0.58 | C1 | 1.57 |
| O1 | 0.90 | 0.146 0.074 0.056 | 0.58 | C2 | 1.55 |
| O5 | 0.90 | 0.083 0.204 0.156 | 0.64 | C2 | 1.62 |
| O2 | 0.90 | 0.562 0.593 0.944 | 0.66 | C1 | 1.64 |
| O14 | 0.90 | 0.750 0.167 0.122 | 0.60 | C3 | 1.60 |
| O11 | 0.90 | 0.896 0.815 0.922 | 0.62 | C4 | 1.61 |
| O6 | 0.90 | 0.312 0.889 0.967 | 0.58 | C1 | 1.63 |
| O3 | 0.90 | 0.396 0.370 0.033 | 0.58 | C2 | 1.64 |
| O13 | 0.89 | 0.917 0.667 0.111 | 0.61 | C4 | 1.68 |
| O4 | 0.89 | 0.792 0.222 0.900 | 0.56 | C3 | 1.59 |
| O10 | 0.88 | 0.729 0.019 0.967 | 0.60 | C3 | 1.63 |
| O9 | 0.88 | 0.000 0.500 0.033 | 0.57 | C4 | 1.63 |
| C4 | 0.88 | 0.917 0.685 0.033 | 0.59 | O13 | 0.72 |
| C2 | 0.88 | 0.229 0.167 0.044 | 0.61 | O1 | 0.67 |
| C1 | 0.87 | 0.458 0.685 0.956 | 0.61 | O2 | 0.68 |
| C3 | 0.87 | 0.812 0.204 0.967 | 0.66 | O4 | 0.67 |
| O16 | 0.86 | 0.188 0.556 0.189 | 0.58 | Sn11 | 2.18 |
| O8 | 0.86 | 0.521 0.759 0.089 | 0.62 | Sn3 | 2.17 |
| O7 | 0.86 | 0.229 0.315 0.822 | 0.58 | Sn4 | 2.12 |
| O15 | 0.86 | 0.521 0.130 0.900 | 0.60 | Sn14 | 2.05 |
| Sn12 | 0.82 | 0.562 0.389 0.178 | 1.52 | O14 | 2.57 |
| Sn5 | 0.82 | 0.625 0.519 0.811 | 1.53 | O2 | 2.63 |
| Sn13 | 0.82 | 0.146 0.963 0.833 | 1.50 | O11 | 2.50 |
| Sn2 | 0.81 | 0.104 0.926 0.189 | 1.49 | O1 | 2.60 |
| Sn11 | 0.76 | 0.771 0.389 0.211 | 1.45 | O14 | 2.59 |
| Sn14 | 0.74 | 0.938 0.000 0.789 | 1.45 | O11 | 2.68 |
| Sn4 | 0.74 | 0.875 0.537 0.800 | 1.48 | Pb4 | 2.58 |
| Sn3 | 0.72 | 0.833 0.926 0.200 | 1.42 | Pb1 | 2.53 |
| Sn6 | 0.65 | 0.854 0.667 0.256 | 1.49 | O13 | 2.49 |
| Sn16 | 0.64 | 0.896 0.278 0.744 | 1.49 | O4 | 2.55 |

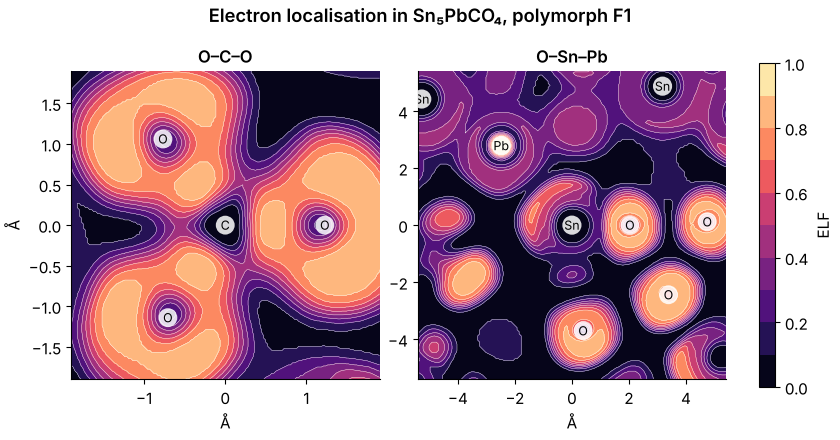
Ordering F1-1 (P1). The electron localisation function of the valence electrons in planes through O–C–O and O–Sn–Pb. Atoms within 0.35 Å of a plane are labelled, and values inside their cores mean nothing. Any specks or ragged edges where the density is low are numerical noise.

VASP averages an electron's electrostatic energy in the smooth density over a small sphere round each nucleus. Between atoms of one element, a lower energy tends to bind the core electrons more tightly. It isn't a core level, which also feels exchange and correlation, and the true shape of the atom's own shells inside its sphere. So calculated core levels can split by more or less. These are VASP's values in eV, with the atoms in order of atomic number.

```
 average (electrostatic) potential at core
       1-121.7617       2-121.7755       3-121.8284       4-121.8467       5-121.3185
       6-121.3085       7-121.4817       8-121.7588       9-121.1901      10-121.4591
      11-120.3483      12-120.3028      13-121.9519      14-121.9302      15-120.9651
      16-121.1826      17-121.7729      18-120.9330      19-120.3859      20-120.4267
      21 -81.8772      22 -82.1442      23 -82.4450      24 -82.5031      25 -82.1426
      26 -81.9107      27 -82.0804      28 -82.0819      29 -82.0689      30 -81.8658
      31 -82.3792      32 -82.1168      33 -82.1137      34 -82.3456      35 -82.0793
      36 -81.9345      37 -82.0428      38 -81.9839      39 -81.9791      40 -82.0378
      41 -57.4254      42 -57.3891      43 -57.3981      44 -57.4009
```

| Site | Energy at the core (eV) | Below the element's mean (eV) | Madelung potential of the Bader charges (V) | Of the nominal charges (V) |
| --- | --- | --- | --- | --- |
| Sn1 | -81.877 | -0.23 | +0.16 | +43.76 |
| Sn2 | -82.144 | +0.04 | -15.47 | -71.94 |
| Sn3 | -82.445 | +0.34 | -13.61 | -68.83 |
| Sn4 | -82.503 | +0.40 | -13.70 | -70.01 |
| Sn5 | -82.143 | +0.04 | -15.60 | -72.37 |
| Sn6 | -81.911 | -0.20 | +1.50 | +43.43 |
| Sn7 | -82.080 | -0.03 | +1.86 | +64.56 |
| Sn8 | -82.082 | -0.02 | +2.02 | +65.42 |
| Sn9 | -82.069 | -0.04 | +1.83 | +63.27 |
| Sn10 | -81.866 | -0.24 | +0.31 | +43.73 |
| Sn11 | -82.379 | +0.27 | -14.81 | -69.21 |
| Sn12 | -82.117 | +0.01 | -16.27 | -84.07 |
| Sn13 | -82.114 | +0.01 | -16.02 | -82.63 |
| Sn14 | -82.346 | +0.24 | -14.71 | -70.02 |
| Sn15 | -82.079 | -0.03 | +1.77 | +63.37 |
| Sn16 | -81.934 | -0.17 | +1.38 | +44.24 |
| Sn17 | -82.043 | -0.06 | +1.05 | +58.88 |
| Sn18 | -81.984 | -0.12 | +1.49 | +60.82 |
| Sn19 | -81.979 | -0.13 | +1.75 | +61.57 |
| Sn20 | -82.038 | -0.07 | +1.45 | +60.58 |
| Pb1 | -57.425 | +0.02 | -0.52 | +27.77 |
| Pb2 | -57.389 | -0.01 | -0.27 | +27.02 |
| Pb3 | -57.398 | -0.01 | -0.58 | +26.82 |
| Pb4 | -57.401 | 0.00 | -0.17 | +28.82 |
| C1 | -121.762 | -0.04 | -37.45 | -86.32 |
| C2 | -121.775 | -0.03 | -37.39 | -86.76 |
| C3 | -121.828 | +0.03 | -35.66 | -89.53 |
| C4 | -121.847 | +0.04 | -35.67 | -89.56 |
| O1 | -121.319 | +0.15 | +15.83 | -98.22 |
| O2 | -121.308 | +0.14 | +15.77 | -97.77 |
| O3 | -121.482 | +0.31 | +15.13 | -98.66 |
| O4 | -121.759 | +0.59 | +17.36 | -82.53 |
| O5 | -121.190 | +0.02 | +16.97 | -66.45 |
| O6 | -121.459 | +0.29 | +15.23 | -98.44 |
| O7 | -120.348 | -0.82 | +11.77 | -33.67 |
| O8 | -120.303 | -0.87 | +11.61 | -36.76 |
| O9 | -121.952 | +0.78 | +15.88 | -96.23 |
| O10 | -121.930 | +0.76 | +15.83 | -95.28 |
| O11 | -120.965 | -0.20 | +17.83 | -88.47 |
| O12 | -121.183 | +0.01 | +17.00 | -66.59 |
| O13 | -121.773 | +0.60 | +17.42 | -81.52 |
| O14 | -120.933 | -0.24 | +17.88 | -87.62 |
| O15 | -120.386 | -0.78 | +11.11 | -34.60 |
| O16 | -120.427 | -0.74 | +11.10 | -32.23 |

The Madelung potentials are Ewald sums over point charges at the other nuclei. A higher one binds electrons more tightly, but it leaves out the atom's own charge and the shapes of its neighbours, so it need not follow small shifts. Their energy, E = ½ Σ qV, is -9.34 eV per atom with the Bader charges and 47.60 with the nominal ones.

### Means over the orderings

The weights are scaled to add to one: 0.526 and 0.474. The spread is the weighted standard deviation.

| Element | Bader charge (e) | Spread between orderings (e) | Volume (Å³) |
| --- | --- | --- | --- |
| Sn | +0.530 | 0.004 | 27.37 |
| Pb | +0.209 | 0.021 | 32.98 |
| C | +2.314 | 0.001 | 3.39 |
| O | -1.293 | 0.000 | 14.96 |

| Pair | Distance (Å) | Least density (e/Å³) | Orderings that have it |
| --- | --- | --- | --- |
| C–O | 1.290 | 2.409 | F1-17 (P1) and F1-1 (P1) |
| Sn–O | 2.172 | 0.526 | F1-17 (P1) and F1-1 (P1) |
| Sn–Sn | 3.242 | 0.184 | F1-17 (P1) and F1-1 (P1) |
| Sn–Pb | 3.321 | 0.165 | F1-17 (P1) and F1-1 (P1) |
| Pb–Pb | 3.743 | 0.085 | F1-17 (P1) and F1-1 (P1) |

## Thermal expansion and heat capacity of polymorph F1

The phonons here are calculated in the learned interatomic potential that was used for the structure search.

A harmonic crystal doesn't expand. A real one does because its frequencies change with strain, so that straining it can lower the phonons' free energy at the cost of some elastic energy. Two routes are taken. The first expands to first order about the static structure, which gives every direction. The second finds the least of the free energy over several volumes, which also gives the bulk modulus against temperature, but it keeps the static shape of the cell at each volume. Neither includes the change of frequency that the phonons' own amplitudes bring.

Polymorph F1 is an ensemble of orderings. The values are for ordering F1-17 (P1, 44 atoms) and ordering F1-1 (P1, 44 atoms), which stand for 51% and 46% of its weight at 300 K, each for itself and for any uncalculated orderings that are assigned to it. Its values are their averages with those weights, scaled to add up to one, at every temperature, and a spread is their weighted standard deviation. Each is a periodic ordering, so disorder within a crystal isn't included.

### Ordering F1-17

The ordering (P1, 44 atoms) was taken from DFT and relaxed again in the learned potential, since phonons need a structure at rest in the forces that are used. Its volume went from 21.288 to 21.018 Å³ per atom, a change of −1.3%, and the furthest that an atom moved within the cell was 0.372 Å. The conventional cell is then a = 7.502, b = 8.680 and c = 14.958 Å, with α = 98.1°, β = 106.1° and γ = 90.9°.

The force constants come from moving each of the 44 atoms of the primitive cell by ±0.02 Å along three axes, in a supercell of 2024 atoms whose shortest repeat is 37.0 Å. On a mesh of 10×8×4 wave vectors, which avoids Γ, the frequencies reach 49.72 THz and average 9.15 THz. The lowest is 0.07 THz, so none is imaginary.

The mesh's modes are spread as follows, per atom of the crystal. Each mode is divided among the elements by their shares of its kinetic energy.

| Frequency (THz) | All | C | O | Sn | Pb |
| --- | --- | --- | --- | --- | --- |
| 0.00 to 1.66 | 0.5791 | 0.0053 | 0.0359 | 0.3511 | 0.1868 |
| 1.66 to 3.31 | 0.7675 | 0.0114 | 0.0877 | 0.5930 | 0.0753 |
| 3.31 to 4.97 | 0.4273 | 0.0071 | 0.1183 | 0.2913 | 0.0105 |
| 4.97 to 6.63 | 0.2261 | 0.0131 | 0.1330 | 0.0800 | 0.0001 |
| 6.63 to 8.29 | 0.1364 | 0.0092 | 0.1030 | 0.0241 | 0.0000 |
| 8.29 to 9.94 | 0.1364 | 0.0066 | 0.1174 | 0.0124 | 0.0000 |
| 9.94 to 11.60 | 0.0227 | 0.0001 | 0.0207 | 0.0019 | 0.0000 |
| 11.60 to 13.26 | 0.0227 | 0.0001 | 0.0210 | 0.0017 | 0.0000 |
| 13.26 to 14.92 | 0.0057 | 0.0000 | 0.0053 | 0.0004 | 0.0000 |
| 14.92 to 16.57 | 0.0659 | 0.0003 | 0.0614 | 0.0042 | 0.0000 |
| 16.57 to 18.23 | 0.0193 | 0.0001 | 0.0181 | 0.0012 | 0.0000 |
| 18.23 to 19.89 | 0.0455 | 0.0005 | 0.0433 | 0.0017 | 0.0000 |
| 19.89 to 21.55 | 0.1364 | 0.0099 | 0.1261 | 0.0003 | 0.0000 |
| 21.55 to 23.20 | 0.0455 | 0.0035 | 0.0418 | 0.0002 | 0.0000 |
| 23.20 to 24.86 | 0.0455 | 0.0354 | 0.0100 | 0.0000 | 0.0000 |
| 24.86 to 26.52 | 0.0455 | 0.0350 | 0.0105 | 0.0000 | 0.0000 |
| 29.83 to 31.49 | 0.0455 | 0.0035 | 0.0420 | 0.0000 | 0.0000 |
| 31.49 to 33.15 | 0.0447 | 0.0003 | 0.0444 | 0.0000 | 0.0000 |
| 33.15 to 34.81 | 0.0007 | 0.0000 | 0.0007 | 0.0000 | 0.0000 |
| 36.46 to 38.12 | 0.0352 | 0.0255 | 0.0097 | 0.0000 | 0.0000 |
| 38.12 to 39.78 | 0.0102 | 0.0074 | 0.0028 | 0.0000 | 0.0000 |
| 41.44 to 43.09 | 0.0455 | 0.0336 | 0.0118 | 0.0000 | 0.0000 |
| 43.09 to 44.75 | 0.0455 | 0.0337 | 0.0118 | 0.0000 | 0.0000 |
| 48.07 to 49.72 | 0.0455 | 0.0310 | 0.0144 | 0.0000 | 0.0000 |

#### Heat capacity and entropy

With x = hν/kT, a mode adds k·x²eˣ/(eˣ − 1)² to the heat capacity, k[x/(eˣ − 1) − ln(1 − e⁻ˣ)] to the entropy, and hν/2 + kT ln(1 − e⁻ˣ) to the free energy. These are averaged over the mesh, and given per atom. The mean square frequency is 218.65 THz², which corresponds to a Debye temperature of (h/k)·√(5⟨ν²⟩/3) = 916 K.

| T (K) | Free energy (meV) | Energy (meV) | Entropy (k) | Cv (k) | Cv (J/(g K)) |
| --- | --- | --- | --- | --- | --- |
| 0 | 56.78 | 56.78 | 0.0000 | 0.0000 | 0.0000 |
| 30 | 56.34 | 57.56 | 0.4695 | 0.7316 | 0.0763 |
| 40 | 55.83 | 58.30 | 0.7159 | 0.9857 | 0.1028 |
| 50 | 55.11 | 59.24 | 0.9590 | 1.1931 | 0.1245 |
| 75 | 52.43 | 62.24 | 1.5177 | 1.5567 | 0.1624 |
| 100 | 48.63 | 65.85 | 1.9989 | 1.7834 | 0.1860 |
| 125 | 43.86 | 69.87 | 2.4143 | 1.9368 | 0.2020 |
| 150 | 38.26 | 74.17 | 2.7779 | 2.0499 | 0.2138 |
| 200 | 24.92 | 83.38 | 3.3916 | 2.2146 | 0.2310 |
| 250 | 9.19 | 93.19 | 3.8994 | 2.3363 | 0.2437 |
| 300 | −8.57 | 103.47 | 4.3342 | 2.4329 | 0.2538 |
| 350 | −28.09 | 114.13 | 4.7154 | 2.5118 | 0.2620 |
| 400 | −49.15 | 125.10 | 5.0552 | 2.5772 | 0.2688 |
| 450 | −71.60 | 136.32 | 5.3620 | 2.6318 | 0.2745 |
| 500 | −95.32 | 147.77 | 5.6417 | 2.6776 | 0.2793 |
| 600 | −146.12 | 171.16 | 6.1366 | 2.7490 | 0.2868 |
| 700 | −200.89 | 195.09 | 6.5644 | 2.8007 | 0.2922 |
| 800 | −259.11 | 219.40 | 6.9410 | 2.8388 | 0.2961 |
| 900 | −320.40 | 243.99 | 7.2771 | 2.8673 | 0.2991 |
| 1000 | −384.43 | 268.79 | 7.5804 | 2.8892 | 0.3014 |

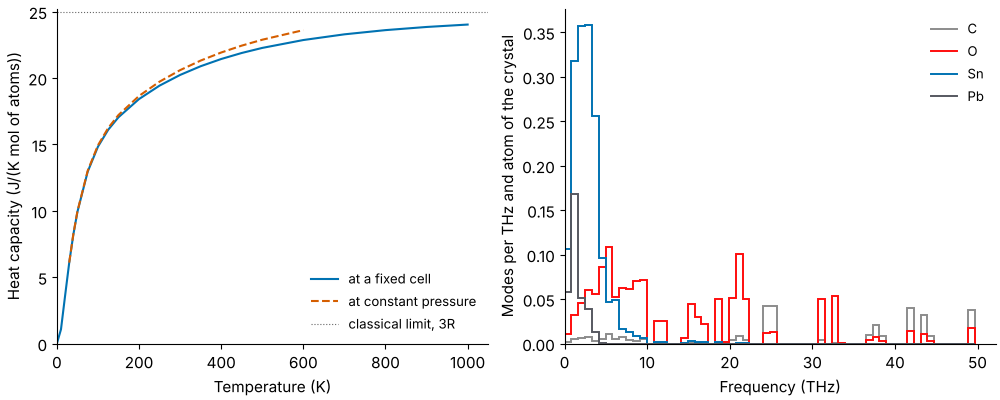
The lattice's heat capacity in ordering F1-17 (left), and the density of the phonons from which it comes, divided among the elements by their shares of each mode's kinetic energy (right). The curve at constant pressure ends before the strain from warming passes 1.7% in the mean or 3% in one direction.

#### Stiffness

The cell was strained by ±0.6% in each of the six Voigt directions, with shears as engineering strains, and its atoms were relaxed each time. x, y and z are the Cartesian axes in which the conventional cell's unit vectors are a = (1.000, −0.007, −0.020), b = (−0.008, 1.000, 0.008), c = (−0.260, −0.150, 0.954). Stresses are in GPa, and positive in tension.

| Strain | xx | yy | zz | yz | xz | xy | Energy (meV/atom) | Largest shift (Å) |
| --- | --- | --- | --- | --- | --- | --- | --- | --- |
| +xx | 0.270 | 0.207 | 0.047 | −0.004 | −0.002 | 0.021 | 0.108 | 0.018 |
| −xx | −0.287 | −0.212 | −0.051 | 0.005 | 0.002 | −0.024 | 0.115 | 0.018 |
| +yy | 0.204 | 0.271 | 0.077 | 0.003 | −0.006 | −0.004 | 0.109 | 0.031 |
| −yy | −0.215 | −0.280 | −0.084 | −0.002 | 0.005 | 0.004 | 0.112 | 0.035 |
| +zz | 0.045 | 0.077 | 0.155 | −0.001 | 0.000 | −0.011 | 0.062 | 0.023 |
| −zz | −0.051 | −0.084 | −0.168 | 0.001 | 0.001 | 0.011 | 0.067 | 0.025 |
| +yz | −0.005 | 0.001 | −0.003 | 0.048 | −0.004 | 0.002 | 0.019 | 0.022 |
| −yz | 0.004 | −0.004 | −0.001 | −0.048 | 0.004 | −0.002 | 0.020 | 0.021 |
| +xz | −0.003 | −0.006 | −0.002 | −0.004 | 0.014 | −0.002 | 0.005 | 0.026 |
| −xz | 0.000 | 0.005 | 0.000 | 0.004 | −0.014 | 0.002 | 0.007 | 0.024 |
| +xy | 0.020 | −0.005 | −0.012 | 0.002 | −0.002 | 0.076 | 0.031 | 0.034 |
| −xy | −0.024 | 0.004 | 0.010 | −0.001 | 0.002 | −0.075 | 0.030 | 0.035 |

Each column of the stiffness is the difference between two such stresses over 0.012. So C₁₁ = (0.270 − (−0.287))/0.012 = 46.4 GPa. Making the matrix symmetric and giving it the relaxed structure's symmetry changes no entry by more than 0.1 GPa.

| C (GPa) | xx | yy | zz | yz | xz | xy |
| --- | --- | --- | --- | --- | --- | --- |
| xx | 46.4 | 34.9 | 8.1 | −0.7 | −0.3 | 3.7 |
| yy | 34.9 | 45.9 | 13.4 | 0.4 | −0.9 | −0.7 |
| zz | 8.1 | 13.4 | 26.9 | −0.2 | −0.1 | −1.9 |
| yz | −0.7 | 0.4 | −0.2 | 8.0 | −0.7 | 0.3 |
| xz | −0.3 | −0.9 | −0.1 | −0.7 | 2.3 | −0.3 |
| xy | 3.7 | −0.7 | −1.9 | 0.3 | −0.3 | 12.6 |

Its least eigenvalue is 2.2 GPa, so it resists every strain. Its inverse is the compliance S, and one over the sum of S's upper left nine entries is the static bulk modulus under even pressure, 20.7 GPa.

#### Grüneisen parameters

The force constants were calculated again in each of the twelve strained cells. A mode with eigenvector e and angular frequency ω then has γᵢ = −⟨e|∂D/∂εᵢ|e⟩/(2ω²) = −∂ln ω/∂εᵢ, where D is the dynamical matrix, and its volume parameter is the mean of γ along x, y and z. The optical modes at Γ are these. Modes within 0.005 THz share their mean. No separate long-range electric term is added to the phonons, so the splitting of longitudinal from transverse optical modes is missing at Γ and rough near it.

| Mode | THz | Mostly | γ xx | γ yy | γ zz | γ volume |
| --- | --- | --- | --- | --- | --- | --- |
| 4 | 0.28 | Sn 67% | −0.56 | 5.22 | 5.86 | 3.51 |
| 5 | 0.55 | Sn 66% | 4.05 | 12.01 | 5.71 | 7.26 |
| 6 | 0.59 | Sn 67% | 3.09 | 6.58 | 6.06 | 5.24 |
| 7 | 0.63 | Sn 50% | −3.05 | 7.77 | 4.59 | 3.10 |
| 8 | 0.80 | Sn 65% | 2.51 | 1.29 | −1.46 | 0.78 |
| 9 | 0.82 | Pb 52% | 2.38 | 4.32 | 0.88 | 2.53 |
| 10 | 0.87 | Sn 55% | 0.67 | 2.64 | 1.90 | 1.74 |
| 11 | 0.89 | Sn 55% | 1.59 | 3.10 | 2.22 | 2.30 |
| 12 | 0.94 | Sn 49% | 1.00 | 2.82 | 1.98 | 1.93 |
| 13 | 1.00 | Sn 55% | 1.27 | 1.70 | 1.13 | 1.37 |
| 14 | 1.08 | Sn 55% | 1.39 | 1.39 | −2.16 | 0.21 |
| 15 | 1.11 | Pb 50% | 2.46 | 1.05 | 1.68 | 1.73 |
| 16 | 1.18 | Sn 56% | 1.14 | 2.01 | 1.56 | 1.57 |
| 17 | 1.22 | Sn 55% | 1.47 | 1.87 | 0.29 | 1.21 |
| 18 | 1.30 | Sn 50% | 1.54 | 2.50 | 0.60 | 1.55 |
| 19 | 1.34 | Sn 62% | 1.76 | 1.89 | 2.91 | 2.18 |
| 20 | 1.38 | Sn 60% | 1.35 | 1.48 | 0.96 | 1.26 |
| 21 | 1.41 | Sn 73% | 1.67 | 1.84 | 0.98 | 1.50 |
| 22 | 1.44 | Sn 64% | 1.53 | 1.39 | 0.59 | 1.17 |
| 23 | 1.47 | Sn 60% | 2.23 | 2.23 | −0.35 | 1.37 |
| 24 | 1.56 | Sn 77% | 1.76 | 2.37 | 0.46 | 1.53 |
| 25 | 1.59 | Sn 64% | 0.58 | 1.75 | 0.45 | 0.93 |
| 26 | 1.63 | Sn 66% | 0.66 | 1.32 | 1.03 | 1.00 |
| 27 | 1.68 | Sn 83% | 0.74 | 2.07 | 0.90 | 1.24 |
| 28 | 1.74 | Sn 74% | 0.28 | 0.87 | 1.00 | 0.72 |
| 29 | 1.79 | Sn 82% | 0.81 | 1.30 | 0.45 | 0.85 |
| 30 | 1.87 | Sn 70% | 0.90 | 0.71 | 0.83 | 0.81 |
| 31 | 1.88 | Sn 72% | 0.74 | 1.23 | 0.72 | 0.90 |
| 32 | 1.90 | Sn 80% | 1.20 | 1.66 | 0.91 | 1.26 |
| 33 | 1.94 | Sn 73% | 1.13 | 1.12 | 0.64 | 0.96 |
| 34 | 1.99 | Sn 90% | 1.28 | 2.80 | 0.48 | 1.52 |
| 35 | 2.05 | Sn 94% | 1.82 | 3.25 | 0.53 | 1.87 |
| 36 | 2.10 | Sn 67% | 0.86 | 1.42 | 0.73 | 1.00 |
| 37 | 2.14 | Sn 87% | 1.98 | 3.50 | 0.48 | 1.99 |
| 38 | 2.17 | Sn 67% | 0.99 | 1.54 | 1.13 | 1.22 |
| 39 | 2.25 | Sn 92% | 2.45 | 1.89 | 0.49 | 1.61 |
| 40 | 2.37 | Sn 75% | 1.18 | 1.48 | 1.14 | 1.26 |
| 41 | 2.42 | Sn 81% | 0.88 | 2.60 | 0.33 | 1.27 |
| 42 | 2.46 | Sn 67% | 0.86 | 1.15 | 0.34 | 0.78 |
| 43 | 2.51 | Sn 82% | 1.30 | 1.50 | −0.11 | 0.90 |
| 44 | 2.56 | Sn 67% | 1.18 | −0.29 | 0.62 | 0.50 |
| 45 | 2.62 | Sn 87% | 1.40 | 2.29 | 0.67 | 1.45 |
| 46 | 2.70 | Sn 82% | 1.79 | 1.53 | 0.52 | 1.28 |
| 47 | 2.72 | Sn 86% | 1.68 | 1.89 | 0.35 | 1.31 |
| 48 | 2.75 | Sn 71% | 1.19 | 0.90 | −0.01 | 0.69 |
| 49 | 2.83 | Sn 87% | 1.31 | 1.25 | 0.66 | 1.07 |
| 50 | 2.87 | Sn 49% | 2.12 | 0.04 | 0.56 | 0.91 |
| 51 | 2.97 | Sn 77% | 2.21 | 1.33 | 0.26 | 1.26 |
| 52 | 3.00 | O 51% | 2.07 | 0.95 | −0.31 | 0.91 |
| 53 | 3.04 | Sn 85% | 1.72 | 1.92 | 0.53 | 1.39 |
| 54 | 3.10 | Sn 84% | 2.24 | 1.62 | 0.26 | 1.37 |
| 55 | 3.11 | Sn 84% | 1.03 | 1.10 | 0.49 | 0.87 |
| 56 | 3.16 | Sn 54% | 1.19 | 0.45 | 0.62 | 0.75 |
| 57 | 3.22 | Sn 88% | 1.72 | 1.46 | 0.44 | 1.21 |
| 58 | 3.26 | Sn 83% | 1.42 | 0.95 | 0.36 | 0.91 |
| 59 | 3.36 | Sn 94% | 1.87 | 1.57 | 0.44 | 1.30 |
| 60 | 3.38 | Sn 77% | 1.57 | 0.96 | 0.49 | 1.01 |
| 61 | 3.39 | Sn 66% | 0.47 | 0.30 | 0.36 | 0.37 |
| 62 | 3.41 | Sn 88% | 2.02 | 1.44 | 0.52 | 1.33 |
| 63 | 3.43 | Sn 83% | 1.47 | 1.37 | 0.49 | 1.11 |
| 64 | 3.60 | Sn 82% | 0.78 | 0.75 | 0.56 | 0.70 |
| 65 | 3.61 | Sn 77% | 0.73 | 0.48 | 0.22 | 0.48 |
| 66 | 3.70 | Sn 59% | 0.99 | 0.12 | 0.54 | 0.55 |
| 67 | 3.82 | Sn 93% | −0.02 | 0.35 | 0.55 | 0.30 |
| 68 | 3.88 | Sn 71% | 0.64 | 0.57 | 0.13 | 0.45 |
| 69 | 3.99 | O 63% | 0.48 | 0.83 | −0.23 | 0.36 |
| 70 | 4.03 | Sn 97% | 0.44 | 0.57 | 0.66 | 0.56 |
| 71 | 4.13 | Sn 98% | 0.58 | 0.70 | 1.12 | 0.80 |
| 72 | 4.15 | Sn 97% | 0.50 | 0.50 | 0.89 | 0.63 |
| 73 | 4.30 | O 52% | 0.17 | 0.07 | 0.34 | 0.20 |
| 74 | 4.48 | O 49% | 0.09 | 0.97 | 0.21 | 0.42 |
| 75 | 4.52 | O 50% | 0.19 | −0.11 | 0.12 | 0.07 |
| 76 | 4.62 | Sn 60% | 0.02 | 0.07 | −0.13 | −0.01 |
| 77 | 4.65 | O 52% | 0.63 | 0.70 | −1.16 | 0.06 |
| 78 | 4.79 | O 68% | 0.44 | 0.59 | 0.28 | 0.44 |
| 79 | 5.05 | Sn 64% | 0.25 | −0.35 | −0.28 | −0.13 |
| 80 | 5.13 | O 59% | 0.36 | 0.85 | −0.34 | 0.29 |
| 81 | 5.18 | O 66% | 0.28 | 0.08 | 0.14 | 0.17 |
| 82 | 5.37 | O 76% | 0.06 | 1.13 | 0.02 | 0.40 |
| 83 | 5.42 | O 69% | 0.65 | 0.90 | −0.08 | 0.49 |
| 84 | 5.55 | O 77% | 0.23 | −0.20 | 0.42 | 0.15 |
| 85 | 5.95 | Sn 76% | 0.31 | −0.17 | −0.48 | −0.11 |
| 86 | 6.02 | O 78% | 0.17 | 0.90 | −0.21 | 0.29 |
| 87 | 6.10 | O 58% | 0.26 | 0.75 | 0.26 | 0.42 |
| 88 | 6.20 | Sn 66% | 0.09 | 0.04 | −0.06 | 0.03 |
| 89 | 6.84 | O 61% | 0.20 | 0.12 | −0.49 | −0.06 |
| 90 | 6.86 | O 74% | −0.02 | 0.06 | −0.34 | −0.10 |
| 91 | 7.41 | O 86% | 0.07 | 0.35 | −0.10 | 0.11 |
| 92 | 7.66 | O 84% | 0.03 | −0.23 | 0.25 | 0.01 |
| 93 | 7.84 | O 60% | −0.24 | −0.26 | 0.03 | −0.16 |
| 94 | 8.14 | O 85% | −0.16 | 0.55 | 0.27 | 0.22 |
| 95 | 8.38 | O 86% | 0.00 | −0.65 | 0.52 | −0.05 |
| 96 | 8.49 | O 88% | −0.04 | −0.56 | 0.62 | 0.01 |
| 97 | 8.88 | O 87% | 0.48 | −0.27 | 0.76 | 0.32 |
| 98 | 9.25 | O 83% | 0.40 | 0.00 | 0.49 | 0.30 |
| 99 | 9.60 | O 88% | −0.10 | 0.34 | −0.37 | −0.04 |
| 100 | 9.76 | O 86% | −0.11 | 0.19 | −0.53 | −0.15 |
| 101 | 11.48 | O 91% | 0.52 | −0.10 | −0.03 | 0.13 |
| 102 | 11.83 | O 93% | 0.52 | 0.03 | 0.26 | 0.27 |
| 103 | 14.95 | O 93% | 0.33 | 0.39 | −0.22 | 0.17 |
| 104 | 15.14 | O 92% | 0.31 | 0.37 | −0.09 | 0.19 |
| 105 | 16.18 | O 94% | 0.37 | 0.01 | 0.19 | 0.19 |
| 106 | 16.37 | O 94% | 0.38 | −0.03 | 0.24 | 0.19 |
| 107 | 18.49 | O 96% | 0.45 | 0.04 | 0.05 | 0.18 |
| 108 | 18.72 | O 96% | 0.41 | 0.04 | 0.08 | 0.17 |
| 109 | 20.22 | O 94% | −0.06 | −0.03 | 0.04 | −0.02 |
| 110 | 20.53 | O 93% | 0.01 | 0.05 | 0.03 | 0.03 |
| 111 | 20.80 | O 92% | 0.00 | 0.12 | −0.04 | 0.02 |
| 112 | 20.87 | O 93% | 0.01 | 0.10 | 0.01 | 0.04 |
| 113 | 21.27 | O 91% | 0.02 | 0.14 | −0.08 | 0.03 |
| 114 | 21.37 | O 91% | 0.03 | 0.20 | −0.07 | 0.05 |
| 115 | 22.05 | O 92% | 0.13 | 0.19 | 0.10 | 0.14 |
| 116 | 22.20 | O 91% | 0.09 | 0.16 | 0.07 | 0.11 |
| 117 | 24.38 | C 78% | −0.06 | 0.04 | −0.01 | −0.01 |
| 118 | 24.46 | C 78% | −0.06 | 0.04 | −0.02 | −0.01 |
| 119 | 25.51 | C 77% | −0.03 | −0.04 | −0.03 | −0.03 |
| 120 | 25.55 | C 77% | −0.05 | −0.06 | −0.01 | −0.04 |
| 121 | 30.81 | O 91% | 0.24 | 0.42 | 0.10 | 0.25 |
| 122 | 31.18 | O 93% | 0.24 | 0.39 | 0.13 | 0.25 |
| 123 | 32.99 | O 99% | 0.01 | 0.06 | −0.05 | 0.01 |
| 124 | 33.15 | O 99% | 0.00 | 0.07 | −0.01 | 0.02 |
| 125 | 37.10 | C 72% | 0.28 | 0.48 | 0.11 | 0.29 |
| 126 | 38.27 | C 73% | 0.26 | 0.49 | 0.06 | 0.27 |
| 127 | 41.44 | C 74% | 0.07 | 0.20 | −0.06 | 0.07 |
| 128 | 41.84 | C 74% | −0.03 | 0.08 | −0.08 | −0.01 |
| 129 | 43.21 | C 75% | −0.09 | 0.01 | −0.04 | −0.04 |
| 130 | 43.95 | C 73% | −0.01 | 0.09 | −0.10 | 0.00 |
| 131 | 48.94 | C 68% | −0.12 | −0.25 | −0.07 | −0.15 |
| 132 | 49.59 | C 68% | −0.10 | −0.19 | −0.12 | −0.14 |

Over the whole mesh, with the branches numbered by frequency at each wave vector:

| Branch | Range (THz) | Mean γ | Its standard deviation | Heat capacity at 300 K (k) | Mostly |
| --- | --- | --- | --- | --- | --- |
| 1 | 0.07 to 0.56 | 3.92 | 3.55 | 0.956 | Sn 62% |
| 2 | 0.15 to 0.63 | 1.75 | 0.79 | 1.000 | Sn 62% |
| 3 | 0.28 to 0.70 | 2.02 | 0.58 | 0.999 | Sn 63% |
| 4 | 0.33 to 0.77 | 2.02 | 0.55 | 0.999 | Sn 61% |
| 5 | 0.52 to 0.82 | 1.98 | 0.66 | 0.999 | Sn 59% |
| 6 | 0.62 to 0.87 | 1.81 | 0.61 | 0.999 | Sn 56% |
| 7 | 0.67 to 0.90 | 1.88 | 0.88 | 0.999 | Sn 54% |
| 8 | 0.77 to 0.95 | 1.69 | 0.42 | 0.998 | Sn 55% |
| 9 | 0.83 to 0.99 | 1.62 | 0.29 | 0.998 | Sn 52% |
| 10 | 0.87 to 1.03 | 1.68 | 0.29 | 0.998 | Sn 52% |
| 11 | 0.89 to 1.07 | 1.69 | 0.33 | 0.998 | Sn 52% |
| 12 | 0.94 to 1.11 | 1.63 | 0.26 | 0.998 | Sn 54% |
| 13 | 1.00 to 1.17 | 1.58 | 0.26 | 0.997 | Sn 53% |
| 14 | 1.05 to 1.21 | 1.50 | 0.30 | 0.997 | Sn 57% |
| 15 | 1.10 to 1.23 | 1.69 | 0.23 | 0.997 | Sn 57% |
| 16 | 1.14 to 1.28 | 1.54 | 0.24 | 0.997 | Sn 59% |
| 17 | 1.17 to 1.32 | 1.45 | 0.27 | 0.997 | Sn 61% |
| 18 | 1.22 to 1.38 | 1.49 | 0.22 | 0.996 | Sn 66% |
| 19 | 1.28 to 1.41 | 1.52 | 0.22 | 0.996 | Sn 65% |
| 20 | 1.35 to 1.44 | 1.47 | 0.19 | 0.996 | Sn 67% |
| 21 | 1.41 to 1.48 | 1.36 | 0.25 | 0.996 | Sn 69% |
| 22 | 1.44 to 1.52 | 1.47 | 0.26 | 0.995 | Sn 69% |
| 23 | 1.47 to 1.57 | 1.35 | 0.30 | 0.995 | Sn 67% |
| 24 | 1.52 to 1.62 | 1.30 | 0.24 | 0.995 | Sn 68% |
| 25 | 1.56 to 1.67 | 1.14 | 0.20 | 0.994 | Sn 71% |
| 26 | 1.60 to 1.69 | 1.23 | 0.17 | 0.994 | Sn 71% |
| 27 | 1.66 to 1.73 | 1.13 | 0.18 | 0.994 | Sn 70% |
| 28 | 1.70 to 1.78 | 1.13 | 0.20 | 0.994 | Sn 73% |
| 29 | 1.74 to 1.83 | 1.11 | 0.18 | 0.993 | Sn 75% |
| 30 | 1.79 to 1.87 | 1.17 | 0.16 | 0.993 | Sn 77% |
| 31 | 1.83 to 1.95 | 1.17 | 0.14 | 0.993 | Sn 76% |
| 32 | 1.86 to 2.02 | 1.09 | 0.23 | 0.992 | Sn 77% |
| 33 | 1.90 to 2.06 | 1.14 | 0.22 | 0.992 | Sn 78% |
| 34 | 1.98 to 2.09 | 1.35 | 0.25 | 0.991 | Sn 82% |
| 35 | 2.03 to 2.21 | 1.37 | 0.36 | 0.991 | Sn 80% |
| 36 | 2.09 to 2.25 | 1.22 | 0.28 | 0.990 | Sn 76% |
| 37 | 2.13 to 2.29 | 1.35 | 0.26 | 0.990 | Sn 81% |
| 38 | 2.17 to 2.34 | 1.26 | 0.26 | 0.989 | Sn 78% |
| 39 | 2.24 to 2.39 | 1.32 | 0.27 | 0.989 | Sn 81% |
| 40 | 2.29 to 2.42 | 1.20 | 0.20 | 0.988 | Sn 78% |
| 41 | 2.35 to 2.49 | 1.17 | 0.23 | 0.988 | Sn 78% |
| 42 | 2.39 to 2.50 | 1.20 | 0.22 | 0.987 | Sn 82% |
| 43 | 2.41 to 2.53 | 1.13 | 0.32 | 0.987 | Sn 80% |
| 44 | 2.47 to 2.61 | 1.03 | 0.34 | 0.986 | Sn 80% |
| 45 | 2.56 to 2.65 | 1.32 | 0.22 | 0.986 | Sn 83% |
| 46 | 2.61 to 2.72 | 1.31 | 0.16 | 0.985 | Sn 84% |
| 47 | 2.67 to 2.77 | 1.07 | 0.29 | 0.984 | Sn 77% |
| 48 | 2.71 to 2.80 | 0.96 | 0.28 | 0.984 | Sn 75% |
| 49 | 2.76 to 2.85 | 1.03 | 0.30 | 0.983 | Sn 74% |
| 50 | 2.80 to 2.92 | 1.05 | 0.29 | 0.983 | Sn 74% |
| 51 | 2.83 to 2.95 | 1.11 | 0.33 | 0.982 | Sn 77% |
| 52 | 2.86 to 3.00 | 1.21 | 0.24 | 0.982 | Sn 75% |
| 53 | 2.93 to 3.05 | 1.04 | 0.32 | 0.981 | Sn 64% |
| 54 | 2.97 to 3.10 | 1.21 | 0.24 | 0.980 | Sn 75% |
| 55 | 2.99 to 3.15 | 1.12 | 0.24 | 0.980 | Sn 82% |
| 56 | 3.09 to 3.18 | 1.08 | 0.21 | 0.979 | Sn 77% |
| 57 | 3.15 to 3.22 | 1.13 | 0.19 | 0.979 | Sn 71% |
| 58 | 3.19 to 3.27 | 1.09 | 0.22 | 0.978 | Sn 80% |
| 59 | 3.22 to 3.35 | 0.92 | 0.37 | 0.977 | Sn 79% |
| 60 | 3.27 to 3.38 | 0.91 | 0.50 | 0.977 | Sn 83% |
| 61 | 3.33 to 3.42 | 1.15 | 0.16 | 0.976 | Sn 85% |
| 62 | 3.37 to 3.49 | 0.80 | 0.28 | 0.975 | Sn 71% |
| 63 | 3.43 to 3.52 | 1.03 | 0.31 | 0.975 | Sn 82% |
| 64 | 3.47 to 3.60 | 0.86 | 0.34 | 0.974 | Sn 79% |
| 65 | 3.58 to 3.69 | 0.49 | 0.25 | 0.972 | Sn 68% |
| 66 | 3.71 to 3.84 | 0.32 | 0.08 | 0.970 | Sn 66% |
| 67 | 3.82 to 3.92 | 0.34 | 0.05 | 0.969 | Sn 92% |
| 68 | 3.84 to 3.98 | 0.36 | 0.06 | 0.968 | Sn 80% |
| 69 | 3.98 to 4.06 | 0.38 | 0.10 | 0.966 | Sn 77% |
| 70 | 4.03 to 4.11 | 0.52 | 0.07 | 0.965 | Sn 69% |
| 71 | 4.10 to 4.13 | 0.59 | 0.15 | 0.965 | Sn 84% |
| 72 | 4.13 to 4.17 | 0.56 | 0.07 | 0.964 | Sn 88% |
| 73 | 4.16 to 4.34 | 0.28 | 0.11 | 0.962 | O 51% |
| 74 | 4.24 to 4.47 | 0.30 | 0.04 | 0.961 | O 53% |
| 75 | 4.51 to 4.61 | −0.02 | 0.06 | 0.957 | O 49% |
| 76 | 4.60 to 4.69 | 0.04 | 0.06 | 0.955 | O 49% |
| 77 | 4.65 to 4.82 | 0.09 | 0.07 | 0.953 | Sn 52% |
| 78 | 4.80 to 4.96 | 0.36 | 0.14 | 0.951 | O 58% |
| 79 | 4.96 to 5.09 | 0.21 | 0.16 | 0.948 | O 51% |
| 80 | 5.06 to 5.24 | 0.21 | 0.10 | 0.945 | O 63% |
| 81 | 5.16 to 5.40 | 0.12 | 0.08 | 0.943 | O 65% |
| 82 | 5.32 to 5.48 | 0.26 | 0.11 | 0.941 | O 69% |
| 83 | 5.40 to 5.59 | 0.27 | 0.11 | 0.938 | O 72% |
| 84 | 5.56 to 5.72 | 0.17 | 0.08 | 0.935 | O 71% |
| 85 | 5.75 to 5.96 | 0.07 | 0.12 | 0.929 | Sn 49% |
| 86 | 5.98 to 6.11 | 0.22 | 0.09 | 0.926 | O 54% |
| 87 | 6.09 to 6.18 | 0.22 | 0.09 | 0.923 | O 53% |
| 88 | 6.20 to 6.35 | 0.14 | 0.10 | 0.921 | Sn 52% |
| 89 | 6.83 to 6.98 | −0.07 | 0.03 | 0.904 | O 65% |
| 90 | 6.86 to 7.00 | 0.00 | 0.06 | 0.903 | O 72% |
| 91 | 7.23 to 7.47 | 0.01 | 0.06 | 0.892 | O 82% |
| 92 | 7.40 to 7.68 | −0.11 | 0.08 | 0.886 | O 73% |
| 93 | 7.71 to 7.96 | 0.02 | 0.10 | 0.879 | O 75% |
| 94 | 8.00 to 8.22 | 0.22 | 0.02 | 0.871 | O 85% |
| 95 | 8.33 to 8.39 | −0.09 | 0.02 | 0.863 | O 85% |
| 96 | 8.44 to 8.55 | −0.01 | 0.02 | 0.859 | O 86% |
| 97 | 8.83 to 9.01 | 0.31 | 0.02 | 0.847 | O 86% |
| 98 | 9.14 to 9.35 | 0.31 | 0.03 | 0.836 | O 84% |
| 99 | 9.55 to 9.61 | −0.05 | 0.02 | 0.825 | O 88% |
| 100 | 9.60 to 9.92 | −0.07 | 0.05 | 0.822 | O 87% |
| 101 | 11.27 to 11.58 | 0.10 | 0.02 | 0.763 | O 91% |
| 102 | 11.62 to 11.84 | 0.27 | 0.01 | 0.751 | O 92% |
| 103 | 14.78 to 15.23 | 0.15 | 0.01 | 0.633 | O 93% |
| 104 | 14.96 to 15.31 | 0.18 | 0.01 | 0.627 | O 92% |
| 105 | 16.19 to 16.61 | 0.18 | 0.01 | 0.580 | O 94% |
| 106 | 16.39 to 17.09 | 0.17 | 0.02 | 0.570 | O 94% |
| 107 | 18.50 to 18.94 | 0.18 | 0.01 | 0.498 | O 95% |
| 108 | 18.67 to 19.07 | 0.18 | 0.00 | 0.492 | O 95% |
| 109 | 20.22 to 20.34 | −0.01 | 0.01 | 0.445 | O 94% |
| 110 | 20.41 to 20.53 | 0.03 | 0.01 | 0.438 | O 93% |
| 111 | 20.78 to 20.81 | 0.03 | 0.00 | 0.428 | O 92% |
| 112 | 20.85 to 20.90 | 0.04 | 0.00 | 0.425 | O 93% |
| 113 | 21.26 to 21.29 | 0.03 | 0.00 | 0.412 | O 91% |
| 114 | 21.37 to 21.38 | 0.05 | 0.00 | 0.409 | O 91% |
| 115 | 22.05 to 22.11 | 0.13 | 0.01 | 0.387 | O 92% |
| 116 | 22.16 to 22.21 | 0.12 | 0.01 | 0.384 | O 91% |
| 117 | 24.38 to 24.42 | −0.01 | 0.00 | 0.320 | C 78% |
| 118 | 24.45 to 24.50 | −0.01 | 0.00 | 0.318 | C 77% |
| 119 | 25.50 to 25.52 | −0.04 | 0.00 | 0.291 | C 77% |
| 120 | 25.55 to 25.58 | −0.04 | 0.00 | 0.290 | C 77% |
| 121 | 30.80 to 30.90 | 0.25 | 0.00 | 0.178 | O 92% |
| 122 | 31.12 to 31.19 | 0.26 | 0.00 | 0.172 | O 93% |
| 123 | 33.00 to 33.04 | 0.01 | 0.00 | 0.143 | O 99% |
| 124 | 33.11 to 33.15 | 0.02 | 0.00 | 0.142 | O 99% |
| 125 | 37.09 to 37.63 | 0.28 | 0.01 | 0.091 | C 72% |
| 126 | 37.87 to 38.31 | 0.27 | 0.00 | 0.084 | C 73% |
| 127 | 41.44 to 41.56 | 0.04 | 0.02 | 0.058 | C 74% |
| 128 | 41.78 to 42.01 | 0.01 | 0.02 | 0.055 | C 74% |
| 129 | 43.23 to 43.65 | −0.05 | 0.00 | 0.047 | C 75% |
| 130 | 43.86 to 43.99 | 0.00 | 0.01 | 0.044 | C 74% |
| 131 | 48.94 to 49.17 | −0.15 | 0.01 | 0.024 | C 68% |
| 132 | 49.35 to 49.72 | −0.13 | 0.01 | 0.023 | C 68% |

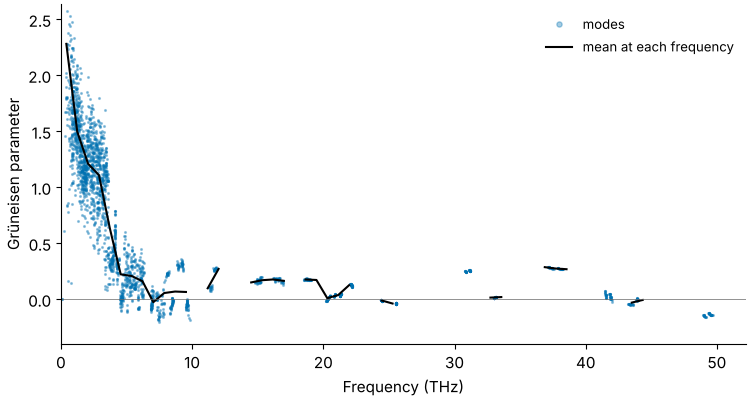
The volume Grüneisen parameters of 2,500 modes of ordering F1-17 picked at random from the mesh, of which 20 lie outside the plot. A positive one softens as the crystal swells. Modes with a negative one hold 8.6% of the heat capacity at 300 K.

#### Expansion to first order

Warming at a fixed cell builds up a thermal pressure, positive in compression, whose slope with temperature is Σ c·γᵢ/V over the modes, where c is a mode's heat capacity. Letting the cell yield turns that into α = S·Σ c·γ/V. At 300 K, Cv = 2.4329 k per atom and V = 21.018 Å³ per atom, so Cv/V = 1.5981 MPa/K.

| Direction | γ, weighted by heat capacity | Thermal pressure's slope (MPa/K) | α (10⁻⁶/K) |
| --- | --- | --- | --- |
| xx | 1.006 | 1.608 | 10.65 |
| yy | 1.079 | 1.724 | 23.46 |
| zz | 0.542 | 0.866 | 19.09 |
| yz | −0.063 | −0.101 | −18.18 |
| xz | −0.092 | −0.147 | −53.60 |
| xy | 0.238 | 0.380 | 30.26 |

The first three add up to a volume coefficient of 53.2×10⁻⁶/K, and the shears are engineering strains. The tensor's principal values are −13.2, 14.5, 52.0×10⁻⁶/K. Zero-point motion alone swells the static cell by 0.28% in volume. The heat capacity at constant pressure adds T·V·α·C·α, which is 0.0435 k per atom at 300 K.

| T (K) | γ = αBV/Cv | α along a (10⁻⁶/K) | along b | along c | α volume | Volume over the static one (%) | Cp (J/(K mol of atoms)) |
| --- | --- | --- | --- | --- | --- | --- | --- |
| 30 | 1.241 | −1.56 | 16.20 | 25.60 | 28.85 | 0.325 | 6.097 |
| 40 | 1.124 | 1.50 | 18.20 | 28.52 | 35.20 | 0.357 | 8.220 |
| 50 | 1.045 | 3.72 | 19.59 | 30.35 | 39.60 | 0.395 | 9.956 |
| 75 | 0.924 | 6.85 | 21.54 | 32.75 | 45.68 | 0.503 | 13.013 |
| 100 | 0.857 | 8.37 | 22.38 | 33.89 | 48.54 | 0.621 | 14.931 |
| 125 | 0.815 | 9.28 | 22.75 | 34.53 | 50.11 | 0.744 | 16.240 |
| 150 | 0.785 | 9.91 | 22.89 | 34.94 | 51.08 | 0.871 | 17.213 |
| 200 | 0.742 | 10.71 | 22.98 | 35.39 | 52.20 | 1.129 | 18.647 |
| 250 | 0.712 | 11.19 | 23.01 | 35.61 | 52.82 | 1.392 | 19.723 |
| 300 | 0.688 | 11.48 | 23.06 | 35.71 | 53.20 | 1.657 | 20.590 |
| 350 | 0.670 | 11.65 | 23.14 | 35.76 | 53.45 | 1.924 | 21.310 |
| 400 | 0.655 | 11.76 | 23.22 | 35.78 | 53.63 | 2.192 | 21.917 |
| 450 | 0.643 | 11.82 | 23.31 | 35.78 | 53.76 | 2.460 | 22.435 |
| 500 | 0.633 | 11.86 | 23.39 | 35.77 | 53.85 | 2.729 | 22.880 |
| 600 | 0.618 | 11.89 | 23.53 | 35.73 | 53.98 | 3.268 | 23.601 |

Under 30 K the mesh is too coarse for the few modes that count. By 700 K the strain from warming has passed 1.7% in the mean or 3% in one direction, and a theory of first order gives no value.

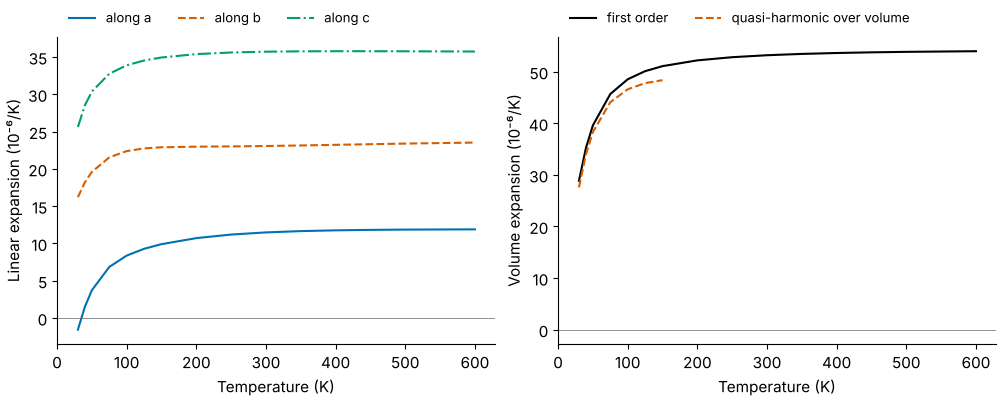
The coefficients of thermal expansion of ordering F1-17, along the conventional cell's axes to first order (left) and of its volume (right). The first-order curves end before the strain from warming passes 1.7% in the mean or 3% in one direction. The quasi-harmonic curve ends where its least free energy leaves the volumes in the fit, or at 1,000 K.

#### The quasi-harmonic approximation over volume

At each of these volumes the cell's shape and the atoms were relaxed in the static potential, and the phonons were calculated again. Energies are in meV per atom, the static one being measured from the static minimum.

| Change (%) | Volume (Å³/atom) | Static energy | Static pressure (GPa) | Lowest mode (THz) | Mean (THz) | Phonons' free energy at 0 K | 300 K | 600 K | 900 K | In the fit |
| --- | --- | --- | --- | --- | --- | --- | --- | --- | --- | --- |
| −3.5 | 20.283 | 1.88 | 0.864 | 0.10 | 9.205 | 57.10 | −6.93 | −142.93 | −315.66 | yes |
| −2.0 | 20.598 | 0.58 | 0.461 | 0.09 | 9.181 | 56.96 | −7.59 | −144.21 | −317.57 | yes |
| −1.0 | 20.808 | 0.14 | 0.219 | 0.08 | 9.166 | 56.86 | −8.16 | −145.34 | −319.25 | yes |
| 0.0 | 21.018 | 0.00 | 0.000 | 0.08 | 9.153 | 56.78 | −8.59 | −146.16 | −320.46 | yes |
| 1.0 | 21.228 | 0.13 | −0.196 | 0.07 | 9.140 | 56.70 | −8.97 | −146.89 | −321.53 | yes |
| 2.0 | 21.439 | 0.51 | −0.373 | 0.04i | 9.127 | 56.62 | −9.41 | −147.73 | −322.78 | no |
| 3.5 | 21.754 | 1.47 | −0.604 | 0.10i | 9.112 | 56.53 | −10.00 | −148.88 | −324.48 | no |
| 5.0 | 22.069 | 2.86 | −0.794 | 0.12i | 9.101 | 56.46 | −10.44 | −149.74 | −325.75 | no |
| 7.0 | 22.490 | 5.21 | −0.992 | 0.34i | 9.090 | 56.39 | −10.68 | −149.98 | −325.90 | no |
| 9.5 | 23.015 | 8.74 | −1.153 | 0.21i | 9.095 | 56.42 | −11.08 | −150.99 | −327.59 | no |

Modes that are imaginary or under 0.1 THz are left out of the sums, and take their entropy with them. So the fit uses the longest run of volumes round the static one in which a real lowest mode keeps a third of its frequency, the share that is left out changes by under 0.05%, the cell relaxed, and the results lie on smooth curves.

The static energy is fitted by a third-order Birch–Murnaghan curve, which gives the calculated pressures within 0.01 GPa, and the phonons' free energy by a parabola, which misses it at 300 K by at most 0.065 meV per atom. Their sum F is least at the equilibrium volume. There B = V·∂²F/∂V², α = (∂s/∂V)/B with s the entropy, and Cp = Cv + T·V·B·α².

| T (K) | Volume (Å³/atom) | B (GPa) | α volume (10⁻⁶/K) | The same to first order | Cp (J/(K mol of atoms)) |
| --- | --- | --- | --- | --- | --- |
| 0 | 21.0819 | 20.6 | 0.0 | 0.0 | 0.000 |
| 50 | 21.1039 | 20.4 | 38.3 | 39.6 | 9.959 |
| 75 | 21.1259 | 20.3 | 44.1 | 45.7 | 12.997 |
| 100 | 21.1500 | 20.2 | 46.6 | 48.5 | 14.897 |
| 125 | 21.1750 | 20.1 | 47.8 | 50.1 | 16.186 |
| 150 | 21.2003 | 19.9 | 48.4 | 51.1 | 17.141 |

By 200 K the least free energy has left the volumes in the fit, and no value is given.

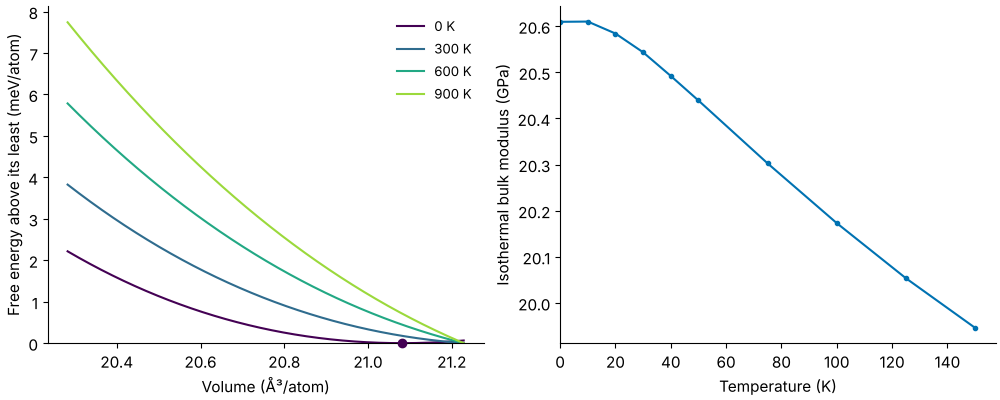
The fitted quasi-harmonic free energy of ordering F1-17 against volume, each curve measured from its own lowest value, with a dot on each minimum that lies inside the range (left). The bulk modulus is the curvature at the minimum (right).

#### Error bars

The first-order calculation was repeated with a supercell of 836 atoms, a mesh of 8×6×4 and strains of ±1.0%. Its lowest mode is 0.29i THz. At 300 K the two runs give the following.

| Run | α along a (10⁻⁶/K) | along b | along c | α volume | γ = αBV/Cv | Static B (GPa) | Cp (J/(K mol of atoms)) | Entropy (J/(K mol of atoms)) |
| --- | --- | --- | --- | --- | --- | --- | --- | --- |
| Main | 11.48 | 23.06 | 35.71 | 53.20 | 0.69 | 20.68 | 20.59 | 36.04 |
| Repeated | 11.79 | 21.53 | 37.27 | 54.47 | 0.71 | 20.72 | 20.55 | 35.87 |

The route over volume ends at 150 K, so the two theories' difference there is carried to 300 K in proportion to the temperature.

| Value | Source | Arithmetic | Change |
| --- | --- | --- | --- |
| Volume expansion, first order (10⁻⁶/K) | supercell, mesh and strain | 54.47 − 53.20 | 1.27 |
| Volume expansion, first order (10⁻⁶/K) | the two theories | (48.36 − 51.08) × 300/150 | −5.44 |
| Grüneisen parameter, αBV/Cv | supercell, mesh and strain | 0.71 − 0.69 | 0.02 |
| Grüneisen parameter, αBV/Cv | the two theories | −5.44 × 0.0129, which is BV/Cv in 10⁶ K | −0.07 |
| Cp (J/(K mol of atoms)) | supercell, mesh and strain | 20.55 − 20.59 | −0.04 |
| Cp (J/(K mol of atoms)) | the expansion's bar | 2 × 5.59/79.70 × 0.36, which is Cp − Cv; 79.70 is the sum of the principal expansions without their signs | 0.05 |
| Vibrational entropy (J/(K mol of atoms)) | supercell, mesh and strain | 35.87 − 36.04 | −0.17 |
| Static bulk modulus (GPa) | supercell, mesh and strain | 20.72 − 20.68 | 0.04 |

A value's bar is the root of the sum of the squares of its changes, and at least one in the last place that is printed.

### Ordering F1-1

The ordering (P1, 44 atoms) was taken from DFT and relaxed again in the learned potential, since phonons need a structure at rest in the forces that are used. Its volume went from 21.081 to 20.934 Å³ per atom, a change of −0.7%, and the furthest that an atom moved within the cell was 0.302 Å. The conventional cell is then a = 7.481, b = 8.705 and c = 14.858 Å, with α = 98.0°, β = 105.7° and γ = 90.8°.

The force constants come from moving each of the 44 atoms of the primitive cell by ±0.02 Å along three axes, in a supercell of 2024 atoms whose shortest repeat is 36.3 Å. On a mesh of 10×8×4 wave vectors, which avoids Γ, the frequencies reach 49.75 THz and average 9.15 THz. The lowest is 0.04 THz, so none is imaginary.

The mesh's modes are spread as follows, per atom of the crystal. Each mode is divided among the elements by their shares of its kinetic energy.

| Frequency (THz) | All | C | O | Sn | Pb |
| --- | --- | --- | --- | --- | --- |
| 0.00 to 1.66 | 0.5844 | 0.0052 | 0.0346 | 0.3483 | 0.1963 |
| 1.66 to 3.32 | 0.7493 | 0.0117 | 0.0883 | 0.5828 | 0.0664 |
| 3.32 to 4.98 | 0.4391 | 0.0069 | 0.1193 | 0.3029 | 0.0099 |
| 4.98 to 6.63 | 0.2273 | 0.0132 | 0.1332 | 0.0809 | 0.0001 |
| 6.63 to 8.29 | 0.1364 | 0.0092 | 0.1025 | 0.0247 | 0.0000 |
| 8.29 to 9.95 | 0.1364 | 0.0067 | 0.1173 | 0.0124 | 0.0000 |
| 9.95 to 11.61 | 0.0212 | 0.0001 | 0.0193 | 0.0017 | 0.0000 |
| 11.61 to 13.27 | 0.0243 | 0.0001 | 0.0224 | 0.0018 | 0.0000 |
| 13.27 to 14.93 | 0.0034 | 0.0000 | 0.0032 | 0.0002 | 0.0000 |
| 14.93 to 16.58 | 0.0646 | 0.0003 | 0.0602 | 0.0042 | 0.0000 |
| 16.58 to 18.24 | 0.0229 | 0.0001 | 0.0214 | 0.0014 | 0.0000 |
| 18.24 to 19.90 | 0.0455 | 0.0005 | 0.0433 | 0.0017 | 0.0000 |
| 19.90 to 21.56 | 0.1364 | 0.0098 | 0.1263 | 0.0003 | 0.0000 |
| 21.56 to 23.22 | 0.0455 | 0.0037 | 0.0416 | 0.0002 | 0.0000 |
| 23.22 to 24.88 | 0.0455 | 0.0354 | 0.0101 | 0.0000 | 0.0000 |
| 24.88 to 26.54 | 0.0455 | 0.0351 | 0.0104 | 0.0000 | 0.0000 |
| 29.85 to 31.51 | 0.0455 | 0.0034 | 0.0421 | 0.0000 | 0.0000 |
| 31.51 to 33.17 | 0.0455 | 0.0003 | 0.0451 | 0.0000 | 0.0000 |
| 36.49 to 38.14 | 0.0435 | 0.0316 | 0.0118 | 0.0001 | 0.0000 |
| 38.14 to 39.80 | 0.0020 | 0.0015 | 0.0005 | 0.0000 | 0.0000 |
| 39.80 to 41.46 | 0.0068 | 0.0050 | 0.0018 | 0.0000 | 0.0000 |
| 41.46 to 43.12 | 0.0386 | 0.0286 | 0.0100 | 0.0000 | 0.0000 |
| 43.12 to 44.78 | 0.0455 | 0.0337 | 0.0117 | 0.0000 | 0.0000 |
| 48.09 to 49.75 | 0.0455 | 0.0309 | 0.0145 | 0.0000 | 0.0000 |

#### Heat capacity and entropy

With x = hν/kT, a mode adds k·x²eˣ/(eˣ − 1)² to the heat capacity, k[x/(eˣ − 1) − ln(1 − e⁻ˣ)] to the entropy, and hν/2 + kT ln(1 − e⁻ˣ) to the free energy. These are averaged over the mesh, and given per atom. The mean square frequency is 218.44 THz², which corresponds to a Debye temperature of (h/k)·√(5⟨ν²⟩/3) = 916 K.

| T (K) | Free energy (meV) | Energy (meV) | Entropy (k) | Cv (k) | Cv (J/(g K)) |
| --- | --- | --- | --- | --- | --- |
| 0 | 56.75 | 56.75 | 0.0000 | 0.0000 | 0.0000 |
| 30 | 56.32 | 57.53 | 0.4658 | 0.7300 | 0.0761 |
| 40 | 55.81 | 58.27 | 0.7118 | 0.9845 | 0.1027 |
| 50 | 55.10 | 59.21 | 0.9546 | 1.1925 | 0.1244 |
| 75 | 52.42 | 62.20 | 1.5134 | 1.5574 | 0.1625 |
| 100 | 48.63 | 65.82 | 1.9948 | 1.7845 | 0.1861 |
| 125 | 43.88 | 69.84 | 2.4105 | 1.9378 | 0.2021 |
| 150 | 38.28 | 74.14 | 2.7743 | 2.0508 | 0.2139 |
| 200 | 24.96 | 83.35 | 3.3882 | 2.2153 | 0.2311 |
| 250 | 9.24 | 93.17 | 3.8962 | 2.3369 | 0.2438 |
| 300 | −8.51 | 103.46 | 4.3311 | 2.4333 | 0.2538 |
| 350 | −28.01 | 114.12 | 4.7123 | 2.5122 | 0.2621 |
| 400 | −49.06 | 125.09 | 5.0521 | 2.5776 | 0.2689 |
| 450 | −71.50 | 136.31 | 5.3590 | 2.6322 | 0.2746 |
| 500 | −95.20 | 147.76 | 5.6387 | 2.6780 | 0.2794 |
| 600 | −145.98 | 171.16 | 6.1337 | 2.7494 | 0.2868 |
| 700 | −200.72 | 195.08 | 6.5616 | 2.8010 | 0.2922 |
| 800 | −258.92 | 219.39 | 6.9382 | 2.8390 | 0.2962 |
| 900 | −320.18 | 243.99 | 7.2743 | 2.8676 | 0.2991 |
| 1000 | −384.19 | 268.80 | 7.5776 | 2.8894 | 0.3014 |

#### Stiffness

The cell was strained by ±0.6% in each of the six Voigt directions, with shears as engineering strains, and its atoms were relaxed each time. x, y and z are the Cartesian axes in which the conventional cell's unit vectors are a = (−1.000, 0.007, −0.020), b = (0.006, −1.000, 0.005), c = (0.253, 0.145, 0.957). Stresses are in GPa, and positive in tension.

| Strain | xx | yy | zz | yz | xz | xy | Energy (meV/atom) | Largest shift (Å) |
| --- | --- | --- | --- | --- | --- | --- | --- | --- |
| +xx | 0.278 | 0.208 | 0.047 | 0.005 | 0.000 | 0.022 | 0.110 | 0.020 |
| −xx | −0.292 | −0.214 | −0.051 | −0.006 | 0.000 | −0.023 | 0.114 | 0.017 |
| +yy | 0.208 | 0.278 | 0.081 | 0.003 | 0.004 | −0.006 | 0.111 | 0.030 |
| −yy | −0.214 | −0.281 | −0.086 | −0.001 | −0.005 | 0.006 | 0.110 | 0.032 |
| +zz | 0.045 | 0.081 | 0.167 | 0.006 | 0.000 | −0.008 | 0.066 | 0.021 |
| −zz | −0.048 | −0.085 | −0.179 | −0.004 | 0.000 | 0.009 | 0.072 | 0.022 |
| +yz | 0.005 | 0.002 | 0.004 | 0.056 | −0.002 | −0.001 | 0.024 | 0.019 |
| −yz | −0.006 | −0.003 | −0.006 | −0.055 | 0.002 | 0.001 | 0.023 | 0.019 |
| +xz | 0.000 | 0.004 | −0.001 | −0.002 | 0.016 | 0.004 | 0.008 | 0.018 |
| −xz | 0.000 | −0.005 | −0.002 | 0.001 | −0.016 | −0.003 | 0.006 | 0.022 |
| +xy | 0.020 | −0.006 | −0.009 | −0.001 | 0.003 | 0.080 | 0.033 | 0.030 |
| −xy | −0.023 | 0.006 | 0.008 | 0.000 | −0.004 | −0.079 | 0.033 | 0.029 |

Each column of the stiffness is the difference between two such stresses over 0.012. So C₁₁ = (0.278 − (−0.292))/0.012 = 47.5 GPa. Making the matrix symmetric and giving it the relaxed structure's symmetry changes no entry by more than 0.2 GPa.

| C (GPa) | xx | yy | zz | yz | xz | xy |
| --- | --- | --- | --- | --- | --- | --- |
| xx | 47.5 | 35.2 | 8.0 | 0.9 | 0.1 | 3.6 |
| yy | 35.2 | 46.6 | 13.9 | 0.4 | 0.8 | −1.0 |
| zz | 8.0 | 13.9 | 28.8 | 0.8 | 0.0 | −1.4 |
| yz | 0.9 | 0.4 | 0.8 | 9.2 | −0.3 | −0.1 |
| xz | 0.1 | 0.8 | 0.0 | −0.3 | 2.6 | 0.6 |
| xy | 3.6 | −1.0 | −1.4 | −0.1 | 0.6 | 13.3 |

Its least eigenvalue is 2.5 GPa, so it resists every strain. Its inverse is the compliance S, and one over the sum of S's upper left nine entries is the static bulk modulus under even pressure, 21.5 GPa.

#### Grüneisen parameters

The force constants were calculated again in each of the twelve strained cells. A mode with eigenvector e and angular frequency ω then has γᵢ = −⟨e|∂D/∂εᵢ|e⟩/(2ω²) = −∂ln ω/∂εᵢ, where D is the dynamical matrix, and its volume parameter is the mean of γ along x, y and z. The optical modes at Γ are these. Modes within 0.005 THz share their mean. No separate long-range electric term is added to the phonons, so the splitting of longitudinal from transverse optical modes is missing at Γ and rough near it.

| Mode | THz | Mostly | γ xx | γ yy | γ zz | γ volume |
| --- | --- | --- | --- | --- | --- | --- |
| 4 | 0.30 | Sn 67% | −3.89 | 1.71 | 4.16 | 0.66 |
| 5 | 0.56 | Pb 55% | 5.82 | 4.80 | 2.32 | 4.31 |
| 6 | 0.60 | Sn 71% | 2.27 | 3.48 | 4.07 | 3.28 |
| 7 | 0.70 | Pb 56% | 0.87 | 10.21 | 2.91 | 4.66 |
| 8 | 0.77 | Pb 54% | 1.65 | 5.87 | 2.33 | 3.28 |
| 9 | 0.84 | Sn 61% | 0.70 | 2.56 | 0.45 | 1.24 |
| 10 | 0.85 | Sn 53% | 1.78 | 2.18 | 0.29 | 1.42 |
| 11 | 0.87 | Sn 53% | 2.55 | 2.55 | 0.11 | 1.74 |
| 12 | 0.98 | Sn 67% | 1.04 | 1.29 | 1.03 | 1.12 |
| 13 | 1.00 | Sn 53% | 1.39 | 1.87 | −0.02 | 1.08 |
| 14 | 1.09 | Sn 58% | 2.47 | 2.24 | −0.29 | 1.47 |
| 15 | 1.11 | Pb 56% | 2.54 | 1.05 | 0.04 | 1.21 |
| 16 | 1.20 | Pb 52% | 1.33 | 1.63 | 0.44 | 1.13 |
| 17 | 1.27 | Sn 68% | 1.23 | 1.55 | 0.98 | 1.26 |
| 18 | 1.30 | Sn 58% | 1.74 | 2.37 | −0.28 | 1.28 |
| 19 | 1.34 | Sn 62% | 1.65 | 2.71 | 1.08 | 1.81 |
| 20 | 1.36 | Sn 60% | 1.51 | 1.65 | 1.49 | 1.55 |
| 21 | 1.40 | Sn 56% | 2.29 | 1.63 | 1.21 | 1.71 |
| 22 | 1.45 | Sn 72% | 2.21 | 2.26 | 0.52 | 1.66 |
| 23 | 1.50 | Sn 59% | 1.80 | 1.45 | −0.04 | 1.07 |
| 24 | 1.50 | Sn 69% | 1.80 | 1.45 | −0.04 | 1.07 |
| 25 | 1.61 | Sn 72% | 0.50 | 1.12 | 0.90 | 0.84 |
| 26 | 1.67 | Sn 84% | 1.30 | 2.78 | 0.54 | 1.54 |
| 27 | 1.69 | Sn 77% | 1.06 | 1.38 | 1.21 | 1.22 |
| 28 | 1.74 | Sn 64% | 0.26 | 1.09 | 0.81 | 0.72 |
| 29 | 1.79 | Sn 90% | 1.43 | 1.56 | 0.98 | 1.32 |
| 30 | 1.86 | Sn 74% | 1.01 | 1.29 | 0.81 | 1.04 |
| 31 | 1.86 | Sn 78% | 1.01 | 1.29 | 0.81 | 1.04 |
| 32 | 1.90 | Sn 82% | 1.11 | 1.52 | 0.68 | 1.11 |
| 33 | 1.92 | Sn 66% | 1.41 | 1.48 | 0.82 | 1.23 |
| 34 | 1.98 | Sn 90% | 1.27 | 2.43 | 0.30 | 1.33 |
| 35 | 2.02 | Sn 91% | 1.85 | 2.95 | 0.53 | 1.78 |
| 36 | 2.13 | Sn 73% | 1.23 | 1.87 | 0.63 | 1.24 |
| 37 | 2.15 | Sn 86% | 1.73 | 2.31 | −0.05 | 1.33 |
| 38 | 2.17 | Sn 68% | 0.81 | 1.57 | 0.37 | 0.91 |
| 39 | 2.21 | Sn 89% | 2.45 | 2.26 | 0.71 | 1.81 |
| 40 | 2.34 | Sn 76% | 1.02 | 1.83 | 1.07 | 1.31 |
| 41 | 2.42 | Sn 67% | 0.79 | 0.87 | −0.19 | 0.49 |
| 42 | 2.45 | Sn 83% | 1.01 | 2.18 | 0.18 | 1.12 |
| 43 | 2.51 | Sn 83% | 1.38 | 1.75 | 0.02 | 1.05 |
| 44 | 2.58 | Sn 70% | 1.27 | 0.27 | 0.60 | 0.71 |
| 45 | 2.61 | Sn 80% | 1.89 | 1.73 | 0.48 | 1.37 |
| 46 | 2.64 | Sn 78% | 1.77 | 1.46 | 0.62 | 1.29 |
| 47 | 2.67 | Sn 92% | 1.05 | 2.72 | 0.97 | 1.58 |
| 48 | 2.74 | Sn 62% | 1.74 | 1.11 | −0.16 | 0.90 |
| 49 | 2.82 | Sn 88% | 0.98 | 1.71 | 0.88 | 1.19 |
| 50 | 2.86 | Sn 52% | 1.85 | 0.08 | 0.48 | 0.80 |
| 51 | 3.03 | O 57% | 2.21 | 1.02 | −0.20 | 1.01 |
| 52 | 3.08 | Sn 88% | 2.12 | 1.67 | 0.23 | 1.34 |
| 53 | 3.13 | Sn 82% | 1.91 | 1.09 | 0.15 | 1.05 |
| 54 | 3.15 | Sn 73% | 1.66 | 1.50 | 0.21 | 1.12 |
| 55 | 3.18 | Sn 66% | 1.07 | 0.78 | 0.29 | 0.71 |
| 56 | 3.21 | Sn 82% | 1.31 | 1.21 | 0.46 | 0.99 |
| 57 | 3.27 | Sn 92% | 2.30 | 1.79 | 0.56 | 1.55 |
| 58 | 3.30 | Sn 93% | 1.81 | 1.61 | 0.96 | 1.46 |
| 59 | 3.34 | Sn 93% | 1.23 | 1.30 | 0.78 | 1.10 |
| 60 | 3.36 | Sn 93% | 1.91 | 1.90 | 0.61 | 1.47 |
| 61 | 3.38 | Sn 81% | 1.59 | 1.46 | 0.75 | 1.27 |
| 62 | 3.40 | Sn 63% | 0.77 | 0.75 | 0.43 | 0.65 |
| 63 | 3.41 | Sn 78% | 1.08 | 0.91 | 0.18 | 0.72 |
| 64 | 3.50 | Sn 89% | 0.78 | 1.28 | 0.66 | 0.91 |
| 65 | 3.61 | Sn 71% | 0.72 | 0.42 | −0.20 | 0.31 |
| 66 | 3.70 | Sn 62% | 0.95 | 0.24 | 0.31 | 0.50 |
| 67 | 3.85 | Sn 72% | 0.48 | 0.71 | −0.02 | 0.39 |
| 68 | 3.87 | Sn 93% | 0.61 | 0.66 | 0.78 | 0.68 |
| 69 | 3.98 | O 56% | 0.70 | 0.82 | −0.09 | 0.48 |
| 70 | 4.01 | Sn 89% | 0.44 | 0.71 | 0.66 | 0.60 |
| 71 | 4.11 | Sn 98% | 0.54 | 0.72 | 1.05 | 0.77 |
| 72 | 4.16 | Sn 98% | 0.53 | 0.54 | 1.05 | 0.71 |
| 73 | 4.29 | O 52% | 0.35 | 0.06 | 0.15 | 0.19 |
| 74 | 4.47 | O 49% | 0.09 | 0.88 | −0.01 | 0.32 |
| 75 | 4.53 | O 54% | 0.63 | 0.30 | 0.29 | 0.40 |
| 76 | 4.60 | O 52% | 0.35 | 0.50 | −0.21 | 0.21 |
| 77 | 4.67 | Sn 62% | 0.75 | 0.46 | −0.61 | 0.20 |
| 78 | 4.79 | O 69% | 0.49 | 0.78 | 0.83 | 0.70 |
| 79 | 5.05 | Sn 52% | 0.22 | −0.23 | −0.29 | −0.10 |
| 80 | 5.13 | O 49% | 0.33 | 0.75 | −0.47 | 0.21 |
| 81 | 5.19 | O 67% | 0.55 | 0.21 | −0.11 | 0.22 |
| 82 | 5.35 | O 75% | 0.17 | 1.16 | 0.16 | 0.50 |
| 83 | 5.40 | O 69% | 0.67 | 0.94 | −0.02 | 0.53 |
| 84 | 5.53 | O 77% | 0.31 | 0.06 | 1.04 | 0.47 |
| 85 | 5.94 | Sn 62% | 0.27 | −0.03 | −0.42 | −0.06 |
| 86 | 5.98 | O 75% | 0.20 | 1.00 | −0.35 | 0.28 |
| 87 | 6.05 | O 63% | 0.24 | 0.93 | 0.19 | 0.45 |
| 88 | 6.18 | Sn 80% | 0.12 | −0.08 | −0.21 | −0.05 |
| 89 | 6.76 | O 60% | 0.22 | 0.22 | −0.65 | −0.07 |
| 90 | 6.79 | O 73% | 0.02 | 0.14 | −0.43 | −0.09 |
| 91 | 7.37 | O 86% | 0.09 | 0.23 | −0.07 | 0.08 |
| 92 | 7.66 | O 84% | 0.06 | −0.18 | 0.23 | 0.04 |
| 93 | 7.81 | O 60% | −0.28 | −0.20 | 0.03 | −0.15 |
| 94 | 8.10 | O 86% | −0.19 | 0.67 | 0.20 | 0.23 |
| 95 | 8.38 | O 86% | 0.06 | −0.65 | 0.48 | −0.04 |
| 96 | 8.43 | O 88% | −0.02 | −0.57 | 0.53 | −0.02 |
| 97 | 8.84 | O 87% | 0.36 | −0.21 | 0.72 | 0.29 |
| 98 | 9.23 | O 84% | 0.35 | 0.01 | 0.37 | 0.24 |
| 99 | 9.50 | O 88% | −0.09 | 0.23 | −0.36 | −0.07 |
| 100 | 9.66 | O 86% | −0.12 | 0.08 | −0.51 | −0.19 |
| 101 | 11.54 | O 91% | 0.58 | −0.05 | 0.02 | 0.18 |
| 102 | 11.83 | O 92% | 0.50 | −0.03 | 0.21 | 0.23 |
| 103 | 15.02 | O 93% | 0.33 | 0.35 | −0.18 | 0.17 |
| 104 | 15.21 | O 92% | 0.32 | 0.37 | −0.08 | 0.20 |
| 105 | 16.26 | O 94% | 0.43 | 0.00 | 0.21 | 0.22 |
| 106 | 16.38 | O 94% | 0.40 | −0.01 | 0.18 | 0.19 |
| 107 | 18.51 | O 96% | 0.47 | 0.05 | 0.01 | 0.18 |
| 108 | 18.75 | O 96% | 0.41 | 0.06 | 0.08 | 0.18 |
| 109 | 20.20 | O 94% | −0.06 | −0.02 | 0.03 | −0.02 |
| 110 | 20.51 | O 93% | 0.01 | 0.06 | 0.04 | 0.04 |
| 111 | 20.80 | O 93% | 0.01 | 0.11 | −0.04 | 0.03 |
| 112 | 20.84 | O 93% | 0.01 | 0.12 | 0.00 | 0.04 |
| 113 | 21.33 | O 92% | 0.03 | 0.15 | −0.04 | 0.05 |
| 114 | 21.38 | O 91% | 0.02 | 0.16 | −0.01 | 0.06 |
| 115 | 22.03 | O 92% | 0.11 | 0.20 | 0.09 | 0.13 |
| 116 | 22.17 | O 91% | 0.08 | 0.16 | 0.04 | 0.10 |
| 117 | 24.40 | C 78% | −0.05 | 0.03 | 0.00 | −0.01 |
| 118 | 24.46 | C 78% | −0.06 | 0.05 | 0.00 | 0.00 |
| 119 | 25.47 | C 77% | −0.02 | −0.04 | −0.05 | −0.04 |
| 120 | 25.54 | C 77% | −0.04 | −0.05 | −0.03 | −0.04 |
| 121 | 30.83 | O 91% | 0.23 | 0.41 | 0.12 | 0.25 |
| 122 | 31.14 | O 93% | 0.22 | 0.38 | 0.11 | 0.24 |
| 123 | 32.97 | O 99% | 0.01 | 0.06 | −0.04 | 0.01 |
| 124 | 33.11 | O 99% | 0.01 | 0.08 | −0.01 | 0.02 |
| 125 | 37.03 | C 72% | 0.27 | 0.48 | 0.09 | 0.28 |
| 126 | 38.16 | C 73% | 0.24 | 0.48 | 0.03 | 0.25 |
| 127 | 41.42 | C 74% | 0.08 | 0.19 | −0.05 | 0.07 |
| 128 | 41.82 | C 74% | −0.03 | 0.10 | −0.07 | 0.00 |
| 129 | 43.13 | C 75% | −0.08 | 0.00 | −0.06 | −0.05 |
| 130 | 43.91 | C 73% | −0.01 | 0.08 | −0.10 | −0.01 |
| 131 | 49.03 | C 68% | −0.11 | −0.23 | −0.04 | −0.13 |
| 132 | 49.64 | C 68% | −0.12 | −0.20 | −0.11 | −0.14 |

Over the whole mesh, with the branches numbered by frequency at each wave vector:

| Branch | Range (THz) | Mean γ | Its standard deviation | Heat capacity at 300 K (k) | Mostly |
| --- | --- | --- | --- | --- | --- |
| 1 | 0.04 to 0.54 | 3.28 | 3.45 | 0.962 | Sn 60% |
| 2 | 0.16 to 0.63 | 1.71 | 0.93 | 1.000 | Sn 60% |
| 3 | 0.28 to 0.71 | 1.72 | 0.61 | 0.999 | Sn 61% |
| 4 | 0.35 to 0.78 | 1.62 | 0.55 | 0.999 | Sn 60% |
| 5 | 0.55 to 0.83 | 1.71 | 0.79 | 0.999 | Sn 56% |
| 6 | 0.60 to 0.88 | 1.64 | 0.66 | 0.999 | Sn 53% |
| 7 | 0.73 to 0.91 | 1.55 | 0.67 | 0.999 | Pb 48% |
| 8 | 0.79 to 0.95 | 1.39 | 0.41 | 0.998 | Sn 47% |
| 9 | 0.81 to 1.00 | 1.48 | 0.38 | 0.998 | Sn 49% |
| 10 | 0.86 to 1.04 | 1.67 | 0.31 | 0.998 | Sn 51% |
| 11 | 0.88 to 1.06 | 1.58 | 0.24 | 0.998 | Sn 54% |
| 12 | 0.96 to 1.11 | 1.51 | 0.30 | 0.998 | Sn 55% |
| 13 | 1.01 to 1.16 | 1.49 | 0.26 | 0.997 | Sn 56% |
| 14 | 1.06 to 1.22 | 1.52 | 0.29 | 0.997 | Sn 60% |
| 15 | 1.11 to 1.25 | 1.49 | 0.22 | 0.997 | Sn 57% |
| 16 | 1.15 to 1.29 | 1.49 | 0.26 | 0.997 | Sn 57% |
| 17 | 1.20 to 1.32 | 1.41 | 0.33 | 0.997 | Sn 63% |
| 18 | 1.24 to 1.39 | 1.38 | 0.24 | 0.996 | Sn 68% |
| 19 | 1.28 to 1.43 | 1.44 | 0.37 | 0.996 | Sn 67% |
| 20 | 1.35 to 1.46 | 1.42 | 0.34 | 0.996 | Sn 64% |
| 21 | 1.39 to 1.50 | 1.49 | 0.35 | 0.996 | Sn 63% |
| 22 | 1.45 to 1.54 | 1.38 | 0.36 | 0.995 | Sn 66% |
| 23 | 1.48 to 1.58 | 1.38 | 0.40 | 0.995 | Sn 69% |
| 24 | 1.51 to 1.60 | 1.35 | 0.40 | 0.995 | Sn 70% |
| 25 | 1.58 to 1.65 | 1.17 | 0.23 | 0.994 | Sn 68% |
| 26 | 1.62 to 1.67 | 1.21 | 0.20 | 0.994 | Sn 72% |
| 27 | 1.66 to 1.73 | 1.22 | 0.21 | 0.994 | Sn 73% |
| 28 | 1.69 to 1.77 | 1.23 | 0.21 | 0.994 | Sn 75% |
| 29 | 1.74 to 1.83 | 1.26 | 0.20 | 0.993 | Sn 76% |
| 30 | 1.78 to 1.87 | 1.27 | 0.20 | 0.993 | Sn 79% |
| 31 | 1.82 to 1.94 | 1.27 | 0.17 | 0.993 | Sn 78% |
| 32 | 1.87 to 2.02 | 1.22 | 0.16 | 0.992 | Sn 78% |
| 33 | 1.91 to 2.05 | 1.23 | 0.19 | 0.992 | Sn 78% |
| 34 | 1.97 to 2.12 | 1.31 | 0.18 | 0.991 | Sn 82% |
| 35 | 2.01 to 2.19 | 1.41 | 0.25 | 0.991 | Sn 82% |
| 36 | 2.10 to 2.24 | 1.29 | 0.19 | 0.990 | Sn 78% |
| 37 | 2.13 to 2.27 | 1.23 | 0.20 | 0.990 | Sn 76% |
| 38 | 2.17 to 2.33 | 1.14 | 0.27 | 0.989 | Sn 74% |
| 39 | 2.22 to 2.37 | 1.37 | 0.21 | 0.989 | Sn 83% |
| 40 | 2.29 to 2.42 | 1.13 | 0.19 | 0.988 | Sn 80% |
| 41 | 2.33 to 2.47 | 1.11 | 0.20 | 0.988 | Sn 78% |
| 42 | 2.39 to 2.50 | 1.17 | 0.22 | 0.987 | Sn 84% |
| 43 | 2.44 to 2.54 | 1.11 | 0.31 | 0.987 | Sn 81% |
| 44 | 2.49 to 2.61 | 1.14 | 0.29 | 0.986 | Sn 82% |
| 45 | 2.56 to 2.66 | 1.32 | 0.16 | 0.986 | Sn 83% |
| 46 | 2.62 to 2.74 | 1.35 | 0.13 | 0.985 | Sn 85% |
| 47 | 2.67 to 2.78 | 1.22 | 0.23 | 0.984 | Sn 80% |
| 48 | 2.70 to 2.79 | 0.90 | 0.19 | 0.984 | Sn 71% |
| 49 | 2.77 to 2.84 | 1.08 | 0.23 | 0.983 | Sn 77% |
| 50 | 2.81 to 2.94 | 1.06 | 0.27 | 0.983 | Sn 73% |
| 51 | 2.84 to 3.03 | 1.09 | 0.25 | 0.982 | Sn 71% |
| 52 | 2.86 to 3.05 | 1.11 | 0.16 | 0.981 | Sn 75% |
| 53 | 2.92 to 3.13 | 1.15 | 0.22 | 0.981 | Sn 63% |
| 54 | 2.98 to 3.17 | 1.33 | 0.22 | 0.980 | Sn 78% |
| 55 | 3.08 to 3.19 | 1.19 | 0.21 | 0.979 | Sn 66% |
| 56 | 3.09 to 3.21 | 1.34 | 0.19 | 0.979 | Sn 79% |
| 57 | 3.15 to 3.27 | 1.26 | 0.20 | 0.978 | Sn 84% |
| 58 | 3.18 to 3.30 | 1.19 | 0.29 | 0.978 | Sn 83% |
| 59 | 3.27 to 3.38 | 1.08 | 0.32 | 0.977 | Sn 84% |
| 60 | 3.30 to 3.40 | 0.96 | 0.42 | 0.977 | Sn 84% |
| 61 | 3.35 to 3.46 | 1.17 | 0.18 | 0.976 | Sn 83% |
| 62 | 3.38 to 3.50 | 0.92 | 0.25 | 0.975 | Sn 79% |
| 63 | 3.41 to 3.53 | 0.99 | 0.31 | 0.975 | Sn 81% |
| 64 | 3.49 to 3.59 | 1.04 | 0.11 | 0.974 | Sn 87% |
| 65 | 3.54 to 3.68 | 0.38 | 0.11 | 0.973 | Sn 67% |
| 66 | 3.70 to 3.82 | 0.35 | 0.12 | 0.970 | Sn 68% |
| 67 | 3.81 to 3.86 | 0.42 | 0.05 | 0.969 | Sn 86% |
| 68 | 3.85 to 3.97 | 0.42 | 0.12 | 0.968 | Sn 78% |
| 69 | 3.98 to 4.05 | 0.46 | 0.13 | 0.966 | Sn 79% |
| 70 | 4.01 to 4.10 | 0.51 | 0.07 | 0.965 | Sn 67% |
| 71 | 4.08 to 4.13 | 0.62 | 0.15 | 0.965 | Sn 84% |
| 72 | 4.12 to 4.17 | 0.61 | 0.09 | 0.964 | Sn 88% |
| 73 | 4.15 to 4.34 | 0.31 | 0.12 | 0.963 | Sn 50% |
| 74 | 4.23 to 4.46 | 0.29 | 0.07 | 0.961 | O 54% |
| 75 | 4.51 to 4.62 | 0.05 | 0.10 | 0.957 | O 52% |
| 76 | 4.61 to 4.69 | 0.16 | 0.05 | 0.955 | O 50% |
| 77 | 4.67 to 4.81 | 0.17 | 0.06 | 0.953 | Sn 54% |
| 78 | 4.79 to 4.96 | 0.48 | 0.23 | 0.950 | O 58% |
| 79 | 4.98 to 5.09 | 0.29 | 0.20 | 0.948 | O 52% |
| 80 | 5.05 to 5.24 | 0.25 | 0.13 | 0.945 | O 61% |
| 81 | 5.16 to 5.40 | 0.22 | 0.09 | 0.943 | O 65% |
| 82 | 5.31 to 5.46 | 0.37 | 0.12 | 0.941 | O 68% |
| 83 | 5.38 to 5.57 | 0.33 | 0.17 | 0.938 | O 72% |
| 84 | 5.54 to 5.68 | 0.35 | 0.12 | 0.935 | O 72% |
| 85 | 5.73 to 5.94 | 0.08 | 0.12 | 0.930 | O 51% |
| 86 | 5.88 to 6.07 | 0.24 | 0.09 | 0.927 | O 59% |
| 87 | 6.05 to 6.12 | 0.23 | 0.08 | 0.924 | O 55% |
| 88 | 6.18 to 6.29 | 0.08 | 0.10 | 0.921 | Sn 65% |
| 89 | 6.76 to 6.91 | −0.06 | 0.03 | 0.906 | O 65% |
| 90 | 6.80 to 6.93 | 0.01 | 0.07 | 0.905 | O 72% |
| 91 | 7.18 to 7.44 | −0.03 | 0.06 | 0.893 | O 81% |
| 92 | 7.37 to 7.68 | −0.11 | 0.08 | 0.887 | O 71% |
| 93 | 7.70 to 7.91 | 0.02 | 0.08 | 0.880 | O 77% |
| 94 | 7.96 to 8.15 | 0.20 | 0.02 | 0.872 | O 85% |
| 95 | 8.34 to 8.39 | −0.07 | 0.02 | 0.863 | O 86% |
| 96 | 8.40 to 8.50 | −0.03 | 0.02 | 0.861 | O 85% |
| 97 | 8.79 to 8.96 | 0.28 | 0.02 | 0.848 | O 86% |
| 98 | 9.11 to 9.30 | 0.29 | 0.03 | 0.837 | O 84% |
| 99 | 9.45 to 9.50 | −0.07 | 0.02 | 0.829 | O 88% |
| 100 | 9.48 to 9.82 | −0.07 | 0.07 | 0.825 | O 87% |
| 101 | 11.32 to 11.66 | 0.17 | 0.02 | 0.761 | O 91% |
| 102 | 11.61 to 11.84 | 0.23 | 0.01 | 0.752 | O 92% |
| 103 | 14.85 to 15.28 | 0.14 | 0.01 | 0.630 | O 93% |
| 104 | 15.02 to 15.37 | 0.20 | 0.01 | 0.625 | O 93% |
| 105 | 16.27 to 16.70 | 0.20 | 0.01 | 0.577 | O 94% |
| 106 | 16.39 to 17.12 | 0.16 | 0.02 | 0.569 | O 94% |
| 107 | 18.52 to 18.96 | 0.17 | 0.01 | 0.498 | O 95% |
| 108 | 18.72 to 19.10 | 0.18 | 0.01 | 0.491 | O 95% |
| 109 | 20.20 to 20.32 | −0.01 | 0.00 | 0.445 | O 94% |
| 110 | 20.39 to 20.51 | 0.02 | 0.01 | 0.439 | O 93% |
| 111 | 20.79 to 20.81 | 0.03 | 0.00 | 0.427 | O 93% |
| 112 | 20.83 to 20.88 | 0.04 | 0.00 | 0.426 | O 93% |
| 113 | 21.33 to 21.36 | 0.05 | 0.00 | 0.410 | O 92% |
| 114 | 21.37 to 21.39 | 0.05 | 0.00 | 0.409 | O 91% |
| 115 | 22.04 to 22.08 | 0.13 | 0.00 | 0.388 | O 92% |
| 116 | 22.13 to 22.18 | 0.11 | 0.00 | 0.385 | O 91% |
| 117 | 24.40 to 24.44 | −0.01 | 0.00 | 0.320 | C 78% |
| 118 | 24.44 to 24.50 | 0.00 | 0.00 | 0.318 | C 77% |
| 119 | 25.47 to 25.48 | −0.04 | 0.00 | 0.292 | C 77% |
| 120 | 25.54 to 25.56 | −0.04 | 0.00 | 0.290 | C 77% |
| 121 | 30.82 to 30.94 | 0.25 | 0.00 | 0.177 | O 92% |
| 122 | 31.06 to 31.15 | 0.24 | 0.00 | 0.173 | O 93% |
| 123 | 32.97 to 33.00 | 0.01 | 0.00 | 0.144 | O 99% |
| 124 | 33.07 to 33.11 | 0.02 | 0.00 | 0.142 | O 99% |
| 125 | 37.02 to 37.58 | 0.27 | 0.01 | 0.092 | C 72% |
| 126 | 37.72 to 38.19 | 0.26 | 0.00 | 0.085 | C 73% |
| 127 | 41.42 to 41.59 | 0.05 | 0.02 | 0.058 | C 74% |
| 128 | 41.68 to 41.98 | 0.01 | 0.02 | 0.056 | C 74% |
| 129 | 43.16 to 43.66 | −0.04 | 0.00 | 0.047 | C 75% |
| 130 | 43.74 to 43.93 | −0.01 | 0.01 | 0.044 | C 74% |
| 131 | 49.03 to 49.29 | −0.13 | 0.00 | 0.024 | C 68% |
| 132 | 49.35 to 49.75 | −0.14 | 0.00 | 0.023 | C 68% |

#### Expansion to first order

Warming at a fixed cell builds up a thermal pressure, positive in compression, whose slope with temperature is Σ c·γᵢ/V over the modes, where c is a mode's heat capacity. Letting the cell yield turns that into α = S·Σ c·γ/V. At 300 K, Cv = 2.4333 k per atom and V = 20.934 Å³ per atom, so Cv/V = 1.6048 MPa/K.

| Direction | γ, weighted by heat capacity | Thermal pressure's slope (MPa/K) | α (10⁻⁶/K) |
| --- | --- | --- | --- |
| xx | 1.142 | 1.833 | 23.85 |
| yy | 1.071 | 1.718 | 17.60 |
| zz | 0.404 | 0.648 | 8.28 |
| yz | −0.038 | −0.062 | −12.17 |
| xz | −0.076 | −0.122 | −54.86 |
| xy | 0.085 | 0.137 | 8.38 |

The first three add up to a volume coefficient of 49.7×10⁻⁶/K, and the shears are engineering strains. The tensor's principal values are −12.6, 16.1, 46.3×10⁻⁶/K. Zero-point motion alone swells the static cell by 0.28% in volume. The heat capacity at constant pressure adds T·V·α·C·α, which is 0.0400 k per atom at 300 K.

| T (K) | γ = αBV/Cv | α along a (10⁻⁶/K) | along b | along c | α volume | Volume over the static one (%) | Cp (J/(K mol of atoms)) |
| --- | --- | --- | --- | --- | --- | --- | --- |
| 30 | 1.139 | 9.35 | 8.73 | −4.32 | 25.52 | 0.315 | 6.079 |
| 40 | 1.050 | 12.78 | 10.85 | −4.43 | 31.73 | 0.343 | 8.204 |
| 50 | 0.986 | 15.11 | 12.49 | −4.50 | 36.10 | 0.378 | 9.945 |
| 75 | 0.883 | 18.28 | 14.99 | −4.69 | 42.21 | 0.476 | 13.009 |
| 100 | 0.823 | 19.76 | 16.20 | −4.84 | 45.09 | 0.586 | 14.928 |
| 125 | 0.785 | 20.63 | 16.79 | −4.94 | 46.66 | 0.701 | 16.234 |
| 150 | 0.757 | 21.21 | 17.10 | −4.99 | 47.63 | 0.819 | 17.204 |
| 200 | 0.717 | 21.96 | 17.37 | −5.06 | 48.74 | 1.060 | 18.632 |
| 250 | 0.688 | 22.40 | 17.50 | −5.12 | 49.35 | 1.305 | 19.702 |
| 300 | 0.666 | 22.67 | 17.61 | −5.17 | 49.73 | 1.553 | 20.564 |
| 350 | 0.648 | 22.83 | 17.72 | −5.23 | 49.98 | 1.802 | 21.280 |
| 400 | 0.634 | 22.92 | 17.83 | −5.28 | 50.15 | 2.053 | 21.883 |
| 450 | 0.622 | 22.98 | 17.93 | −5.33 | 50.28 | 2.304 | 22.396 |
| 500 | 0.613 | 23.01 | 18.02 | −5.38 | 50.37 | 2.556 | 22.837 |
| 600 | 0.598 | 23.04 | 18.18 | −5.46 | 50.50 | 3.060 | 23.549 |

Under 30 K the mesh is too coarse for the few modes that count. By 700 K the strain from warming has passed 1.7% in the mean or 3% in one direction, and a theory of first order gives no value.

#### The quasi-harmonic approximation over volume

At each of these volumes the cell's shape and the atoms were relaxed in the static potential, and the phonons were calculated again. Energies are in meV per atom, the static one being measured from the static minimum.

| Change (%) | Volume (Å³/atom) | Static energy | Static pressure (GPa) | Lowest mode (THz) | Mean (THz) | Phonons' free energy at 0 K | 300 K | 600 K | 900 K | In the fit |
| --- | --- | --- | --- | --- | --- | --- | --- | --- | --- | --- |
| −3.5 | 20.201 | 1.91 | 0.886 | 0.09 | 9.196 | 57.04 | −7.04 | −143.11 | −315.92 | yes |
| −2.0 | 20.515 | 0.60 | 0.468 | 0.07 | 9.171 | 56.90 | −7.80 | −144.62 | −318.17 | yes |
| −1.0 | 20.725 | 0.15 | 0.226 | 0.08 | 9.159 | 56.82 | −8.21 | −145.42 | −319.36 | yes |
| 0.0 | 20.934 | 0.00 | 0.000 | 0.07 | 9.148 | 56.75 | −8.50 | −145.95 | −320.13 | yes |
| 1.0 | 21.143 | 0.14 | −0.206 | 0.06 | 9.134 | 56.66 | −8.98 | −146.91 | −321.58 | yes |
| 2.0 | 21.353 | 0.53 | −0.390 | 0.11i | 9.119 | 56.57 | −9.51 | −147.93 | −323.08 | no |
| 3.5 | 21.667 | 1.53 | −0.625 | 0.13i | 9.105 | 56.48 | −10.12 | −149.13 | −324.86 | no |
| 5.0 | 21.981 | 2.96 | −0.824 | 0.16i | 9.095 | 56.42 | −10.45 | −149.73 | −325.73 | no |
| 7.0 | 22.400 | 5.40 | −1.033 | 0.20i | 9.086 | 56.36 | −10.95 | −150.69 | −327.13 | no |
| 9.5 | 22.923 | 9.07 | −1.198 | 0.20i | 9.084 | 56.35 | −11.29 | −151.38 | −328.16 | no |

Modes that are imaginary or under 0.1 THz are left out of the sums, and take their entropy with them. So the fit uses the longest run of volumes round the static one in which a real lowest mode keeps a third of its frequency, the share that is left out changes by under 0.05%, the cell relaxed, and the results lie on smooth curves.

The static energy is fitted by a third-order Birch–Murnaghan curve, which gives the calculated pressures within 0.01 GPa, and the phonons' free energy by a parabola, which misses it at 300 K by at most 0.088 meV per atom. Their sum F is least at the equilibrium volume. There B = V·∂²F/∂V², α = (∂s/∂V)/B with s the entropy, and Cp = Cv + T·V·B·α².

| T (K) | Volume (Å³/atom) | B (GPa) | α volume (10⁻⁶/K) | The same to first order | Cp (J/(K mol of atoms)) |
| --- | --- | --- | --- | --- | --- |
| 0 | 20.9887 | 21.5 | 0.0 | 0.0 | 0.000 |
| 50 | 21.0050 | 21.6 | 29.6 | 36.1 | 9.950 |
| 75 | 21.0222 | 21.6 | 34.6 | 42.2 | 12.992 |
| 100 | 21.0408 | 21.6 | 36.6 | 45.1 | 14.888 |
| 125 | 21.0603 | 21.6 | 37.4 | 46.7 | 16.172 |
| 150 | 21.0801 | 21.7 | 37.7 | 47.6 | 17.120 |
| 200 | 21.1199 | 21.8 | 37.5 | 48.7 | 18.504 |

By 250 K the least free energy has left the volumes in the fit, and no value is given.

#### Error bars

The first-order calculation was repeated with a supercell of 836 atoms, a mesh of 8×6×4 and strains of ±1.0%. Its lowest mode is 0.30i THz. At 300 K the two runs give the following.

| Run | α along a (10⁻⁶/K) | along b | along c | α volume | γ = αBV/Cv | Static B (GPa) | Cp (J/(K mol of atoms)) | Entropy (J/(K mol of atoms)) |
| --- | --- | --- | --- | --- | --- | --- | --- | --- |
| Main | 22.67 | 17.61 | −5.17 | 49.73 | 0.67 | 21.49 | 20.56 | 36.01 |
| Repeated | 20.07 | 19.53 | 12.06 | 48.28 | 0.65 | 21.51 | 20.48 | 35.82 |

The route over volume ends at 200 K, so the two theories' difference there is carried to 300 K in proportion to the temperature.

| Value | Source | Arithmetic | Change |
| --- | --- | --- | --- |
| Volume expansion, first order (10⁻⁶/K) | supercell, mesh and strain | 48.28 − 49.73 | −1.45 |
| Volume expansion, first order (10⁻⁶/K) | the two theories | (37.53 − 48.74) × 300/200 | −16.82 |
| Grüneisen parameter, αBV/Cv | supercell, mesh and strain | 0.65 − 0.67 | −0.02 |
| Grüneisen parameter, αBV/Cv | the two theories | −16.82 × 0.0134, which is BV/Cv in 10⁶ K | −0.23 |
| Cp (J/(K mol of atoms)) | supercell, mesh and strain | 20.48 − 20.56 | −0.08 |
| Cp (J/(K mol of atoms)) | the expansion's bar | 2 × 16.88/75.00 × 0.33, which is Cp − Cv; 75.00 is the sum of the principal expansions without their signs | 0.15 |
| Vibrational entropy (J/(K mol of atoms)) | supercell, mesh and strain | 35.82 − 36.01 | −0.19 |
| Static bulk modulus (GPa) | supercell, mesh and strain | 21.51 − 21.49 | 0.02 |

A value's bar is the root of the sum of the squares of its changes, and at least one in the last place that is printed.

### The polymorph's values

| At 300 K | Value | Error bar | The bar covers | Spread among orderings |
| --- | --- | --- | --- | --- |
| Volume expansion, first order (10⁻⁶/K) | 51.6 | ±10.9 | supercell, mesh and strain; the two theories | 1.7 |
| Grüneisen parameter, αBV/Cv | 0.68 | ±0.15 | supercell, mesh and strain; the two theories | 0.01 |
| Cp (J/(K mol of atoms)) | 20.58 | ±0.11 | supercell, mesh and strain; the expansion's bar | 0.01 |
| Vibrational entropy (J/(K mol of atoms)) | 36.02 | ±0.18 | supercell, mesh and strain | 0.01 |
| Static bulk modulus (GPa) | 21.1 | ±0.1 | supercell, mesh and strain | 0.4 |
| Cp (J/(g K)) | 0.258 | ±0.001 | supercell, mesh and strain; the expansion's bar | 0.000 |
| Debye temperature of the hot limit, from the mean square frequency (K) | 916 | not calculated | nothing | 0 |

The linear expansion of ordering F1-17 at 300 K, to first order and in 10⁻⁶/K, is:

| Run | Along a | Along b | Along c | Least principal value | Middle | Greatest |
| --- | --- | --- | --- | --- | --- | --- |
| Main | 11.5 | 23.1 | 35.7 | −13.2 | 14.5 | 52.0 |
| Repeated with other settings | 11.8 | 21.5 | 37.3 | −7.2 | 9.5 | 52.2 |

As a test, six supercells were drawn from the harmonic phonons' own distribution of displacements, with zero-point motion. This is the rms force that the harmonic constants miss in them, as a share of the whole, at the first of 100, 300 and 600 K where it passes 40%. The test's supercell is smaller than the phonons', and has harmonic constants of its own. A large share need not shift an element's mean frequency much.

| T (K) | All atoms of ordering F1-17 | C | O | Sn | Pb |
| --- | --- | --- | --- | --- | --- |
| 300 | 42% | 34% | 48% | 39% | 46% |

| T (K) | All atoms of ordering F1-1 | C | O | Sn | Pb |
| --- | --- | --- | --- | --- | --- |
| 300 | 34% | 26% | 38% | 35% | 46% |
| 600 | 49% | 37% | 55% | 51% | 60% |

Each error bar is the weighted mean of the orderings' own. No bar covers anharmonicity beyond the quasi-harmonic level or the functional's error. For these phonons DFT's structure of ordering F1-17 was relaxed afresh in the learned potential, which changed it by −1.3% in volume and up to 0.37 Å in an atom's place. The phonons are those of the result, which can differ from the search's structure too. For these phonons DFT's structure of ordering F1-1 was relaxed afresh in the learned potential, which changed it by −0.7% in volume and up to 0.30 Å in an atom's place. The phonons are those of the result, which can differ from the search's structure too. In ordering F1-17 42% of the rms force at 300 K isn't harmonic, so its values at that temperature and above are rough. In ordering F1-1 49% of the rms force at 600 K isn't harmonic, so its values at that temperature and above are rough. For Pb in ordering F1-1 46% of the rms force isn't harmonic at 300 K, so that element's motion is rough from there. No separate long-range electric term is added to the phonons, so the splitting of longitudinal from transverse optical modes is missing at Γ and rough near it. Values above room temperature assume that the phase survives. The electrons' heat capacity is left out.

## Thermal conductivity of the lattice of polymorph F1

The phonons here are calculated in the learned interatomic potential that was used for the structure search.

Phonons carry heat in two ways. Each mode travels as a particle until it is scattered, which gives κ = Σ c·v·v·τ/V from its heat capacity c, group velocity v and lifetime τ. Where branches lie closer together than their widths, heat also passes between them like a wave. That second part, the coherence, comes from the terms of the Green–Kubo formula that join two different branches at one wave vector, each weighted by a Lorentzian of their difference in frequency with the sum of their widths. It is negligible in simple crystals, but its share grows with temperature, and it can dominate in large or soft cells. Both need the modes' widths, and so the cubic part of the energy.

Polymorph F1 is an ensemble of orderings. The values are for ordering F1-17 (P1, 44 atoms) and ordering F1-1 (P1, 44 atoms), which stand for 51% and 46% of its weight at 300 K, each for itself and for any uncalculated orderings that are assigned to it. Its values are their averages with those weights, scaled to add up to one, at every temperature, and a spread is their weighted standard deviation. Each is a periodic ordering, so disorder within a crystal isn't included.

### Ordering F1-17

The structure (44 atoms in the primitive cell) is at rest in the potential, and its harmonic constants come from a supercell of 2024 atoms.

#### How anharmonic it is

Six supercells were drawn at each temperature from the harmonic phonons' own distribution of displacements, with zero-point motion and without modes under 0.3 THz. The measure is the rms of the force that the harmonic constants miss, over the rms of the whole force. The test's supercell is smaller than the phonons', and has harmonic constants of its own. Perturbation theory is taken here to be rough where that passes 0.4.

| T (K) | All atoms | C | O | Sn | Pb |
| --- | --- | --- | --- | --- | --- |
| 100 | 0.260 | 0.242 | 0.276 | 0.242 | 0.281 |
| 300 | 0.423 | 0.339 | 0.479 | 0.389 | 0.464 |
| 600 | 0.569 | 0.391 | 0.658 | 0.512 | 0.648 |

#### Third-order force constants

Each atom of the primitive cell was moved by ±0.03 Å along each axis, together with each atom within 6.14 Å of it, in a supercell of 176 atoms. That took 73,296 supercells. From the force F on a third atom, Φ = −[F(+,+) − F(+,−) − F(−,+) + F(−,−)]/(4h²), where h is the step. The constants were kept for the 48,302 ordered sets of three atoms, the first in the primitive cell, that all lie within that range of one another. They should not depend on the order of the three, and averaging over the orders changed them by 0.50%. They should also sum to zero over any one atom, since moving the whole crystal costs nothing. The cut-off breaks that rule slightly, and restoring it changed them by 0.31%.

#### Widths

A mode decays into two others, or merges with one, at a rate given by the golden rule, and its width is that rate over 2π. The sum runs over a mesh of 108 wave vectors, of which 56 are distinct, with tetrahedra for the conservation of energy. Natural isotopes add a width that doesn't depend on temperature. Widths here are full widths in THz, and a lifetime is τ = 1/(2π × width). These are the optical modes at Γ. The rule fails for a mode that is wider than its frequency, and overstates the isotopes' width in a flat branch. No separate long-range electric term is added to the phonons, so the splitting of longitudinal from transverse optical modes is missing at Γ and rough near it.

| Mode | THz | Width at 100 K | 300 K | 600 K | From isotopes | Lifetime at 300 K (ps) |
| --- | --- | --- | --- | --- | --- | --- |
| 4 | 0.28 | 0.0068 | 0.0212 | 0.0426 | 0.0000 | 7.50 |
| 5 | 0.55 | 0.0420 | 0.1316 | 0.2643 | 0.0000 | 1.21 |
| 6 | 0.59 | 0.0442 | 0.1376 | 0.2762 | 0.0000 | 1.16 |
| 7 | 0.63 | 0.0881 | 0.2731 | 0.5479 | 0.0000 | 0.583 |
| 8 | 0.80 | 0.0535 | 0.1681 | 0.3378 | 0.0001 | 0.947 |
| 9 | 0.82 | 0.0529 | 0.1669 | 0.3355 | 0.0001 | 0.953 |
| 10 | 0.87 | 0.0462 | 0.1433 | 0.2876 | 0.0001 | 1.11 |
| 11 | 0.89 | 0.0478 | 0.1497 | 0.3006 | 0.0001 | 1.06 |
| 12 | 0.94 | 0.0348 | 0.1082 | 0.2171 | 0.0001 | 1.47 |
| 13 | 1.00 | 0.0325 | 0.1031 | 0.2075 | 0.0001 | 1.54 |
| 14 | 1.08 | 0.0704 | 0.2237 | 0.4504 | 0.0001 | 0.711 |
| 15 | 1.11 | 0.0527 | 0.1637 | 0.3285 | 0.0001 | 0.971 |
| 16 | 1.18 | 0.0378 | 0.1176 | 0.2360 | 0.0002 | 1.35 |
| 17 | 1.22 | 0.0371 | 0.1159 | 0.2329 | 0.0002 | 1.37 |
| 18 | 1.30 | 0.0520 | 0.1633 | 0.3280 | 0.0003 | 0.973 |
| 19 | 1.34 | 0.0509 | 0.1582 | 0.3176 | 0.0003 | 1.00 |
| 20 | 1.38 | 0.0573 | 0.1782 | 0.3577 | 0.0003 | 0.892 |
| 21 | 1.41 | 0.0512 | 0.1607 | 0.3229 | 0.0002 | 0.989 |
| 22 | 1.44 | 0.0481 | 0.1507 | 0.3028 | 0.0005 | 1.05 |
| 23 | 1.47 | 0.0682 | 0.2162 | 0.4352 | 0.0003 | 0.735 |
| 24 | 1.56 | 0.0774 | 0.2380 | 0.4771 | 0.0004 | 0.668 |
| 25 | 1.59 | 0.0688 | 0.2145 | 0.4310 | 0.0003 | 0.741 |
| 26 | 1.63 | 0.0691 | 0.2154 | 0.4325 | 0.0005 | 0.737 |
| 27 | 1.68 | 0.0672 | 0.2087 | 0.4189 | 0.0004 | 0.761 |
| 28 | 1.74 | 0.0625 | 0.1954 | 0.3928 | 0.0011 | 0.810 |
| 29 | 1.79 | 0.0794 | 0.2451 | 0.4917 | 0.0005 | 0.648 |
| 30 | 1.87 | 0.0605 | 0.1876 | 0.3766 | 0.0005 | 0.846 |
| 31 | 1.88 | 0.0694 | 0.2172 | 0.4366 | 0.0013 | 0.729 |
| 32 | 1.90 | 0.0788 | 0.2429 | 0.4874 | 0.0004 | 0.654 |
| 33 | 1.94 | 0.0735 | 0.2295 | 0.4612 | 0.0005 | 0.692 |
| 34 | 1.99 | 0.1213 | 0.3729 | 0.7476 | 0.0004 | 0.426 |
| 35 | 2.05 | 0.1319 | 0.4060 | 0.8142 | 0.0015 | 0.391 |
| 36 | 2.10 | 0.0749 | 0.2364 | 0.4759 | 0.0006 | 0.672 |
| 37 | 2.14 | 0.1313 | 0.4006 | 0.8027 | 0.0012 | 0.396 |
| 38 | 2.17 | 0.0679 | 0.2155 | 0.4339 | 0.0005 | 0.737 |
| 39 | 2.25 | 0.1023 | 0.3119 | 0.6248 | 0.0009 | 0.509 |
| 40 | 2.37 | 0.0655 | 0.2047 | 0.4116 | 0.0013 | 0.773 |
| 41 | 2.42 | 0.1129 | 0.3429 | 0.6868 | 0.0024 | 0.461 |
| 42 | 2.46 | 0.0825 | 0.2477 | 0.4957 | 0.0003 | 0.642 |
| 43 | 2.51 | 0.1361 | 0.4089 | 0.8181 | 0.0053 | 0.384 |
| 44 | 2.56 | 0.0801 | 0.2643 | 0.5350 | 0.0010 | 0.600 |
| 45 | 2.62 | 0.1438 | 0.4328 | 0.8660 | 0.0041 | 0.364 |
| 46 | 2.70 | 0.1034 | 0.3099 | 0.6198 | 0.0006 | 0.513 |
| 47 | 2.72 | 0.1039 | 0.3126 | 0.6255 | 0.0027 | 0.505 |
| 48 | 2.75 | 0.0800 | 0.2477 | 0.4975 | 0.0032 | 0.634 |
| 49 | 2.83 | 0.1128 | 0.3389 | 0.6783 | 0.0024 | 0.466 |
| 50 | 2.87 | 0.1145 | 0.3640 | 0.7333 | 0.0005 | 0.437 |
| 51 | 2.97 | 0.1176 | 0.3461 | 0.6910 | 0.0032 | 0.456 |
| 52 | 3.00 | 0.1355 | 0.4400 | 0.8891 | 0.0006 | 0.361 |
| 53 | 3.04 | 0.1255 | 0.3698 | 0.7383 | 0.0015 | 0.429 |
| 54 | 3.10 | 0.1315 | 0.3885 | 0.7761 | 0.0018 | 0.408 |
| 55 | 3.11 | 0.1132 | 0.3324 | 0.6635 | 0.0012 | 0.477 |
| 56 | 3.16 | 0.1280 | 0.4151 | 0.8385 | 0.0020 | 0.382 |
| 57 | 3.22 | 0.1057 | 0.3116 | 0.6223 | 0.0022 | 0.507 |
| 58 | 3.26 | 0.1311 | 0.3832 | 0.7644 | 0.0036 | 0.412 |
| 59 | 3.36 | 0.1117 | 0.3269 | 0.6524 | 0.0051 | 0.479 |
| 60 | 3.38 | 0.1143 | 0.3465 | 0.6948 | 0.0023 | 0.456 |
| 61 | 3.39 | 0.0925 | 0.2937 | 0.5920 | 0.0028 | 0.537 |
| 62 | 3.41 | 0.1191 | 0.3546 | 0.7093 | 0.0015 | 0.447 |
| 63 | 3.43 | 0.1078 | 0.3218 | 0.6440 | 0.0040 | 0.488 |
| 64 | 3.60 | 0.1065 | 0.3162 | 0.6324 | 0.0063 | 0.494 |
| 65 | 3.61 | 0.1037 | 0.3154 | 0.6328 | 0.0047 | 0.497 |
| 66 | 3.70 | 0.0885 | 0.2808 | 0.5665 | 0.0001 | 0.567 |
| 67 | 3.82 | 0.0683 | 0.1976 | 0.3939 | 0.0005 | 0.803 |
| 68 | 3.88 | 0.0658 | 0.2033 | 0.4093 | 0.0031 | 0.771 |
| 69 | 3.99 | 0.1254 | 0.3951 | 0.7968 | 0.0008 | 0.402 |
| 70 | 4.03 | 0.0910 | 0.2612 | 0.5204 | 0.0013 | 0.606 |
| 71 | 4.13 | 0.0777 | 0.2224 | 0.4427 | 0.0671 | 0.550 |
| 72 | 4.15 | 0.0728 | 0.2095 | 0.4176 | 0.0852 | 0.540 |
| 73 | 4.30 | 0.0855 | 0.2813 | 0.5700 | 0.0026 | 0.561 |
| 74 | 4.48 | 0.0999 | 0.3474 | 0.7105 | 0.0001 | 0.458 |
| 75 | 4.52 | 0.1257 | 0.4127 | 0.8359 | 0.0013 | 0.384 |
| 76 | 4.62 | 0.0709 | 0.2422 | 0.4958 | 0.0104 | 0.630 |
| 77 | 4.65 | 0.0895 | 0.2929 | 0.5939 | 0.0028 | 0.538 |
| 78 | 4.79 | 0.0840 | 0.2651 | 0.5351 | 0.0009 | 0.598 |
| 79 | 5.05 | 0.0804 | 0.2716 | 0.5515 | 0.0130 | 0.559 |
| 80 | 5.13 | 0.1082 | 0.3290 | 0.6604 | 0.0018 | 0.481 |
| 81 | 5.18 | 0.0978 | 0.3061 | 0.6180 | 0.0011 | 0.518 |
| 82 | 5.37 | 0.0883 | 0.2684 | 0.5394 | 0.0022 | 0.588 |
| 83 | 5.42 | 0.0865 | 0.2613 | 0.5255 | 0.0014 | 0.606 |
| 84 | 5.55 | 0.1409 | 0.4275 | 0.8609 | 0.0005 | 0.372 |
| 85 | 5.95 | 0.0518 | 0.1598 | 0.3225 | 0.0048 | 0.967 |
| 86 | 6.02 | 0.1851 | 0.5407 | 1.0815 | 0.0004 | 0.294 |
| 87 | 6.10 | 0.1081 | 0.3235 | 0.6487 | 0.0033 | 0.487 |
| 88 | 6.20 | 0.0866 | 0.2641 | 0.5330 | 0.0000 | 0.603 |
| 89 | 6.84 | 0.2570 | 0.7255 | 1.4459 | 0.0042 | 0.218 |
| 90 | 6.86 | 0.1329 | 0.3778 | 0.7541 | 0.0029 | 0.418 |
| 91 | 7.41 | 0.1941 | 0.5658 | 1.1415 | 0.0023 | 0.280 |
| 92 | 7.66 | 0.1366 | 0.3742 | 0.7422 | 0.0044 | 0.420 |
| 93 | 7.84 | 0.1180 | 0.3150 | 0.6242 | 0.0035 | 0.500 |
| 94 | 8.14 | 0.0877 | 0.2352 | 0.4672 | 0.0024 | 0.670 |
| 95 | 8.38 | 0.1536 | 0.3965 | 0.7830 | 0.0139 | 0.388 |
| 96 | 8.49 | 0.1108 | 0.3013 | 0.6006 | 0.0081 | 0.514 |
| 97 | 8.88 | 0.2544 | 0.6169 | 1.2066 | 0.0060 | 0.255 |
| 98 | 9.25 | 0.2104 | 0.5061 | 0.9887 | 0.0105 | 0.308 |
| 99 | 9.60 | 0.1504 | 0.3946 | 0.7918 | 0.0240 | 0.380 |
| 100 | 9.76 | 0.1294 | 0.3223 | 0.6358 | 0.0015 | 0.492 |
| 101 | 11.48 | 0.1711 | 0.4229 | 0.8402 | 0.0142 | 0.364 |
| 102 | 11.83 | 0.1264 | 0.3449 | 0.7101 | 0.0209 | 0.435 |
| 103 | 14.95 | 0.0822 | 0.2020 | 0.3981 | 0.0263 | 0.697 |
| 104 | 15.14 | 0.0753 | 0.2145 | 0.4359 | 0.0296 | 0.652 |
| 105 | 16.18 | 0.1166 | 0.2757 | 0.5369 | 0.0000 | 0.577 |
| 106 | 16.37 | 0.1090 | 0.2398 | 0.4603 | 0.0036 | 0.654 |
| 107 | 18.49 | 0.0975 | 0.2105 | 0.4012 | 0.0000 | 0.756 |
| 108 | 18.72 | 0.1024 | 0.1982 | 0.3702 | 0.0285 | 0.702 |
| 109 | 20.22 | 0.0124 | 0.0376 | 0.0773 | 0.0233 | 2.61 |
| 110 | 20.53 | 0.0090 | 0.0266 | 0.0546 | 0.0485 | 2.12 |
| 111 | 20.80 | 0.0183 | 0.0416 | 0.0800 | 0.3072 | 0.456 |
| 112 | 20.87 | 0.0305 | 0.0677 | 0.1310 | 0.2087 | 0.576 |
| 113 | 21.27 | 0.0970 | 0.1483 | 0.2613 | 0.2040 | 0.452 |
| 114 | 21.37 | 0.1749 | 0.2733 | 0.4963 | the rule fails | none |
| 115 | 22.05 | 0.0199 | 0.0574 | 0.1158 | 0.0000 | 2.77 |
| 116 | 22.20 | 0.0275 | 0.0904 | 0.1866 | 0.1810 | 0.586 |
| 117 | 24.38 | 0.0360 | 0.0768 | 0.1434 | the rule fails | none |
| 118 | 24.46 | 0.0424 | 0.1711 | 0.7671 | the rule fails | none |
| 119 | 25.51 | 0.0187 | 0.0338 | 0.0613 | the rule fails | none |
| 120 | 25.55 | 0.0124 | 0.0230 | 0.0422 | the rule fails | none |
| 121 | 30.81 | 0.0061 | 0.0282 | 0.0656 | 0.1554 | 0.867 |
| 122 | 31.18 | 0.0067 | 0.0289 | 0.0650 | 0.1592 | 0.846 |
| 123 | 32.99 | 0.0074 | 0.0231 | 0.0554 | 0.0000 | 6.88 |
| 124 | 33.15 | 0.0188 | 0.0438 | 0.0966 | 0.1202 | 0.971 |
| 125 | 37.10 | 0.0891 | 0.2226 | 0.4322 | 0.1457 | 0.432 |
| 126 | 38.27 | 0.0862 | 0.1934 | 0.3640 | 0.0782 | 0.586 |
| 127 | 41.44 | 0.1335 | 0.5676 | 1.2327 | 0.0000 | 0.280 |
| 128 | 41.84 | 0.0550 | 0.1965 | 0.4136 | 0.2318 | 0.372 |
| 129 | 43.21 | 0.1442 | 0.3650 | 0.7025 | 0.0000 | 0.436 |
| 130 | 43.95 | 0.3652 | 0.7942 | 1.4650 | 0.6856 | 0.108 |
| 131 | 48.94 | 4.6022 | 4.8134 | 6.1735 | 0.5187 | 0.0298 |
| 132 | 49.59 | 0.0506 | 0.0900 | 0.1564 | 0.2075 | 0.535 |

Over the whole mesh at 300 K, with the branches numbered by frequency and the means weighted by heat capacity:

| Branch | Mean THz | Heat capacity (kJ/(m³ K)) | Mean speed (km/s) | Mean width (THz) | Particle conductivity (mW/(m K)) |
| --- | --- | --- | --- | --- | --- |
| 1 | 0.32 | 14.8 | 1.188 | 0.0602 | 40.3 |
| 2 | 0.46 | 14.8 | 0.888 | 0.0674 | 17.7 |
| 3 | 0.60 | 14.8 | 0.713 | 0.0913 | 9.1 |
| 4 | 0.66 | 14.9 | 0.674 | 0.0888 | 12.0 |
| 5 | 0.73 | 14.9 | 0.550 | 0.1078 | 4.3 |
| 6 | 0.78 | 14.9 | 0.453 | 0.1055 | 2.5 |
| 7 | 0.83 | 14.9 | 0.358 | 0.1241 | 1.1 |
| 8 | 0.87 | 14.9 | 0.305 | 0.1173 | 0.9 |
| 9 | 0.92 | 14.9 | 0.300 | 0.1260 | 0.9 |
| 10 | 0.96 | 14.9 | 0.301 | 0.1287 | 0.8 |
| 11 | 1.01 | 14.9 | 0.299 | 0.1458 | 0.7 |
| 12 | 1.05 | 14.9 | 0.328 | 0.1379 | 0.8 |
| 13 | 1.10 | 14.9 | 0.314 | 0.1445 | 0.8 |
| 14 | 1.14 | 14.9 | 0.260 | 0.1497 | 0.5 |
| 15 | 1.18 | 14.9 | 0.235 | 0.1453 | 0.4 |
| 16 | 1.22 | 14.9 | 0.243 | 0.1521 | 0.4 |
| 17 | 1.26 | 14.9 | 0.235 | 0.1575 | 0.4 |
| 18 | 1.30 | 14.9 | 0.268 | 0.1787 | 0.4 |
| 19 | 1.35 | 14.9 | 0.247 | 0.1798 | 0.3 |
| 20 | 1.40 | 14.9 | 0.215 | 0.1871 | 0.3 |
| 21 | 1.44 | 14.9 | 0.186 | 0.1942 | 0.2 |
| 22 | 1.48 | 14.9 | 0.165 | 0.1895 | 0.1 |
| 23 | 1.52 | 14.9 | 0.211 | 0.1901 | 0.2 |
| 24 | 1.56 | 14.9 | 0.190 | 0.1977 | 0.2 |
| 25 | 1.61 | 14.8 | 0.195 | 0.2026 | 0.2 |
| 26 | 1.65 | 14.8 | 0.199 | 0.2102 | 0.2 |
| 27 | 1.70 | 14.8 | 0.174 | 0.2137 | 0.1 |
| 28 | 1.73 | 14.8 | 0.154 | 0.2102 | 0.1 |
| 29 | 1.78 | 14.8 | 0.184 | 0.2120 | 0.2 |
| 30 | 1.83 | 14.8 | 0.171 | 0.2344 | 0.1 |
| 31 | 1.87 | 14.8 | 0.191 | 0.2318 | 0.2 |
| 32 | 1.92 | 14.8 | 0.249 | 0.2253 | 0.3 |
| 33 | 1.98 | 14.8 | 0.270 | 0.2306 | 0.3 |
| 34 | 2.03 | 14.8 | 0.244 | 0.2904 | 0.2 |
| 35 | 2.10 | 14.8 | 0.360 | 0.2969 | 0.4 |
| 36 | 2.17 | 14.8 | 0.300 | 0.2694 | 0.4 |
| 37 | 2.22 | 14.8 | 0.332 | 0.3165 | 0.4 |
| 38 | 2.26 | 14.8 | 0.297 | 0.2799 | 0.3 |
| 39 | 2.32 | 14.8 | 0.266 | 0.3258 | 0.2 |
| 40 | 2.36 | 14.8 | 0.225 | 0.3030 | 0.2 |
| 41 | 2.40 | 14.7 | 0.219 | 0.2879 | 0.2 |
| 42 | 2.44 | 14.7 | 0.172 | 0.3271 | 0.1 |
| 43 | 2.49 | 14.7 | 0.205 | 0.3152 | 0.2 |
| 44 | 2.54 | 14.7 | 0.247 | 0.3164 | 0.2 |
| 45 | 2.61 | 14.7 | 0.208 | 0.3359 | 0.1 |
| 46 | 2.67 | 14.7 | 0.173 | 0.3457 | 0.1 |
| 47 | 2.73 | 14.7 | 0.183 | 0.3232 | 0.1 |
| 48 | 2.76 | 14.7 | 0.170 | 0.3044 | 0.1 |
| 49 | 2.81 | 14.7 | 0.246 | 0.3221 | 0.2 |
| 50 | 2.85 | 14.7 | 0.211 | 0.3198 | 0.1 |
| 51 | 2.90 | 14.7 | 0.212 | 0.3483 | 0.1 |
| 52 | 2.95 | 14.7 | 0.266 | 0.3615 | 0.3 |
| 53 | 3.00 | 14.6 | 0.185 | 0.3913 | 0.1 |
| 54 | 3.04 | 14.6 | 0.243 | 0.3762 | 0.2 |
| 55 | 3.11 | 14.6 | 0.255 | 0.3599 | 0.2 |
| 56 | 3.14 | 14.6 | 0.185 | 0.3527 | 0.1 |
| 57 | 3.18 | 14.6 | 0.145 | 0.3512 | 0.1 |
| 58 | 3.23 | 14.6 | 0.170 | 0.3452 | 0.1 |
| 59 | 3.28 | 14.6 | 0.234 | 0.3172 | 0.2 |
| 60 | 3.33 | 14.6 | 0.175 | 0.3175 | 0.1 |
| 61 | 3.38 | 14.6 | 0.153 | 0.3451 | 0.1 |
| 62 | 3.42 | 14.6 | 0.178 | 0.2989 | 0.1 |
| 63 | 3.46 | 14.6 | 0.164 | 0.3218 | 0.1 |
| 64 | 3.54 | 14.5 | 0.231 | 0.3023 | 0.2 |
| 65 | 3.62 | 14.5 | 0.165 | 0.2864 | 0.1 |
| 66 | 3.77 | 14.5 | 0.182 | 0.2789 | 0.1 |
| 67 | 3.87 | 14.5 | 0.154 | 0.2495 | 0.1 |
| 68 | 3.92 | 14.4 | 0.212 | 0.2726 | 0.2 |
| 69 | 4.00 | 14.4 | 0.146 | 0.2863 | 0.1 |
| 70 | 4.07 | 14.4 | 0.133 | 0.3106 | 0.1 |
| 71 | 4.12 | 14.4 | 0.072 | 0.2704 | 0.0 |
| 72 | 4.15 | 14.4 | 0.061 | 0.2885 | 0.0 |
| 73 | 4.25 | 14.4 | 0.247 | 0.3086 | 0.2 |
| 74 | 4.33 | 14.3 | 0.280 | 0.3404 | 0.2 |
| 75 | 4.55 | 14.3 | 0.175 | 0.3076 | 0.1 |
| 76 | 4.65 | 14.3 | 0.156 | 0.3014 | 0.1 |
| 77 | 4.74 | 14.2 | 0.306 | 0.2871 | 0.3 |
| 78 | 4.89 | 14.2 | 0.308 | 0.2793 | 0.3 |
| 79 | 5.03 | 14.1 | 0.257 | 0.3212 | 0.2 |
| 80 | 5.16 | 14.1 | 0.247 | 0.2876 | 0.2 |
| 81 | 5.27 | 14.1 | 0.329 | 0.2769 | 0.4 |
| 82 | 5.38 | 14.0 | 0.220 | 0.2564 | 0.2 |
| 83 | 5.50 | 14.0 | 0.336 | 0.3145 | 0.3 |
| 84 | 5.65 | 14.0 | 0.227 | 0.4163 | 0.1 |
| 85 | 5.88 | 13.9 | 0.282 | 0.3002 | 0.2 |
| 86 | 6.04 | 13.8 | 0.200 | 0.3658 | 0.1 |
| 87 | 6.14 | 13.8 | 0.158 | 0.3894 | 0.1 |
| 88 | 6.25 | 13.7 | 0.209 | 0.3219 | 0.1 |
| 89 | 6.90 | 13.5 | 0.225 | 0.5320 | 0.1 |
| 90 | 6.93 | 13.5 | 0.199 | 0.4094 | 0.1 |
| 91 | 7.35 | 13.3 | 0.299 | 0.4747 | 0.2 |
| 92 | 7.57 | 13.2 | 0.433 | 0.3889 | 0.5 |
| 93 | 7.83 | 13.1 | 0.475 | 0.3302 | 0.6 |
| 94 | 8.11 | 13.0 | 0.305 | 0.2443 | 0.3 |
| 95 | 8.36 | 12.9 | 0.082 | 0.3997 | 0.0 |
| 96 | 8.49 | 12.8 | 0.139 | 0.3765 | 0.0 |
| 97 | 8.91 | 12.6 | 0.238 | 0.5682 | 0.1 |
| 98 | 9.23 | 12.5 | 0.250 | 0.4975 | 0.1 |
| 99 | 9.58 | 12.3 | 0.091 | 0.3534 | 0.0 |
| 100 | 9.67 | 12.3 | 0.341 | 0.3399 | 0.4 |
| 101 | 11.42 | 11.4 | 0.393 | 0.3512 | 0.3 |
| 102 | 11.74 | 11.2 | 0.280 | 0.3857 | 0.2 |
| 103 | 14.99 | 9.4 | 0.570 | 0.2279 | 0.8 |
| 104 | 15.12 | 9.4 | 0.445 | 0.2279 | 0.5 |
| 105 | 16.42 | 8.7 | 0.565 | 0.3622 | 0.5 |
| 106 | 16.70 | 8.5 | 0.929 | 0.3356 | 1.7 |
| 107 | 18.69 | 7.4 | 0.550 | 0.2742 | 0.5 |
| 108 | 18.88 | 7.3 | 0.527 | 0.2291 | 0.8 |
| 109 | 20.27 | 6.6 | 0.189 | 0.0650 | 0.3 |
| 110 | 20.48 | 6.5 | 0.191 | 0.0528 | 0.4 |
| 111 | 20.80 | 6.4 | 0.042 | 0.2440 | 0.0 |
| 112 | 20.87 | 6.3 | 0.062 | 0.2324 | 0.0 |
| 113 | 21.28 | 6.2 | 0.034 | 0.4326 | 0.0 |
| 114 | 21.37 | 6.1 | 0.013 | the rule fails | 0.0 |
| 115 | 22.08 | 5.8 | 0.084 | 0.1571 | 0.0 |
| 116 | 22.19 | 5.7 | 0.083 | 0.2063 | 0.0 |
| 117 | 24.40 | 4.8 | 0.050 | the rule fails | 0.0 |
| 118 | 24.48 | 4.7 | 0.069 | the rule fails | 0.0 |
| 119 | 25.51 | 4.3 | 0.029 | the rule fails | 0.0 |
| 120 | 25.56 | 4.3 | 0.036 | the rule fails | 0.0 |
| 121 | 30.85 | 2.7 | 0.147 | 0.1532 | 0.0 |
| 122 | 31.15 | 2.6 | 0.093 | 0.2415 | 0.0 |
| 123 | 33.01 | 2.1 | 0.064 | 0.4090 | 0.0 |
| 124 | 33.13 | 2.1 | 0.068 | 0.3412 | 0.0 |
| 125 | 37.32 | 1.4 | 0.818 | 0.2641 | 0.3 |
| 126 | 38.09 | 1.3 | 0.592 | 0.3281 | 0.1 |
| 127 | 41.50 | 0.9 | 0.158 | 1.1666 | 0.0 |
| 128 | 41.89 | 0.8 | 0.330 | 0.5237 | 0.0 |
| 129 | 43.42 | 0.7 | 0.631 | 0.5197 | 0.0 |
| 130 | 43.92 | 0.7 | 0.164 | 1.3578 | 0.0 |
| 131 | 49.03 | 0.4 | 0.337 | 3.0899 | 0.0 |
| 132 | 49.49 | 0.3 | 0.439 | 0.3727 | 0.0 |

The heat capacity comes to 1.60 MJ/(m³ K), and the last column to 0.115 W/(m K). The mean mode moves at 0.26 km/s and has a width of 0.29 THz, against a mean spacing between branches of 49.72/132 = 0.38 THz. Weighted by the particle conductivity, the median speed is 1.21 km/s, the median lifetime 3.2 ps and the median mean free path 4.2 nm.

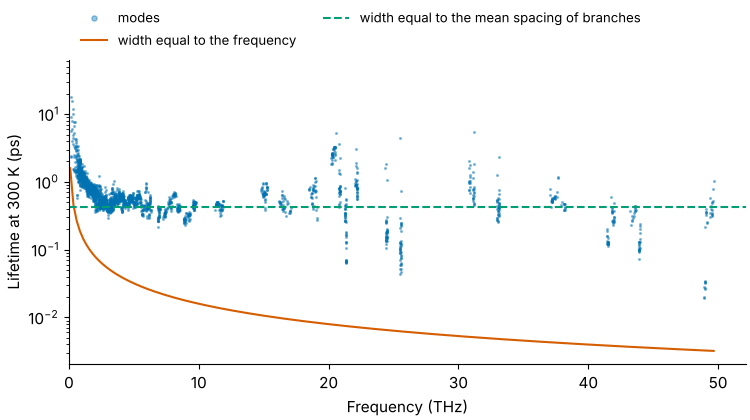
The lifetimes at 300 K of 2,500 modes of ordering F1-17, picked at random from the mesh's distinct wave vectors. Modes below the dashed line overlap their neighbours, as do some above it where branches crowd. Below the solid line a mode would hardly oscillate, and none of those drawn lies there. The short lifetimes in flat branches from 21.4 THz up are probably artefacts of the rule for isotopes, which fails there.

#### The conductivity

Conductivities are in W/(m K). x, y and z are the Cartesian axes in which the conventional cell's unit vectors are a = (1.000, −0.007, −0.020), b = (−0.008, 1.000, 0.008), c = (−0.260, −0.150, 0.954).

| T (K) | xx | yy | zz | yz | xz | xy | Mean as particles | Mean between branches | Mean in total | Width ÷ frequency, capped at 100%, mean by heat capacity |
| --- | --- | --- | --- | --- | --- | --- | --- | --- | --- | --- |
| 50 | 0.993 | 1.091 | 0.230 | −0.019 | −0.015 | 0.180 | 0.674 | 0.098 | 0.771 | 1.9% |
| 100 | 0.622 | 0.687 | 0.157 | −0.010 | −0.006 | 0.083 | 0.326 | 0.162 | 0.488 | 3.6% |
| 150 | 0.517 | 0.572 | 0.146 | −0.007 | −0.003 | 0.055 | 0.220 | 0.192 | 0.412 | 5.1% |
| 200 | 0.467 | 0.518 | 0.148 | −0.006 | 0.000 | 0.041 | 0.168 | 0.210 | 0.378 | 6.6% |
| 300 | 0.417 | 0.466 | 0.162 | −0.005 | 0.003 | 0.026 | 0.115 | 0.233 | 0.348 | 9.4% |
| 400 | 0.392 | 0.443 | 0.178 | −0.005 | 0.006 | 0.019 | 0.089 | 0.249 | 0.338 | 12.0% |
| 500 | 0.377 | 0.432 | 0.195 | −0.004 | 0.008 | 0.015 | 0.073 | 0.262 | 0.335 | 14.5% |
| 600 | 0.368 | 0.426 | 0.212 | −0.004 | 0.009 | 0.012 | 0.061 | 0.274 | 0.335 | 17.1% |
| 750 | 0.360 | 0.422 | 0.235 | −0.004 | 0.012 | 0.010 | 0.050 | 0.289 | 0.339 | 20.9% |
| 900 | 0.356 | 0.422 | 0.257 | −0.005 | 0.014 | 0.008 | 0.042 | 0.303 | 0.345 | 24.7% |

At 300 K the principal values are 0.162, 0.406 and 0.478, and the terms between branches give 67% of the mean. From 300 to 600 K the mean goes as T to the power −0.05, where particles with a classical heat capacity would give −1. The value at 50 K hangs on few modes, and is the least sure.

With the heat capacity C, the mean conductivity gives the diffusivity κ/C, which sets how fast a change of temperature spreads, and the effusivity √(κC), which sets how much heat a surface takes up.

| T (K) | κ (W/(m K)) | C (MJ/(m³ K)) | Diffusivity (mm²/s) | Effusivity (W √s/(m² K)) |
| --- | --- | --- | --- | --- |
| 100 | 0.488 | 1.17 | 0.417 | 760 |
| 300 | 0.348 | 1.60 | 0.218 | 750 |
| 600 | 0.335 | 1.81 | 0.186 | 780 |

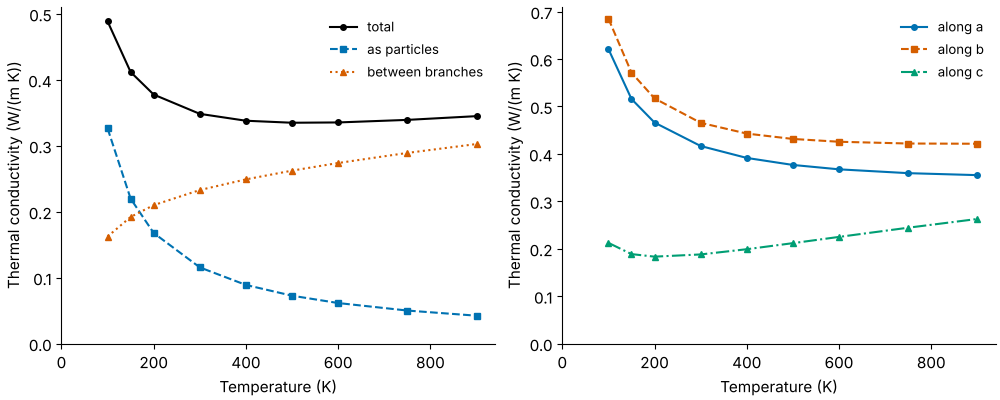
The lattice's thermal conductivity of ordering F1-17, from the first run (on a mesh, with Lorentzian lines), as the mean over directions with its two parts (left), and in total along the conventional cell's axes (right).

#### Which phonons carry it

| Frequency (THz) | Particle conductivity at 300 K (mW/(m K)) |
| --- | --- |
| 0.00 to 2.49 | 99.7 |
| 2.49 to 4.97 | 4.9 |
| 4.97 to 7.46 | 2.3 |
| 7.46 to 9.94 | 2.1 |
| 9.94 to 12.43 | 0.5 |
| 12.43 to 14.91 | 0.2 |
| 14.91 to 17.40 | 3.3 |
| 17.40 to 19.89 | 1.3 |
| 19.89 to 22.37 | 0.7 |
| 22.37 to 24.86 | 0.0 |
| 24.86 to 27.34 | 0.0 |
| 27.34 to 29.83 | 0.0 |
| 29.83 to 32.31 | 0.0 |
| 32.31 to 34.80 | 0.0 |
| 34.80 to 37.28 | 0.1 |
| 37.28 to 39.77 | 0.3 |
| 39.77 to 42.26 | 0.0 |
| 42.26 to 44.74 | 0.0 |
| 44.74 to 47.23 | 0.0 |
| 47.23 to 49.71 | 0.0 |

| Mean free path up to (nm) | Share of the particle conductivity |
| --- | --- |
| 0.060 | 0.3% |
| 0.12 | 2.0% |
| 0.24 | 8.9% |
| 0.48 | 18.1% |
| 0.96 | 25.8% |
| 1.9 | 34.9% |
| 3.9 | 47.6% |
| 7.7 | 60.5% |
| 15 | 88.8% |

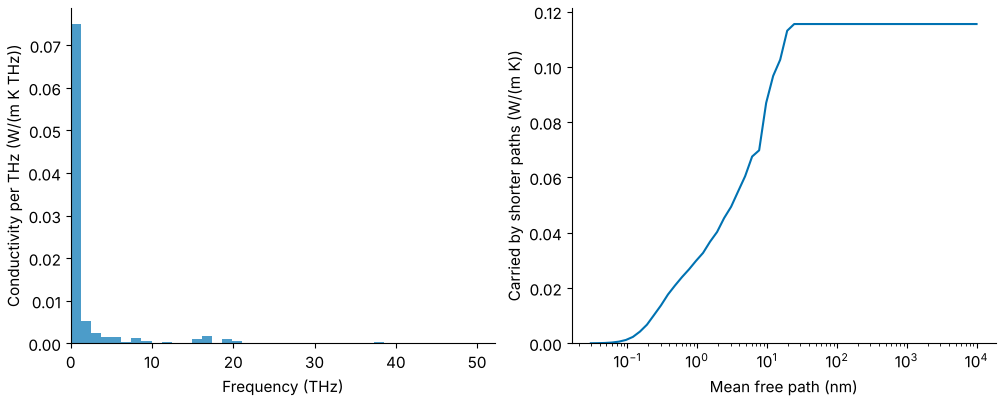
Which phonons of ordering F1-17 carry the particle part of the conductivity at 300 K, by frequency (left) and accumulated over mean free path (right). Half of it comes from under 0.5 THz, and half from paths shorter than 4.2 nm.

Walls a distance L apart add a rate of about v/L to each mode. This is the mean conductivity with them, taking the terms between branches as unchanged, beside that of an isotopically pure crystal.

| T (K) | Large crystal | L = 10 nm | L = 30 nm | L = 100 nm | L = 1,000 nm | No isotopes |
| --- | --- | --- | --- | --- | --- | --- |
| 100 | 0.488 | 0.312 | 0.378 | 0.437 | 0.482 | 0.490 |
| 300 | 0.348 | 0.313 | 0.331 | 0.342 | 0.348 | 0.350 |
| 600 | 0.335 | 0.324 | 0.330 | 0.334 | 0.335 | 0.337 |

#### Convergence

At 300 K, as means over directions in W/(m K):

| Run | Wave vectors | Range of the constants (Å) | As particles | Between branches | Total |
| --- | --- | --- | --- | --- | --- |
| Main | 108 | 6.14 | 0.115 | 0.233 | 0.348 |
| Coarser mesh | 40 | 6.14 | 0.082 | 0.231 | 0.314 |
| Coarser mesh and shorter range | 40 | 5.03 | 0.075 | 0.231 | 0.305 |

The runs' differences give an error bar on the mean at 300 K. Where the finer mesh gives more, what a mesh misses is taken to go as its spacing.

| Source | Arithmetic | Change (W/(m K)) |
| --- | --- | --- |
| Mesh, carried on to an endless one | (0.348 − 0.314)/(∛(108/40) − 1) | 0.087 |
| Range of the constants | 0.305 − 0.314 | −0.009 |

The root of the sum of their squares is 0.087 W/(m K).

A finite mesh misses the longest sound waves, and relaxation times treat collisions that keep the crystal momentum as if they resisted the flow. Both tend to make the value too low, and leaving out four-phonon scattering and defects makes it too high.

### Ordering F1-1

The structure (44 atoms in the primitive cell) is at rest in the potential, and its harmonic constants come from a supercell of 2024 atoms.

#### How anharmonic it is

Six supercells were drawn at each temperature from the harmonic phonons' own distribution of displacements, with zero-point motion and without modes under 0.3 THz. The measure is the rms of the force that the harmonic constants miss, over the rms of the whole force. The test's supercell is smaller than the phonons', and has harmonic constants of its own. Perturbation theory is taken here to be rough where that passes 0.4.

| T (K) | All atoms | C | O | Sn | Pb |
| --- | --- | --- | --- | --- | --- |
| 100 | 0.236 | 0.208 | 0.258 | 0.243 | 0.305 |
| 300 | 0.338 | 0.256 | 0.382 | 0.350 | 0.457 |
| 600 | 0.495 | 0.370 | 0.547 | 0.507 | 0.596 |

#### Third-order force constants

Each atom of the primitive cell was moved by ±0.03 Å along each axis, together with each atom within 5.91 Å of it, in a supercell of 176 atoms. That took 66,240 supercells. From the force F on a third atom, Φ = −[F(+,+) − F(+,−) − F(−,+) + F(−,−)]/(4h²), where h is the step. The constants were kept for the 39,608 ordered sets of three atoms, the first in the primitive cell, that all lie within that range of one another. They should not depend on the order of the three, and averaging over the orders changed them by 0.66%. They should also sum to zero over any one atom, since moving the whole crystal costs nothing. The cut-off breaks that rule slightly, and restoring it changed them by 0.39%.

#### Widths

A mode decays into two others, or merges with one, at a rate given by the golden rule, and its width is that rate over 2π. The sum runs over a mesh of 90 wave vectors, of which 46 are distinct, with tetrahedra for the conservation of energy. Natural isotopes add a width that doesn't depend on temperature. Widths here are full widths in THz, and a lifetime is τ = 1/(2π × width). These are the optical modes at Γ. The rule fails for a mode that is wider than its frequency, and overstates the isotopes' width in a flat branch. No separate long-range electric term is added to the phonons, so the splitting of longitudinal from transverse optical modes is missing at Γ and rough near it.

| Mode | THz | Width at 100 K | 300 K | 600 K | From isotopes | Lifetime at 300 K (ps) |
| --- | --- | --- | --- | --- | --- | --- |
| 4 | 0.30 | 0.0165 | 0.0504 | 0.1010 | 0.0000 | 3.16 |
| 5 | 0.56 | 0.0507 | 0.1577 | 0.3165 | 0.0000 | 1.01 |
| 6 | 0.60 | 0.0217 | 0.0677 | 0.1358 | 0.0000 | 2.35 |
| 7 | 0.70 | 0.0710 | 0.2228 | 0.4476 | 0.0000 | 0.714 |
| 8 | 0.77 | 0.0566 | 0.1781 | 0.3580 | 0.0000 | 0.893 |
| 9 | 0.84 | 0.0404 | 0.1262 | 0.2534 | 0.0001 | 1.26 |
| 10 | 0.85 | 0.0377 | 0.1180 | 0.2369 | 0.0000 | 1.35 |
| 11 | 0.87 | 0.0350 | 0.1102 | 0.2215 | 0.0001 | 1.44 |
| 12 | 0.98 | 0.0590 | 0.1823 | 0.3657 | 0.0001 | 0.873 |
| 13 | 1.00 | 0.0310 | 0.0982 | 0.1976 | 0.0001 | 1.62 |
| 14 | 1.09 | 0.0453 | 0.1451 | 0.2923 | 0.0001 | 1.10 |
| 15 | 1.11 | 0.0416 | 0.1302 | 0.2616 | 0.0001 | 1.22 |
| 16 | 1.20 | 0.0399 | 0.1249 | 0.2509 | 0.0001 | 1.27 |
| 17 | 1.27 | 0.0404 | 0.1258 | 0.2525 | 0.0002 | 1.26 |
| 18 | 1.30 | 0.0573 | 0.1790 | 0.3594 | 0.0004 | 0.887 |
| 19 | 1.34 | 0.0592 | 0.1853 | 0.3722 | 0.0003 | 0.858 |
| 20 | 1.36 | 0.0475 | 0.1472 | 0.2954 | 0.0002 | 1.08 |
| 21 | 1.40 | 0.0392 | 0.1231 | 0.2474 | 0.0003 | 1.29 |
| 22 | 1.45 | 0.0532 | 0.1678 | 0.3373 | 0.0002 | 0.948 |
| 23 | 1.50 | 0.0532 | 0.1666 | 0.3346 | 0.0003 | 0.954 |
| 24 | 1.50 | 0.0717 | 0.2276 | 0.4582 | 0.0003 | 0.698 |
| 25 | 1.61 | 0.0659 | 0.2032 | 0.4075 | 0.0007 | 0.781 |
| 26 | 1.67 | 0.0824 | 0.2563 | 0.5145 | 0.0004 | 0.620 |
| 27 | 1.69 | 0.0680 | 0.2105 | 0.4224 | 0.0009 | 0.753 |
| 28 | 1.74 | 0.0767 | 0.2370 | 0.4755 | 0.0007 | 0.670 |
| 29 | 1.79 | 0.0883 | 0.2723 | 0.5463 | 0.0008 | 0.583 |
| 30 | 1.86 | 0.0749 | 0.2324 | 0.4667 | 0.0006 | 0.683 |
| 31 | 1.86 | 0.0647 | 0.2012 | 0.4040 | 0.0009 | 0.788 |
| 32 | 1.90 | 0.0728 | 0.2267 | 0.4553 | 0.0008 | 0.700 |
| 33 | 1.92 | 0.0560 | 0.1774 | 0.3573 | 0.0002 | 0.896 |
| 34 | 1.98 | 0.1108 | 0.3422 | 0.6864 | 0.0004 | 0.465 |
| 35 | 2.02 | 0.1135 | 0.3503 | 0.7027 | 0.0010 | 0.453 |
| 36 | 2.13 | 0.0722 | 0.2266 | 0.4558 | 0.0009 | 0.700 |
| 37 | 2.15 | 0.1055 | 0.3235 | 0.6485 | 0.0011 | 0.490 |
| 38 | 2.17 | 0.0640 | 0.2027 | 0.4081 | 0.0007 | 0.783 |
| 39 | 2.21 | 0.1188 | 0.3631 | 0.7278 | 0.0009 | 0.437 |
| 40 | 2.34 | 0.0543 | 0.1699 | 0.3424 | 0.0008 | 0.932 |
| 41 | 2.42 | 0.0787 | 0.2368 | 0.4738 | 0.0006 | 0.670 |
| 42 | 2.45 | 0.1121 | 0.3387 | 0.6780 | 0.0020 | 0.467 |
| 43 | 2.51 | 0.1220 | 0.3658 | 0.7318 | 0.0050 | 0.429 |
| 44 | 2.58 | 0.0749 | 0.2467 | 0.4994 | 0.0009 | 0.643 |
| 45 | 2.61 | 0.1016 | 0.3047 | 0.6095 | 0.0037 | 0.516 |
| 46 | 2.64 | 0.1075 | 0.3272 | 0.6558 | 0.0020 | 0.483 |
| 47 | 2.67 | 0.1313 | 0.3943 | 0.7887 | 0.0012 | 0.402 |
| 48 | 2.74 | 0.0771 | 0.2453 | 0.4942 | 0.0023 | 0.643 |
| 49 | 2.82 | 0.0915 | 0.2747 | 0.5496 | 0.0044 | 0.570 |
| 50 | 2.86 | 0.0905 | 0.2916 | 0.5887 | 0.0011 | 0.544 |
| 51 | 3.03 | 0.1228 | 0.3982 | 0.8040 | 0.0009 | 0.399 |
| 52 | 3.08 | 0.1303 | 0.3823 | 0.7629 | 0.0013 | 0.415 |
| 53 | 3.13 | 0.1141 | 0.3385 | 0.6765 | 0.0025 | 0.467 |
| 54 | 3.15 | 0.1227 | 0.3705 | 0.7421 | 0.0021 | 0.427 |
| 55 | 3.18 | 0.1087 | 0.3358 | 0.6744 | 0.0015 | 0.472 |
| 56 | 3.21 | 0.1139 | 0.3362 | 0.6716 | 0.0036 | 0.468 |
| 57 | 3.27 | 0.1465 | 0.4276 | 0.8529 | 0.0020 | 0.370 |
| 58 | 3.30 | 0.1449 | 0.4227 | 0.8432 | 0.0022 | 0.375 |
| 59 | 3.34 | 0.0958 | 0.2808 | 0.5604 | 0.0034 | 0.560 |
| 60 | 3.36 | 0.1085 | 0.3168 | 0.6319 | 0.0037 | 0.497 |
| 61 | 3.38 | 0.1007 | 0.3060 | 0.6141 | 0.0033 | 0.515 |
| 62 | 3.40 | 0.0801 | 0.2598 | 0.5254 | 0.0022 | 0.607 |
| 63 | 3.41 | 0.0729 | 0.2297 | 0.4631 | 0.0025 | 0.685 |
| 64 | 3.50 | 0.1114 | 0.3233 | 0.6445 | 0.0032 | 0.488 |
| 65 | 3.61 | 0.0749 | 0.2361 | 0.4759 | 0.0019 | 0.669 |
| 66 | 3.70 | 0.0769 | 0.2483 | 0.5022 | 0.0000 | 0.641 |
| 67 | 3.85 | 0.0529 | 0.1665 | 0.3363 | 0.0000 | 0.956 |
| 68 | 3.87 | 0.0740 | 0.2147 | 0.4282 | 0.0185 | 0.682 |
| 69 | 3.98 | 0.1149 | 0.3600 | 0.7257 | 0.0000 | 0.442 |
| 70 | 4.01 | 0.0862 | 0.2515 | 0.5021 | 0.0319 | 0.562 |
| 71 | 4.11 | 0.0719 | 0.2067 | 0.4118 | 0.0759 | 0.563 |
| 72 | 4.16 | 0.0681 | 0.1967 | 0.3923 | 0.0727 | 0.591 |
| 73 | 4.29 | 0.0736 | 0.2474 | 0.5028 | 0.0032 | 0.635 |
| 74 | 4.47 | 0.1058 | 0.3718 | 0.7601 | 0.0000 | 0.428 |
| 75 | 4.53 | 0.0951 | 0.3123 | 0.6326 | 0.0025 | 0.505 |
| 76 | 4.60 | 0.0848 | 0.2873 | 0.5867 | 0.0005 | 0.553 |
| 77 | 4.67 | 0.0859 | 0.2706 | 0.5451 | 0.0060 | 0.575 |
| 78 | 4.79 | 0.0732 | 0.2322 | 0.4702 | 0.0004 | 0.684 |
| 79 | 5.05 | 0.0717 | 0.2328 | 0.4706 | 0.0056 | 0.668 |
| 80 | 5.13 | 0.1154 | 0.3550 | 0.7138 | 0.0100 | 0.436 |
| 81 | 5.19 | 0.0839 | 0.2683 | 0.5438 | 0.0012 | 0.591 |
| 82 | 5.35 | 0.0806 | 0.2469 | 0.4965 | 0.0015 | 0.641 |
| 83 | 5.40 | 0.0834 | 0.2588 | 0.5224 | 0.0011 | 0.612 |
| 84 | 5.53 | 0.1239 | 0.3761 | 0.7572 | 0.0004 | 0.423 |
| 85 | 5.94 | 0.0665 | 0.2031 | 0.4094 | 0.0037 | 0.770 |
| 86 | 5.98 | 0.1650 | 0.4749 | 0.9487 | 0.0006 | 0.335 |
| 87 | 6.05 | 0.1167 | 0.3490 | 0.6996 | 0.0011 | 0.455 |
| 88 | 6.18 | 0.0719 | 0.2106 | 0.4218 | 0.0000 | 0.756 |
| 89 | 6.76 | 0.1879 | 0.5294 | 1.0550 | 0.0026 | 0.299 |
| 90 | 6.79 | 0.1203 | 0.3366 | 0.6703 | 0.0033 | 0.468 |
| 91 | 7.37 | 0.1773 | 0.5129 | 1.0401 | 0.0016 | 0.309 |
| 92 | 7.66 | 0.1444 | 0.3919 | 0.7768 | 0.0030 | 0.403 |
| 93 | 7.81 | 0.0903 | 0.2488 | 0.4948 | 0.0034 | 0.631 |
| 94 | 8.10 | 0.0744 | 0.1996 | 0.3963 | 0.0024 | 0.788 |
| 95 | 8.38 | 0.1414 | 0.3652 | 0.7223 | 0.0145 | 0.419 |
| 96 | 8.43 | 0.1143 | 0.3087 | 0.6138 | 0.0145 | 0.492 |
| 97 | 8.84 | 0.2565 | 0.6192 | 1.2103 | 0.0079 | 0.254 |
| 98 | 9.23 | 0.1550 | 0.3775 | 0.7385 | 0.0097 | 0.411 |
| 99 | 9.50 | 0.1614 | 0.3877 | 0.7583 | 0.0092 | 0.401 |
| 100 | 9.66 | 0.1220 | 0.3187 | 0.6396 | 0.0014 | 0.497 |
| 101 | 11.54 | 0.1063 | 0.2871 | 0.5818 | 0.0125 | 0.531 |
| 102 | 11.83 | 0.1648 | 0.5313 | 1.1362 | 0.0105 | 0.294 |
| 103 | 15.02 | 0.0737 | 0.1828 | 0.3604 | 0.0321 | 0.741 |
| 104 | 15.21 | 0.0841 | 0.1969 | 0.3859 | 0.0291 | 0.704 |
| 105 | 16.26 | 0.1799 | 0.3963 | 0.7649 | 0.0000 | 0.402 |
| 106 | 16.38 | 0.1701 | 0.3438 | 0.6495 | 0.0104 | 0.449 |
| 107 | 18.51 | 0.1024 | 0.2308 | 0.4438 | 0.0000 | 0.690 |
| 108 | 18.75 | 0.0646 | 0.1488 | 0.2883 | 0.0280 | 0.900 |
| 109 | 20.20 | 0.0127 | 0.0461 | 0.0976 | 0.0064 | 3.03 |
| 110 | 20.51 | 0.0099 | 0.0279 | 0.0565 | 0.0436 | 2.23 |
| 111 | 20.80 | 0.0161 | 0.0400 | 0.0792 | 0.3648 | 0.393 |
| 112 | 20.84 | 0.0372 | 0.0774 | 0.1479 | 0.1740 | 0.633 |
| 113 | 21.33 | 0.0620 | 0.1095 | 0.2107 | 0.0330 | 1.12 |
| 114 | 21.38 | 0.0518 | 0.0851 | 0.1568 | 0.4763 | 0.283 |
| 115 | 22.03 | 0.0229 | 0.0692 | 0.1408 | 0.0000 | 2.30 |
| 116 | 22.17 | 0.0348 | 0.1228 | 0.2560 | 0.1467 | 0.591 |
| 117 | 24.40 | 0.0376 | 0.0786 | 0.1463 | the rule fails | none |
| 118 | 24.46 | 0.0406 | 0.0832 | 0.1542 | the rule fails | none |
| 119 | 25.47 | 0.0231 | 0.0406 | 0.0729 | the rule fails | none |
| 120 | 25.54 | 0.0095 | 0.0175 | 0.0321 | the rule fails | none |
| 121 | 30.83 | 0.0088 | 0.0413 | 0.0957 | 0.0972 | 1.15 |
| 122 | 31.14 | 0.0090 | 0.0401 | 0.0910 | 0.0718 | 1.42 |
| 123 | 32.97 | 0.0295 | 0.0407 | 0.0691 | the rule fails | none |
| 124 | 33.11 | 0.0506 | 0.0892 | 0.1761 | 0.0000 | 1.78 |
| 125 | 37.03 | 0.0999 | 0.2418 | 0.4664 | 0.1082 | 0.455 |
| 126 | 38.16 | 0.0990 | 0.2199 | 0.4188 | 0.0494 | 0.591 |
| 127 | 41.42 | 0.1765 | 0.5298 | 1.0880 | 0.0000 | 0.300 |
| 128 | 41.82 | 0.1210 | 0.3824 | 0.7890 | 0.2003 | 0.273 |
| 129 | 43.13 | 0.1100 | 0.2885 | 0.5606 | 0.0000 | 0.552 |
| 130 | 43.91 | 0.1920 | 0.4262 | 0.7918 | 0.3228 | 0.212 |
| 131 | 49.03 | 0.0174 | 0.0397 | 0.0751 | 0.0000 | 4.00 |
| 132 | 49.64 | 0.0222 | 0.0399 | 0.0696 | 0.1372 | 0.899 |

Over the whole mesh at 300 K, with the branches numbered by frequency and the means weighted by heat capacity:

| Branch | Mean THz | Heat capacity (kJ/(m³ K)) | Mean speed (km/s) | Mean width (THz) | Particle conductivity (mW/(m K)) |
| --- | --- | --- | --- | --- | --- |
| 1 | 0.33 | 14.5 | 1.137 | 0.0434 | 37.3 |
| 2 | 0.47 | 14.8 | 0.941 | 0.0525 | 18.6 |
| 3 | 0.61 | 14.8 | 0.699 | 0.0791 | 9.0 |
| 4 | 0.67 | 15.0 | 0.692 | 0.0786 | 13.2 |
| 5 | 0.74 | 15.0 | 0.554 | 0.0961 | 4.1 |
| 6 | 0.79 | 15.0 | 0.442 | 0.0941 | 2.6 |
| 7 | 0.84 | 15.0 | 0.286 | 0.1122 | 0.9 |
| 8 | 0.87 | 15.0 | 0.273 | 0.1067 | 0.8 |
| 9 | 0.92 | 15.0 | 0.333 | 0.1145 | 1.0 |
| 10 | 0.96 | 15.0 | 0.279 | 0.1206 | 0.6 |
| 11 | 1.01 | 15.0 | 0.284 | 0.1202 | 0.7 |
| 12 | 1.06 | 15.0 | 0.322 | 0.1353 | 0.8 |
| 13 | 1.11 | 14.9 | 0.318 | 0.1291 | 0.9 |
| 14 | 1.15 | 14.9 | 0.334 | 0.1399 | 0.8 |
| 15 | 1.20 | 14.9 | 0.240 | 0.1352 | 0.4 |
| 16 | 1.23 | 14.9 | 0.209 | 0.1413 | 0.3 |
| 17 | 1.27 | 14.9 | 0.218 | 0.1506 | 0.3 |
| 18 | 1.31 | 14.9 | 0.233 | 0.1536 | 0.3 |
| 19 | 1.36 | 14.9 | 0.241 | 0.1609 | 0.4 |
| 20 | 1.40 | 14.9 | 0.233 | 0.1733 | 0.4 |
| 21 | 1.44 | 14.9 | 0.239 | 0.1743 | 0.4 |
| 22 | 1.49 | 14.9 | 0.192 | 0.1746 | 0.2 |
| 23 | 1.53 | 14.9 | 0.168 | 0.1863 | 0.1 |
| 24 | 1.56 | 14.9 | 0.192 | 0.1832 | 0.2 |
| 25 | 1.61 | 14.9 | 0.164 | 0.1987 | 0.1 |
| 26 | 1.65 | 14.9 | 0.169 | 0.2087 | 0.1 |
| 27 | 1.69 | 14.9 | 0.183 | 0.2156 | 0.2 |
| 28 | 1.73 | 14.9 | 0.205 | 0.2147 | 0.2 |
| 29 | 1.77 | 14.9 | 0.233 | 0.2100 | 0.3 |
| 30 | 1.82 | 14.9 | 0.230 | 0.2158 | 0.2 |
| 31 | 1.87 | 14.9 | 0.159 | 0.2267 | 0.1 |
| 32 | 1.91 | 14.9 | 0.217 | 0.2159 | 0.3 |
| 33 | 1.98 | 14.9 | 0.284 | 0.2175 | 0.4 |
| 34 | 2.03 | 14.9 | 0.319 | 0.2813 | 0.4 |
| 35 | 2.09 | 14.9 | 0.305 | 0.3022 | 0.3 |
| 36 | 2.16 | 14.8 | 0.251 | 0.2720 | 0.2 |
| 37 | 2.21 | 14.8 | 0.261 | 0.2827 | 0.2 |
| 38 | 2.25 | 14.8 | 0.252 | 0.2392 | 0.3 |
| 39 | 2.31 | 14.8 | 0.216 | 0.3364 | 0.2 |
| 40 | 2.36 | 14.8 | 0.258 | 0.2682 | 0.3 |
| 41 | 2.40 | 14.8 | 0.186 | 0.2544 | 0.1 |
| 42 | 2.44 | 14.8 | 0.222 | 0.2979 | 0.2 |
| 43 | 2.50 | 14.8 | 0.182 | 0.3011 | 0.1 |
| 44 | 2.55 | 14.8 | 0.264 | 0.2784 | 0.3 |
| 45 | 2.62 | 14.8 | 0.181 | 0.3024 | 0.1 |
| 46 | 2.67 | 14.8 | 0.262 | 0.3159 | 0.3 |
| 47 | 2.71 | 14.8 | 0.210 | 0.3058 | 0.2 |
| 48 | 2.75 | 14.7 | 0.205 | 0.2764 | 0.2 |
| 49 | 2.81 | 14.7 | 0.197 | 0.3054 | 0.1 |
| 50 | 2.86 | 14.7 | 0.261 | 0.3125 | 0.2 |
| 51 | 2.92 | 14.7 | 0.338 | 0.3304 | 0.4 |
| 52 | 2.98 | 14.7 | 0.284 | 0.3365 | 0.3 |
| 53 | 3.03 | 14.7 | 0.245 | 0.3519 | 0.2 |
| 54 | 3.07 | 14.7 | 0.329 | 0.3758 | 0.3 |
| 55 | 3.13 | 14.7 | 0.232 | 0.3298 | 0.2 |
| 56 | 3.16 | 14.7 | 0.202 | 0.3745 | 0.1 |
| 57 | 3.21 | 14.7 | 0.153 | 0.3541 | 0.1 |
| 58 | 3.26 | 14.7 | 0.224 | 0.3139 | 0.2 |
| 59 | 3.31 | 14.6 | 0.173 | 0.3103 | 0.1 |
| 60 | 3.34 | 14.6 | 0.169 | 0.2918 | 0.1 |
| 61 | 3.40 | 14.6 | 0.186 | 0.3194 | 0.1 |
| 62 | 3.43 | 14.6 | 0.232 | 0.2737 | 0.2 |
| 63 | 3.47 | 14.6 | 0.205 | 0.2914 | 0.2 |
| 64 | 3.54 | 14.6 | 0.153 | 0.3096 | 0.1 |
| 65 | 3.62 | 14.6 | 0.230 | 0.2495 | 0.2 |
| 66 | 3.76 | 14.5 | 0.181 | 0.2404 | 0.1 |
| 67 | 3.83 | 14.5 | 0.106 | 0.2446 | 0.1 |
| 68 | 3.92 | 14.5 | 0.179 | 0.2536 | 0.1 |
| 69 | 4.00 | 14.5 | 0.119 | 0.2796 | 0.1 |
| 70 | 4.07 | 14.5 | 0.131 | 0.2960 | 0.1 |
| 71 | 4.11 | 14.5 | 0.082 | 0.2622 | 0.0 |
| 72 | 4.15 | 14.5 | 0.064 | 0.2811 | 0.0 |
| 73 | 4.23 | 14.4 | 0.266 | 0.3080 | 0.2 |
| 74 | 4.32 | 14.4 | 0.290 | 0.3500 | 0.2 |
| 75 | 4.55 | 14.3 | 0.184 | 0.2925 | 0.1 |
| 76 | 4.65 | 14.3 | 0.161 | 0.2926 | 0.1 |
| 77 | 4.75 | 14.3 | 0.328 | 0.2641 | 0.3 |
| 78 | 4.89 | 14.2 | 0.356 | 0.2884 | 0.4 |
| 79 | 5.04 | 14.2 | 0.289 | 0.3025 | 0.3 |
| 80 | 5.16 | 14.2 | 0.295 | 0.2722 | 0.3 |
| 81 | 5.27 | 14.1 | 0.362 | 0.2650 | 0.5 |
| 82 | 5.37 | 14.1 | 0.233 | 0.2382 | 0.2 |
| 83 | 5.48 | 14.1 | 0.313 | 0.2934 | 0.3 |
| 84 | 5.62 | 14.0 | 0.228 | 0.3679 | 0.1 |
| 85 | 5.86 | 13.9 | 0.327 | 0.3117 | 0.3 |
| 86 | 6.00 | 13.9 | 0.287 | 0.3735 | 0.2 |
| 87 | 6.09 | 13.9 | 0.159 | 0.3720 | 0.1 |
| 88 | 6.22 | 13.8 | 0.168 | 0.2677 | 0.1 |
| 89 | 6.83 | 13.6 | 0.240 | 0.4696 | 0.1 |
| 90 | 6.87 | 13.6 | 0.189 | 0.3921 | 0.1 |
| 91 | 7.32 | 13.4 | 0.315 | 0.5217 | 0.2 |
| 92 | 7.55 | 13.3 | 0.476 | 0.3606 | 0.5 |
| 93 | 7.79 | 13.2 | 0.451 | 0.3037 | 0.6 |
| 94 | 8.07 | 13.1 | 0.352 | 0.2527 | 0.4 |
| 95 | 8.36 | 12.9 | 0.077 | 0.3732 | 0.0 |
| 96 | 8.44 | 12.9 | 0.139 | 0.3640 | 0.0 |
| 97 | 8.86 | 12.7 | 0.224 | 0.5627 | 0.1 |
| 98 | 9.20 | 12.6 | 0.240 | 0.5139 | 0.1 |
| 99 | 9.48 | 12.4 | 0.091 | 0.3382 | 0.0 |
| 100 | 9.57 | 12.4 | 0.347 | 0.3266 | 0.4 |
| 101 | 11.48 | 11.4 | 0.423 | 0.3412 | 0.4 |
| 102 | 11.73 | 11.3 | 0.301 | 0.3958 | 0.2 |
| 103 | 15.05 | 9.4 | 0.546 | 0.2271 | 0.8 |
| 104 | 15.19 | 9.4 | 0.442 | 0.2320 | 0.5 |
| 105 | 16.49 | 8.6 | 0.569 | 0.3546 | 0.5 |
| 106 | 16.71 | 8.5 | 0.972 | 0.3520 | 1.8 |
| 107 | 18.71 | 7.5 | 0.553 | 0.2757 | 0.5 |
| 108 | 18.92 | 7.4 | 0.520 | 0.2236 | 0.7 |
| 109 | 20.25 | 6.7 | 0.238 | 0.1339 | 0.2 |
| 110 | 20.46 | 6.6 | 0.241 | 0.0944 | 0.3 |
| 111 | 20.80 | 6.4 | 0.029 | 0.3023 | 0.0 |
| 112 | 20.85 | 6.4 | 0.072 | 0.1952 | 0.0 |
| 113 | 21.34 | 6.1 | 0.051 | 0.2414 | 0.0 |
| 114 | 21.38 | 6.1 | 0.024 | 0.4770 | 0.0 |
| 115 | 22.06 | 5.8 | 0.086 | 0.2367 | 0.0 |
| 116 | 22.16 | 5.8 | 0.088 | 0.2395 | 0.0 |
| 117 | 24.42 | 4.8 | 0.055 | the rule fails | 0.0 |
| 118 | 24.47 | 4.8 | 0.077 | the rule fails | 0.0 |
| 119 | 25.47 | 4.4 | 0.018 | the rule fails | 0.0 |
| 120 | 25.55 | 4.3 | 0.028 | the rule fails | 0.0 |
| 121 | 30.88 | 2.7 | 0.192 | 0.1583 | 0.1 |
| 122 | 31.11 | 2.6 | 0.141 | 0.2099 | 0.0 |
| 123 | 32.98 | 2.2 | 0.064 | the rule fails | 0.0 |
| 124 | 33.09 | 2.1 | 0.070 | 0.7040 | 0.0 |
| 125 | 37.26 | 1.4 | 1.031 | 0.2974 | 0.4 |
| 126 | 37.97 | 1.3 | 0.820 | 0.3095 | 0.2 |
| 127 | 41.50 | 0.9 | 0.258 | 0.9057 | 0.0 |
| 128 | 41.82 | 0.8 | 0.463 | 0.4721 | 0.0 |
| 129 | 43.37 | 0.7 | 0.842 | 0.4459 | 0.1 |
| 130 | 43.85 | 0.7 | 0.304 | 0.9019 | 0.0 |
| 131 | 49.13 | 0.4 | 0.488 | 0.3750 | 0.0 |
| 132 | 49.51 | 0.3 | 0.594 | 0.2859 | 0.0 |

The heat capacity comes to 1.60 MJ/(m³ K), and the last column to 0.116 W/(m K). The mean mode moves at 0.27 km/s and has a width of 0.28 THz, against a mean spacing between branches of 49.75/132 = 0.38 THz. Weighted by the particle conductivity, the median speed is 1.16 km/s, the median lifetime 2.7 ps and the median mean free path 3.8 nm.

#### The conductivity

Conductivities are in W/(m K). x, y and z are the Cartesian axes in which the conventional cell's unit vectors are a = (−1.000, 0.007, −0.020), b = (0.006, −1.000, 0.005), c = (0.253, 0.145, 0.957).

| T (K) | xx | yy | zz | yz | xz | xy | Mean as particles | Mean between branches | Mean in total | Width ÷ frequency, capped at 100%, mean by heat capacity |
| --- | --- | --- | --- | --- | --- | --- | --- | --- | --- | --- |
| 50 | 0.978 | 1.060 | 0.268 | 0.019 | 0.025 | 0.119 | 0.677 | 0.092 | 0.769 | 1.7% |
| 100 | 0.610 | 0.664 | 0.172 | 0.010 | 0.010 | 0.055 | 0.328 | 0.154 | 0.482 | 3.3% |
| 150 | 0.507 | 0.551 | 0.154 | 0.008 | 0.004 | 0.035 | 0.221 | 0.183 | 0.404 | 4.8% |
| 200 | 0.459 | 0.498 | 0.152 | 0.007 | 0.001 | 0.026 | 0.169 | 0.201 | 0.370 | 6.2% |
| 300 | 0.412 | 0.449 | 0.161 | 0.006 | −0.003 | 0.017 | 0.116 | 0.225 | 0.341 | 8.7% |
| 400 | 0.388 | 0.429 | 0.175 | 0.005 | −0.006 | 0.012 | 0.090 | 0.240 | 0.331 | 11.1% |
| 500 | 0.374 | 0.419 | 0.189 | 0.004 | −0.009 | 0.009 | 0.074 | 0.253 | 0.327 | 13.5% |
| 600 | 0.364 | 0.414 | 0.203 | 0.004 | −0.011 | 0.007 | 0.063 | 0.264 | 0.327 | 15.9% |
| 750 | 0.356 | 0.411 | 0.223 | 0.003 | −0.013 | 0.006 | 0.052 | 0.278 | 0.330 | 19.4% |
| 900 | 0.351 | 0.411 | 0.241 | 0.003 | −0.016 | 0.005 | 0.044 | 0.290 | 0.334 | 23.0% |

At 300 K the principal values are 0.161, 0.406 and 0.456, and the terms between branches give 66% of the mean. From 300 to 600 K the mean goes as T to the power −0.06, where particles with a classical heat capacity would give −1. The value at 50 K hangs on few modes, and is the least sure.

With the heat capacity C, the mean conductivity gives the diffusivity κ/C, which sets how fast a change of temperature spreads, and the effusivity √(κC), which sets how much heat a surface takes up.

| T (K) | κ (W/(m K)) | C (MJ/(m³ K)) | Diffusivity (mm²/s) | Effusivity (W √s/(m² K)) |
| --- | --- | --- | --- | --- |
| 100 | 0.482 | 1.18 | 0.409 | 750 |
| 300 | 0.341 | 1.60 | 0.212 | 740 |
| 600 | 0.327 | 1.81 | 0.180 | 770 |

#### Which phonons carry it

| Frequency (THz) | Particle conductivity at 300 K (mW/(m K)) |
| --- | --- |
| 0.00 to 2.49 | 98.7 |
| 2.49 to 4.97 | 6.0 |
| 4.97 to 7.46 | 2.9 |
| 7.46 to 9.95 | 2.0 |
| 9.95 to 12.44 | 0.6 |
| 12.44 to 14.92 | 0.1 |
| 14.92 to 17.41 | 3.6 |
| 17.41 to 19.90 | 1.3 |
| 19.90 to 22.39 | 0.6 |
| 22.39 to 24.87 | 0.0 |
| 24.87 to 27.36 | 0.0 |
| 27.36 to 29.85 | 0.0 |
| 29.85 to 32.34 | 0.1 |
| 32.34 to 34.82 | 0.0 |
| 34.82 to 37.31 | 0.1 |
| 37.31 to 39.80 | 0.5 |
| 39.80 to 42.29 | 0.0 |
| 42.29 to 44.77 | 0.1 |
| 44.77 to 47.26 | 0.0 |
| 47.26 to 49.75 | 0.1 |

| Mean free path up to (nm) | Share of the particle conductivity |
| --- | --- |
| 0.060 | 0.3% |
| 0.12 | 2.0% |
| 0.24 | 8.5% |
| 0.48 | 19.7% |
| 0.96 | 27.4% |
| 1.9 | 35.4% |
| 3.9 | 49.8% |
| 7.7 | 72.3% |
| 15 | 97.4% |

Walls a distance L apart add a rate of about v/L to each mode. This is the mean conductivity with them, taking the terms between branches as unchanged, beside that of an isotopically pure crystal.

| T (K) | Large crystal | L = 10 nm | L = 30 nm | L = 100 nm | L = 1,000 nm | No isotopes |
| --- | --- | --- | --- | --- | --- | --- |
| 100 | 0.482 | 0.311 | 0.378 | 0.436 | 0.476 | 0.483 |
| 300 | 0.341 | 0.308 | 0.325 | 0.335 | 0.340 | 0.344 |
| 600 | 0.327 | 0.316 | 0.323 | 0.326 | 0.327 | 0.331 |

#### Convergence

At 300 K, as means over directions in W/(m K):

| Run | Wave vectors | Range of the constants (Å) | As particles | Between branches | Total |
| --- | --- | --- | --- | --- | --- |
| Main | 90 | 5.91 | 0.116 | 0.225 | 0.341 |
| Coarser mesh | 40 | 5.91 | 0.088 | 0.225 | 0.313 |
| Coarser mesh and shorter range | 40 | 4.84 | 0.083 | 0.225 | 0.309 |

The runs' differences give an error bar on the mean at 300 K. Where the finer mesh gives more, what a mesh misses is taken to go as its spacing.

| Source | Arithmetic | Change (W/(m K)) |
| --- | --- | --- |
| Mesh, carried on to an endless one | (0.341 − 0.313)/(∛(90/40) − 1) | 0.090 |
| Range of the constants | 0.309 − 0.313 | −0.004 |

The root of the sum of their squares is 0.090 W/(m K).

A finite mesh misses the longest sound waves, and relaxation times treat collisions that keep the crystal momentum as if they resisted the flow. Both tend to make the value too low, and leaving out four-phonon scattering and defects makes it too high.

### The polymorph's values

| T (K) | Mean over directions (W/(m K)) | Share from coherence between branches | Spread among orderings |
| --- | --- | --- | --- |
| 100 | 0.485 | 33% | 0.0034 |
| 200 | 0.374 | 55% | 0.0038 |
| 300 | 0.345 | 66% | 0.0037 |
| 600 | 0.331 | 81% | 0.0041 |
| 900 | 0.340 | 87% | 0.0053 |

At 300 K the mean is 0.34 ± 0.09 W/(m K). That bar is the mean's alone, and covers the mesh and the range of the third-order constants, but those constants weren't tested against DFT for ordering F1-17 or ordering F1-1. It doesn't cover the harmonic supercell's size, four-phonon scattering, the shift of frequencies with temperature or defects, which may matter more.

At 300 K ordering F1-17 conducts 0.417, 0.465 and 0.188 W/(m K) along its conventional axes a, b and c. Half of its particle part comes from mean free paths under 4.2 nm, and grains of 30 nm would bring the average over the orderings down to 0.328 W/(m K).

The error bar is the weighted mean of the orderings' own, which are 0.087 for ordering F1-17 and 0.090 for ordering F1-1. The formula for the coherence counts beating within one layer, chain or molecular unit as flow, even where no force joins that unit to the next. So it can overstate the conductivity across weak bonds, and with it the mean, which the bar doesn't cover. In ordering F1-17 the modes' widths at 300 K average 9% of their frequencies, counting none as over 100%, and modes wider than their frequency hold 0.0% of the heat capacity. The theory takes the widths to be small, so the value is far rougher than its bar. This is the lattice's part alone. If it is a metal, as in the DFT that relaxed it, the electrons carry heat too and scatter the phonons, and both are left out. In ordering F1-1 the modes' widths at 300 K average 9% of their frequencies, counting none as over 100%, and modes wider than their frequency hold 0.0% of the heat capacity. The theory takes the widths to be small, so the value is far rougher than its bar. For these phonons DFT's structure of ordering F1-17 was relaxed afresh in the learned potential, which changed it by −1.3% in volume and up to 0.37 Å in an atom's place. The phonons are those of the result, which can differ from the search's structure too. For these phonons DFT's structure of ordering F1-1 was relaxed afresh in the learned potential, which changed it by −0.7% in volume and up to 0.30 Å in an atom's place. The phonons are those of the result, which can differ from the search's structure too. In ordering F1-17 42% of the rms force at 300 K isn't harmonic, so its values at that temperature and above are rough. In ordering F1-1 49% of the rms force at 600 K isn't harmonic, so its values at that temperature and above are rough. For Pb in ordering F1-1 46% of the rms force isn't harmonic at 300 K, so that element's motion is rough from there. No separate long-range electric term is added to the phonons, so the splitting of longitudinal from transverse optical modes is missing at Γ and rough near it. The values are for a perfect crystal, and assume that the phase survives at each temperature.

The terms between branches here have Lorentzian lines, which overstate the pairs of modes that lie far apart in frequency. A rough test took the modes as damped oscillators instead, with 16 wave vectors, a small supercell and the widths found before. At 300 K it lowers the mean conductivity of ordering F1-17 by 9%, or 22% in the worst direction; and the mean conductivity of ordering F1-1 by 8%, or 20% in the worst direction. So the values with Lorentzians are probably too high by about that much, which their bars don't cover.

These values are the first run's, whose Lorentzian lines overstate the terms between branches. Those of the later run, with no mesh and with damped oscillators, replace them.

Further known sources of error: the Lorentzian lines, which overstate the terms between branches.

## Inelastic neutron scattering of polymorph F1

The phonons here are calculated in the learned interatomic potential that was used for the structure search.

A neutron that creates a phonon loses that phonon's energy, so the scattering at each momentum transfer Q maps the spectrum. For one mode of angular frequency ω and eigenvector e, the strength is |Σ b·exp(−Q·U·Q/2)·(Q·e)/√m|²·(n + 1)·ħ/(2ω). Σ runs over the primitive cell's N atoms, b is the natural element's coherent scattering length in pymatgen's table, U the atom's mean square displacement, m its mass and n the mode's occupation. The dynamical matrix is taken at Q with the atoms' positions in its phases, so e already holds the phase factor through which the atoms interfere. S(Q, E) is the sum of the strengths in an energy bin, averaged over the directions of Q, and divided by N and by the bin's width. Modes under 0.1 THz are left out.

Polymorph F1 is an ensemble of orderings. This covers ordering F1-17 (P1, 44 atoms) and ordering F1-1 (P1, 44 atoms), which stand for 51% and 46% of its weight at 300 K, each for itself and for any uncalculated orderings that are assigned to it.

### Ordering F1-17

The phonons are the learned potential's, from a supercell of 2024 atoms. In each of 40 shells of Q, 0.25 1/Å thick, 100 vectors were drawn at random. The table gives S(Q, E) in thousandths of fm² per meV and atom, averaged over ranges of Q in 1/Å. Empty rows are skipped. Below the optical modes the scattering comes from few of the vectors, and is the least sure. Warming fills the low modes, but its thermal factor also weakens every one-phonon line, so the warm spectrum can lie under the cold one at high energies.

| Energy (meV) | 20 K, Q 0 to 2 | 20 K, Q 2 to 4 | 20 K, Q 4 to 6 | 20 K, Q 6 to 8 | 20 K, Q 8 to 10 | 300 K, Q 2 to 10 |
| --- | --- | --- | --- | --- | --- | --- |
| 0.0 to 2.6 | 6.6 | 95.2 | 187.2 | 390.6 | 607.9 | 865.8 |
| 2.6 to 5.2 | 11.9 | 105.2 | 268.5 | 500.4 | 690.7 | 681.3 |
| 5.2 to 7.8 | 8.1 | 62.1 | 161.2 | 299.0 | 413.5 | 285.9 |
| 7.8 to 10.4 | 5.6 | 40.0 | 101.1 | 183.0 | 254.3 | 144.4 |
| 10.4 to 13.0 | 6.6 | 35.3 | 86.6 | 149.1 | 206.7 | 87.9 |
| 13.0 to 15.6 | 5.0 | 27.4 | 62.9 | 110.7 | 154.6 | 61.4 |
| 15.6 to 18.3 | 3.4 | 20.6 | 52.7 | 91.3 | 129.6 | 46.7 |
| 18.3 to 20.9 | 2.7 | 15.9 | 43.3 | 77.3 | 99.1 | 38.1 |
| 20.9 to 23.5 | 3.5 | 19.0 | 52.0 | 89.6 | 124.4 | 42.8 |
| 23.5 to 26.1 | 2.2 | 11.2 | 33.0 | 54.8 | 71.3 | 25.4 |
| 26.1 to 28.7 | 1.2 | 4.5 | 12.2 | 21.4 | 29.2 | 9.3 |
| 28.7 to 31.3 | 1.5 | 7.3 | 17.1 | 31.2 | 43.9 | 12.6 |
| 31.3 to 33.9 | 1.7 | 7.6 | 19.0 | 34.8 | 44.7 | 12.7 |
| 33.9 to 36.5 | 0.8 | 5.9 | 16.2 | 27.3 | 36.9 | 9.6 |
| 36.5 to 39.1 | 0.8 | 5.5 | 15.4 | 25.8 | 35.3 | 10.9 |
| 39.1 to 41.7 | 0.9 | 4.9 | 14.4 | 24.8 | 32.7 | 8.5 |
| 44.3 to 46.9 | 0.1 | 0.6 | 1.6 | 2.9 | 3.7 | 0.9 |
| 46.9 to 49.6 | 0.7 | 3.7 | 9.9 | 16.3 | 23.2 | 5.4 |
| 60.0 to 62.6 | 0.4 | 2.4 | 6.0 | 11.1 | 15.8 | 4.1 |
| 62.6 to 65.2 | 0.2 | 1.1 | 3.1 | 3.8 | 6.0 | 1.7 |
| 65.2 to 67.8 | 0.1 | 0.8 | 2.0 | 3.2 | 4.4 | 1.2 |
| 67.8 to 70.4 | 0.3 | 2.2 | 6.5 | 8.9 | 14.5 | 3.5 |
| 70.4 to 73.0 | 0.0 | 0.1 | 0.3 | 0.5 | 0.9 | 0.2 |
| 75.6 to 78.2 | 0.5 | 2.0 | 5.5 | 10.1 | 14.0 | 3.3 |
| 78.2 to 80.8 | 0.1 | 0.7 | 1.7 | 3.0 | 4.5 | 1.0 |
| 83.5 to 86.1 | 0.6 | 2.6 | 11.9 | 17.5 | 23.0 | 5.2 |
| 86.1 to 88.7 | 0.6 | 2.3 | 12.1 | 18.0 | 22.8 | 4.7 |
| 88.7 to 91.3 | 0.0 | 0.2 | 1.1 | 1.8 | 2.4 | 0.6 |
| 91.3 to 93.9 | 0.3 | 1.3 | 6.4 | 9.8 | 12.6 | 3.1 |
| 99.1 to 101.7 | 0.2 | 3.1 | 9.5 | 14.7 | 21.7 | 4.8 |
| 104.3 to 106.9 | 0.1 | 3.0 | 8.9 | 15.0 | 20.6 | 4.1 |
| 125.2 to 127.8 | 0.3 | 0.8 | 2.4 | 4.2 | 5.5 | 1.3 |
| 127.8 to 130.4 | 0.2 | 0.8 | 2.5 | 4.5 | 5.0 | 1.3 |
| 135.6 to 138.2 | 0.5 | 1.3 | 4.7 | 7.4 | 9.6 | 1.9 |
| 151.3 to 153.9 | 0.1 | 0.6 | 0.9 | 1.9 | 2.9 | 0.7 |
| 153.9 to 156.5 | 0.1 | 1.1 | 1.5 | 3.1 | 5.3 | 1.2 |
| 156.5 to 159.1 | 0.1 | 1.6 | 2.3 | 5.3 | 8.2 | 1.9 |
| 169.5 to 172.1 | 0.1 | 1.6 | 2.2 | 4.3 | 8.0 | 1.4 |
| 172.1 to 174.7 | 0.1 | 1.7 | 2.1 | 4.3 | 7.9 | 1.5 |
| 177.3 to 180.0 | 0.1 | 1.1 | 1.5 | 3.1 | 5.4 | 1.1 |
| 180.0 to 182.6 | 0.1 | 2.0 | 2.6 | 5.5 | 9.2 | 1.9 |
| 200.8 to 203.4 | 0.1 | 1.3 | 1.9 | 3.4 | 6.6 | 1.4 |
| 203.4 to 206.0 | 0.1 | 1.4 | 1.8 | 3.7 | 6.3 | 1.3 |

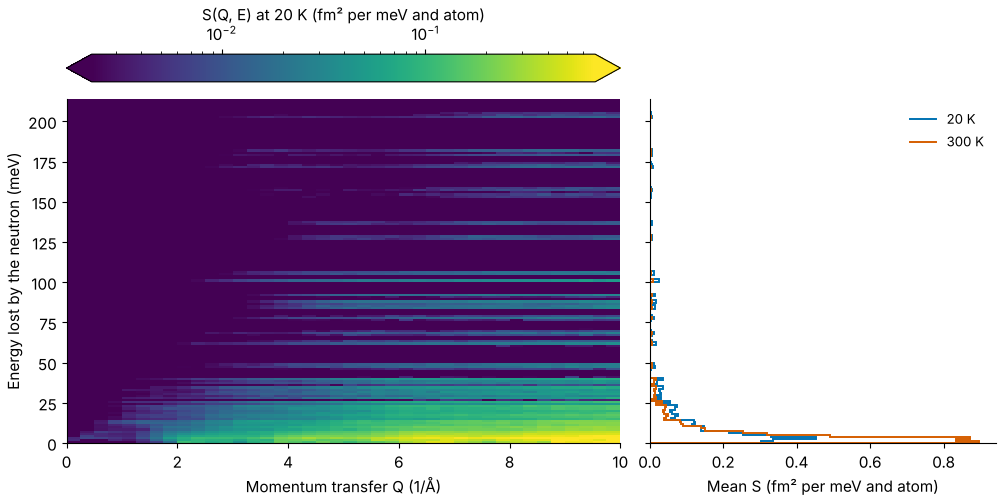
The coherent one-phonon scattering by a powder of ordering F1-17 at 20 K (left, on a logarithmic scale), and its mean over Q from 2 to 10 1/Å at two temperatures (right). The speckle comes from sampling 100 vectors in each shell of Q.

These are the peaks of the mean spectrum at 20 K. A peak is a bin, 1.30 meV wide, that stands over three combined standard errors above the dip between it and any higher one. The search starts after the first bin that lies wholly above 0.1 THz, and at most the ten highest are listed.

| Energy (meV) | THz | S (fm² per meV and atom) | Standard error of S over ten batches of directions |
| --- | --- | --- | --- |
| 3.3 | 0.79 | 0.4529 | ±0.0043 |
| 9.8 | 2.36 | 0.1486 | ±0.0014 |
| 12.4 | 3.00 | 0.1232 | ±0.0013 |
| 17.6 | 4.26 | 0.0777 | ±0.0009 |
| 22.8 | 5.52 | 0.0739 | ±0.0008 |
| 25.4 | 6.15 | 0.0554 | ±0.0008 |
| 28.0 | 6.78 | 0.0308 | ±0.0008 |
| 30.6 | 7.41 | 0.0303 | ±0.0005 |
| 34.6 | 8.36 | 0.0374 | ±0.0006 |
| 39.8 | 9.62 | 0.0367 | ±0.0004 |

### Ordering F1-1

The phonons are the learned potential's, from a supercell of 2024 atoms. In each of 40 shells of Q, 0.25 1/Å thick, 100 vectors were drawn at random. The table gives S(Q, E) in thousandths of fm² per meV and atom, averaged over ranges of Q in 1/Å. Empty rows are skipped. Below the optical modes the scattering comes from few of the vectors, and is the least sure. Warming fills the low modes, but its thermal factor also weakens every one-phonon line, so the warm spectrum can lie under the cold one at high energies.

| Energy (meV) | 20 K, Q 0 to 2 | 20 K, Q 2 to 4 | 20 K, Q 4 to 6 | 20 K, Q 6 to 8 | 20 K, Q 8 to 10 | 300 K, Q 2 to 10 |
| --- | --- | --- | --- | --- | --- | --- |
| 0.0 to 2.6 | 7.0 | 81.3 | 193.2 | 354.0 | 570.5 | 801.6 |
| 2.6 to 5.2 | 11.4 | 104.0 | 262.5 | 489.5 | 684.8 | 686.1 |
| 5.2 to 7.8 | 8.2 | 62.6 | 164.8 | 301.3 | 427.2 | 300.8 |
| 7.8 to 10.4 | 5.7 | 39.9 | 101.3 | 182.0 | 249.2 | 150.4 |
| 10.4 to 13.0 | 6.9 | 37.4 | 86.9 | 155.5 | 216.2 | 95.1 |
| 13.0 to 15.7 | 4.8 | 26.3 | 60.8 | 112.1 | 151.9 | 61.4 |
| 15.7 to 18.3 | 3.3 | 20.9 | 53.6 | 90.2 | 128.4 | 48.6 |
| 18.3 to 20.9 | 2.7 | 15.8 | 42.4 | 75.3 | 99.9 | 38.5 |
| 20.9 to 23.5 | 3.8 | 20.0 | 57.0 | 97.7 | 131.3 | 47.5 |
| 23.5 to 26.1 | 2.1 | 10.3 | 30.5 | 52.6 | 68.0 | 24.6 |
| 26.1 to 28.7 | 1.9 | 6.7 | 17.6 | 33.2 | 45.9 | 14.5 |
| 28.7 to 31.3 | 0.7 | 4.6 | 11.6 | 19.9 | 27.9 | 8.1 |
| 31.3 to 33.9 | 1.7 | 7.6 | 19.6 | 34.1 | 47.5 | 13.5 |
| 33.9 to 36.5 | 0.9 | 6.9 | 16.6 | 31.6 | 42.1 | 11.3 |
| 36.5 to 39.1 | 0.9 | 5.6 | 15.2 | 25.8 | 35.1 | 10.8 |
| 39.1 to 41.8 | 0.7 | 4.3 | 12.1 | 21.0 | 29.0 | 7.5 |
| 44.4 to 47.0 | 0.0 | 0.2 | 0.6 | 1.1 | 1.8 | 0.4 |
| 47.0 to 49.6 | 0.7 | 4.1 | 10.8 | 17.9 | 24.9 | 6.1 |
| 60.0 to 62.6 | 0.3 | 1.8 | 4.9 | 9.1 | 12.6 | 3.4 |
| 62.6 to 65.2 | 0.3 | 1.5 | 4.2 | 5.7 | 9.2 | 2.5 |
| 65.2 to 67.8 | 0.1 | 0.7 | 1.8 | 2.6 | 3.8 | 1.0 |
| 67.8 to 70.5 | 0.3 | 2.4 | 6.9 | 9.8 | 15.1 | 3.8 |
| 70.5 to 73.1 | 0.0 | 0.1 | 0.3 | 0.5 | 0.8 | 0.2 |
| 75.7 to 78.3 | 0.5 | 1.9 | 5.4 | 9.6 | 13.5 | 3.3 |
| 78.3 to 80.9 | 0.1 | 0.7 | 1.8 | 3.2 | 5.1 | 1.1 |
| 83.5 to 86.1 | 0.6 | 2.6 | 12.3 | 18.2 | 24.1 | 5.6 |
| 86.1 to 88.7 | 0.6 | 2.4 | 12.0 | 18.2 | 22.2 | 4.9 |
| 88.7 to 91.3 | 0.2 | 0.8 | 3.5 | 5.9 | 7.4 | 1.8 |
| 91.3 to 93.9 | 0.2 | 0.8 | 3.9 | 5.8 | 7.9 | 1.9 |
| 99.2 to 101.8 | 0.2 | 3.1 | 9.7 | 14.9 | 21.4 | 5.0 |
| 104.4 to 107.0 | 0.1 | 3.1 | 9.1 | 14.1 | 21.1 | 4.3 |
| 125.3 to 127.9 | 0.2 | 0.6 | 1.9 | 3.6 | 4.3 | 1.1 |
| 127.9 to 130.5 | 0.3 | 1.0 | 3.0 | 5.0 | 6.5 | 1.6 |
| 135.7 to 138.3 | 0.5 | 1.3 | 4.7 | 7.6 | 9.3 | 2.1 |
| 151.3 to 154.0 | 0.1 | 0.7 | 1.2 | 2.8 | 3.8 | 1.0 |
| 154.0 to 156.6 | 0.1 | 1.4 | 1.8 | 3.7 | 6.2 | 1.5 |
| 156.6 to 159.2 | 0.1 | 1.2 | 1.7 | 4.1 | 6.1 | 1.4 |
| 169.6 to 172.2 | 0.1 | 1.6 | 2.2 | 4.5 | 7.1 | 1.5 |
| 172.2 to 174.8 | 0.1 | 1.5 | 2.2 | 4.8 | 7.3 | 1.6 |
| 177.4 to 180.0 | 0.1 | 1.1 | 1.7 | 3.3 | 5.9 | 1.2 |
| 180.0 to 182.7 | 0.1 | 1.9 | 2.4 | 4.9 | 8.9 | 1.8 |
| 200.9 to 203.5 | 0.1 | 1.0 | 1.5 | 2.6 | 5.5 | 1.1 |
| 203.5 to 206.1 | 0.1 | 1.7 | 2.3 | 4.1 | 8.3 | 1.7 |

These are the peaks of the mean spectrum at 20 K. A peak is a bin, 1.30 meV wide, that stands over three combined standard errors above the dip between it and any higher one. The search starts after the first bin that lies wholly above 0.1 THz, and at most the ten highest are listed.

| Energy (meV) | THz | S (fm² per meV and atom) | Standard error of S over ten batches of directions |
| --- | --- | --- | --- |
| 3.3 | 0.79 | 0.4552 | ±0.0058 |
| 12.4 | 3.00 | 0.1313 | ±0.0018 |
| 16.3 | 3.94 | 0.0734 | ±0.0012 |
| 21.5 | 5.21 | 0.0789 | ±0.0006 |
| 25.4 | 6.15 | 0.0505 | ±0.0004 |
| 28.1 | 6.78 | 0.0517 | ±0.0007 |
| 32.0 | 7.73 | 0.0314 | ±0.0009 |
| 34.6 | 8.36 | 0.0418 | ±0.0007 |
| 39.8 | 9.62 | 0.0328 | ±0.0005 |
| 101.1 | 24.45 | 0.0245 | ±0.0006 |

### Limits

As a test, six supercells were drawn from the harmonic phonons' own distribution of displacements, with zero-point motion. This is the rms force that the harmonic constants miss in them, as a share of the whole, at the first of 100, 300 and 600 K where it passes 40%. The test's supercell is smaller than the phonons', and has harmonic constants of its own. A large share need not shift an element's mean frequency much.

| T (K) | All atoms of ordering F1-17 | C | O | Sn | Pb |
| --- | --- | --- | --- | --- | --- |
| 300 | 42% | 34% | 48% | 39% | 46% |

| T (K) | All atoms of ordering F1-1 | C | O | Sn | Pb |
| --- | --- | --- | --- | --- | --- |
| 300 | 34% | 26% | 38% | 35% | 46% |
| 600 | 49% | 37% | 55% | 51% | 60% |

The bars cover the sampling alone. Incoherent scattering, absorption, scattering by several phonons and the modes' widths are left out, as is which Q and E an instrument can reach. For these phonons DFT's structure of ordering F1-17 was relaxed afresh in the learned potential, which changed it by −1.3% in volume and up to 0.37 Å in an atom's place. The phonons are those of the result, which can differ from the search's structure too. For these phonons DFT's structure of ordering F1-1 was relaxed afresh in the learned potential, which changed it by −0.7% in volume and up to 0.30 Å in an atom's place. The phonons are those of the result, which can differ from the search's structure too. In ordering F1-17 42% of the rms force at 300 K isn't harmonic, so its values at that temperature and above are rough. In ordering F1-1 49% of the rms force at 600 K isn't harmonic, so its values at that temperature and above are rough. For Pb in ordering F1-1 46% of the rms force isn't harmonic at 300 K, so that element's motion is rough from there. No separate long-range electric term is added to the phonons, so the splitting of longitudinal from transverse optical modes is missing at Γ and rough near it.

## Powder patterns and thermal motion of polymorph F1

DFT here is VASP in r²SCAN+rVV10.

The phonons here are calculated in the learned interatomic potential that was used for the structure search.

A powder pattern is how a laboratory would recognise the phase. The lines' places follow from the cell by Bragg's law, λ = 2d sin θ, and their strengths from the structure factor F = Σ f·exp(−2π² g·U·g)·exp(2πi g·r), summed over the atoms. Here g is the reciprocal vector of length 1/d, r an atom's place, U its tensor of mean square displacements, and f its scattering strength. For X-rays f starts at the atomic number and falls with sin θ/λ, and for neutrons it's a fixed length, which doesn't grow with the atomic number. Both come from standard tables for neutral, natural atoms. The wavelength is set to λ = 1.5406 Å (copper Kα₁) throughout.

Polymorph F1 is an ensemble of orderings. Patterns were simulated for ordering F1-17 (P1, 44 atoms) and ordering F1-1 (P1, 44 atoms), which stand for 51% and 46% of its weight at 300 K, each for itself and for any uncalculated orderings that are assigned to it. The drawn pattern is their sum with those weights. Each is a periodic ordering, so disorder within a crystal isn't included.

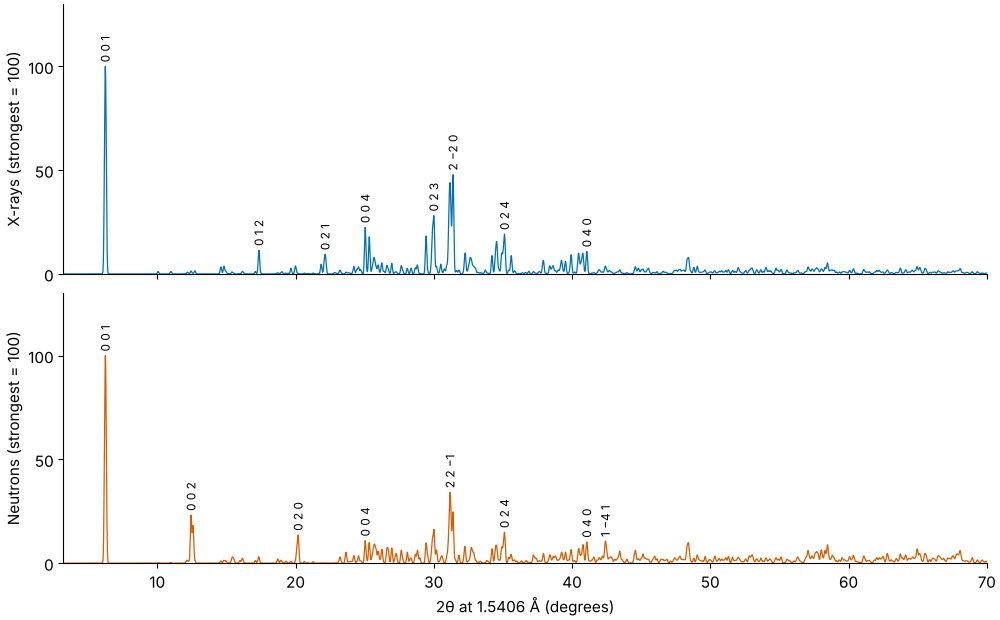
The calculated powder pattern of ordering F1-17 and ordering F1-1, added by their weights as separate crystallites, for X-rays (top) and neutrons (bottom). Lines are given a full width of 0.12°, and some strong peaks are labelled, in the conventional cell of ordering F1-17, by the reflection that adds the most at their top.

### Ordering F1-17

DFT's static cell, in P1, has a = 7.488, b = 8.846 and c = 14.804 Å, with α = 99.4°, β = 104.3° and γ = 90.1°. The thermal strain comes from the learned potential's phonons in twelve strained cells. To first order it is the elastic compliance times Σ E·γ/V, where E is a mode's energy with its zero-point part, γ its Grüneisen tensor and V the volume. At 300 K that gives 0.35%, 0.79% and 1.04% along a, b and c. The cell then has a = 7.512, b = 8.917 and c = 14.957 Å, with α = 99.8°, β = 105.2° and γ = 89.5°, which is 1.7% larger in volume. The fractional coordinates are left as DFT's.

#### Thermal motion

An atom of mass m has U = Σ E·e·e*/(m·ω²), averaged over the mesh's wave vectors and summed over the branches, where E is a mode's energy with its zero-point part and e the atom's part of its eigenvector. These come from the learned potential's harmonic phonons, on a mesh of 10×8×4. A finite mesh misses a little of the longest waves' motion. At 300 K the distinct sites have the following, in Å², with B = 8π²U for the mean.

| Element and Wyckoff letter | x | y | z | Least U | Middle | Greatest | Mean U | B |
| --- | --- | --- | --- | --- | --- | --- | --- | --- |
| C a | 0.5421 | 0.2455 | 0.9408 | 0.0144 | 0.0184 | 0.0449 | 0.0259 | 2.05 |
| C a | 0.7390 | 0.7771 | 0.0573 | 0.0139 | 0.0184 | 0.0412 | 0.0245 | 1.93 |
| C a | 0.2097 | 0.8299 | 0.0079 | 0.0154 | 0.0205 | 0.0254 | 0.0204 | 1.61 |
| C a | 0.0645 | 0.3294 | 0.9960 | 0.0154 | 0.0208 | 0.0264 | 0.0209 | 1.65 |
| O a | 0.7813 | 0.8942 | 0.0254 | 0.0168 | 0.0204 | 0.0717 | 0.0363 | 2.87 |
| O a | 0.5095 | 0.3842 | 0.9713 | 0.0162 | 0.0219 | 0.1064 | 0.0482 | 3.80 |
| O a | 0.5966 | 0.6863 | 0.0150 | 0.0207 | 0.0243 | 0.0556 | 0.0335 | 2.65 |
| O a | 0.1680 | 0.7449 | 0.9238 | 0.0167 | 0.0239 | 0.0406 | 0.0271 | 2.14 |
| O a | 0.8374 | 0.7499 | 0.1372 | 0.0174 | 0.0224 | 0.0527 | 0.0309 | 2.44 |
| O a | 0.6832 | 0.1763 | 0.9833 | 0.0209 | 0.0232 | 0.0430 | 0.0290 | 2.29 |
| O a | 0.7671 | 0.6723 | 0.8646 | 0.0175 | 0.0278 | 0.0374 | 0.0276 | 2.18 |
| O a | 0.5033 | 0.2461 | 0.1275 | 0.0176 | 0.0265 | 0.0415 | 0.0285 | 2.25 |
| O a | 0.0073 | 0.4736 | 0.9982 | 0.0152 | 0.0202 | 0.0286 | 0.0214 | 1.69 |
| O a | 0.2665 | 0.9729 | 0.0062 | 0.0153 | 0.0195 | 0.0306 | 0.0218 | 1.72 |
| O a | 0.0779 | 0.2504 | 0.9219 | 0.0164 | 0.0276 | 0.0885 | 0.0442 | 3.49 |
| O a | 0.4375 | 0.1743 | 0.8635 | 0.0191 | 0.0208 | 0.0484 | 0.0294 | 2.32 |
| O a | 0.1029 | 0.2877 | 0.0794 | 0.0171 | 0.0239 | 0.0392 | 0.0267 | 2.11 |
| O a | 0.2004 | 0.7885 | 0.0820 | 0.0167 | 0.0272 | 0.0698 | 0.0379 | 2.99 |
| O a | 0.4727 | 0.8540 | 0.8563 | 0.0163 | 0.0212 | 0.0264 | 0.0213 | 1.68 |
| O a | 0.8022 | 0.4340 | 0.1469 | 0.0163 | 0.0215 | 0.0276 | 0.0218 | 1.72 |
| Sn a | 0.5904 | 0.7260 | 0.6377 | 0.0211 | 0.0450 | 0.0490 | 0.0384 | 3.03 |
| Sn a | 0.7821 | 0.1936 | 0.1404 | 0.0165 | 0.0193 | 0.0261 | 0.0207 | 1.63 |
| Sn a | 0.2903 | 0.1222 | 0.1464 | 0.0137 | 0.0180 | 0.0236 | 0.0185 | 1.46 |
| Sn a | 0.9865 | 0.5411 | 0.8549 | 0.0130 | 0.0197 | 0.0235 | 0.0187 | 1.48 |
| Sn a | 0.4912 | 0.6162 | 0.8584 | 0.0159 | 0.0202 | 0.0274 | 0.0212 | 1.67 |
| Sn a | 0.8023 | 0.9531 | 0.5606 | 0.0291 | 0.0340 | 0.0433 | 0.0355 | 2.80 |
| Sn a | 0.4875 | 0.1617 | 0.4466 | 0.0252 | 0.0318 | 0.0377 | 0.0316 | 2.49 |
| Sn a | 0.2884 | 0.9468 | 0.5661 | 0.0264 | 0.0356 | 0.0411 | 0.0344 | 2.71 |
| Sn a | 0.5934 | 0.2061 | 0.6644 | 0.0246 | 0.0472 | 0.0610 | 0.0443 | 3.50 |
| Sn a | 0.6917 | 0.3892 | 0.3626 | 0.0205 | 0.0371 | 0.0458 | 0.0345 | 2.72 |
| Sn a | 0.0354 | 0.5692 | 0.1552 | 0.0155 | 0.0183 | 0.0243 | 0.0194 | 1.53 |
| Sn a | 0.5272 | 0.4934 | 0.1162 | 0.0176 | 0.0250 | 0.0300 | 0.0242 | 1.91 |
| Sn a | 0.7461 | 0.9297 | 0.8790 | 0.0183 | 0.0235 | 0.0288 | 0.0235 | 1.86 |
| Sn a | 0.2374 | 0.9809 | 0.8466 | 0.0159 | 0.0196 | 0.0250 | 0.0202 | 1.60 |
| Sn a | 0.9891 | 0.1715 | 0.4444 | 0.0274 | 0.0337 | 0.0389 | 0.0333 | 2.63 |
| Sn a | 0.0754 | 0.7081 | 0.6395 | 0.0210 | 0.0388 | 0.0461 | 0.0353 | 2.79 |
| Sn a | 0.9736 | 0.6694 | 0.4262 | 0.0239 | 0.0334 | 0.0420 | 0.0331 | 2.61 |
| Sn a | 0.4817 | 0.6801 | 0.4267 | 0.0226 | 0.0405 | 0.0472 | 0.0368 | 2.90 |
| Sn a | 0.7913 | 0.4342 | 0.5743 | 0.0218 | 0.0318 | 0.0419 | 0.0318 | 2.51 |
| Sn a | 0.3101 | 0.4379 | 0.5774 | 0.0257 | 0.0373 | 0.0441 | 0.0357 | 2.82 |
| Pb a | 0.1784 | 0.9052 | 0.3345 | 0.0253 | 0.0362 | 0.0545 | 0.0387 | 3.05 |
| Pb a | 0.2034 | 0.3916 | 0.3528 | 0.0202 | 0.0381 | 0.0430 | 0.0338 | 2.67 |
| Pb a | 0.6858 | 0.9032 | 0.3314 | 0.0267 | 0.0470 | 0.0519 | 0.0419 | 3.31 |
| Pb a | 0.0973 | 0.2238 | 0.6757 | 0.0269 | 0.0415 | 0.0632 | 0.0439 | 3.46 |

| T (K) | Mean U of C | Mean U of O | Mean U of Sn | Mean U of Pb |
| --- | --- | --- | --- | --- |
| 0 | 0.0036 | 0.0051 | 0.0023 | 0.0022 |
| 100 | 0.0088 | 0.0116 | 0.0101 | 0.0134 |
| 200 | 0.0158 | 0.0208 | 0.0198 | 0.0264 |
| 300 | 0.0229 | 0.0303 | 0.0296 | 0.0396 |
| 400 | 0.0301 | 0.0400 | 0.0393 | 0.0527 |
| 600 | 0.0447 | 0.0596 | 0.0589 | 0.0790 |
| 900 | 0.0666 | 0.0890 | 0.0884 | 0.1185 |

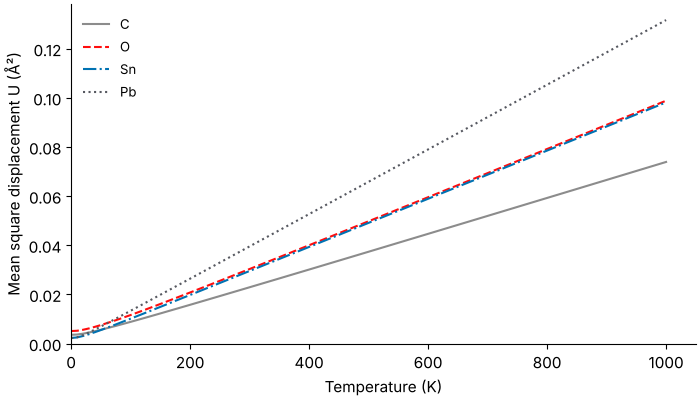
The harmonic mean square displacement along one direction in ordering F1-17, averaged over directions and over each element's atoms. What remains at 0 K is zero-point motion.

#### The strongest X-ray line, worked through

For 0 0 1, d = 14.2151 Å, so 2θ = 6.21° and sin θ/λ = 0.0352 per Å. Each element's sum is over its atoms in the calculated cell of 44, and holds their phases and thermal factors.

| Element | f (electrons) | Sum, real part | Imaginary part |
| --- | --- | --- | --- |
| C | 5.87 | 3.858 | 0.013 |
| O | 7.90 | 13.329 | 0.017 |
| Sn | 49.46 | −4.647 | −1.768 |
| Pb | 81.35 | −2.043 | 1.636 |

Adding f times each sum gives |F| = 271.9 electrons. The line's strength is |F|² times the number of equivalent reflections, 2, times the Lorentz and polarisation factor (1 + cos²2θ)/(sin²θ·cos θ) = 678.1. Neutrons have the same form without the factor 1 + cos²2θ.

#### Lines

From 2θ = 3.1° to 70°, 219 distinct reflections reach 1% of the strongest for X-rays or for neutrons. These are the 150 strongest. Reflections that overlap are listed apart.

| h k l | d (Å) | 2θ (°) | Equivalents | X-ray F (electrons) | X-ray strength (strongest = 100) | Neutron F (fm) | Neutron strength (strongest = 100) |
| --- | --- | --- | --- | --- | --- | --- | --- |
| 0 0 1 | 14.2151 | 6.21 | 2 | 271.9 | 100.0 | 55.0 | 100.0 |
| 1 0 −1 | 7.2811 | 12.15 | 2 | 38.8 | 0.5 | 15.2 | 2.0 |
| 0 0 2 | 7.1075 | 12.44 | 2 | 78.8 | 2.1 | 63.9 | 33.8 |
| 0 1 1 | 6.9513 | 12.72 | 2 | 71.9 | 1.6 | 10.9 | 0.9 |
| 0 1 −2 | 6.0626 | 14.60 | 2 | 142.7 | 4.9 | 16.4 | 1.6 |
| 1 0 −2 | 5.9164 | 14.96 | 2 | 90.0 | 1.9 | 17.2 | 1.7 |
| 1 1 −1 | 5.7486 | 15.40 | 2 | 63.1 | 0.9 | 18.8 | 1.9 |
| 1 1 0 | 5.4857 | 16.14 | 2 | 76.0 | 1.1 | 24.1 | 2.9 |
| 1 −1 1 | 5.1213 | 17.30 | 2 | 54.2 | 0.5 | 19.2 | 1.6 |
| 0 1 2 | 5.1084 | 17.35 | 2 | 191.9 | 6.2 | 17.8 | 1.4 |
| 0 0 3 | 4.7384 | 18.71 | 2 | 62.8 | 0.6 | 25.7 | 2.5 |
| 0 1 −3 | 4.5096 | 19.67 | 2 | 170.0 | 3.8 | 12.0 | 0.5 |
| 0 2 −1 | 4.4166 | 20.09 | 2 | 57.7 | 0.4 | 48.5 | 7.6 |
| 0 2 0 | 4.3907 | 20.21 | 2 | 47.2 | 0.3 | 46.0 | 6.8 |
| 0 2 −2 | 4.0637 | 21.85 | 2 | 251.9 | 6.7 | 8.1 | 0.2 |
| 0 2 1 | 4.0039 | 22.18 | 2 | 267.8 | 7.3 | 4.7 | 0.1 |
| −1 1 3 | 3.8273 | 23.22 | 2 | 142.0 | 1.9 | 34.1 | 2.8 |
| 2 0 −1 | 3.7559 | 23.67 | 2 | 75.0 | 0.5 | 38.8 | 3.5 |
| 2 0 −2 | 3.6405 | 24.43 | 2 | 188.5 | 3.0 | 20.0 | 0.9 |
| 2 0 0 | 3.6221 | 24.56 | 2 | 238.2 | 4.7 | 48.8 | 5.2 |
| 0 0 4 | 3.5538 | 25.04 | 2 | 633.6 | 31.8 | 83.1 | 14.6 |
| 0 2 −3 | 3.5412 | 25.13 | 2 | 127.1 | 1.3 | 32.1 | 2.2 |
| 1 1 −4 | 3.5194 | 25.29 | 2 | 51.9 | 0.2 | 28.4 | 1.7 |
| 0 1 −4 | 3.5129 | 25.33 | 2 | 66.2 | 0.3 | 28.2 | 1.6 |
| 0 2 2 | 3.4756 | 25.61 | 2 | 177.1 | 2.4 | 38.2 | 2.9 |
| 2 1 −1 | 3.4608 | 25.72 | 2 | 280.8 | 5.9 | 58.5 | 6.9 |
| −2 1 1 | 3.4458 | 25.83 | 2 | 183.3 | 2.5 | 50.0 | 5.0 |
| 2 1 −2 | 3.4244 | 26.00 | 2 | 107.0 | 0.8 | 37.9 | 2.8 |
| 2 −1 0 | 3.3947 | 26.23 | 2 | 299.4 | 6.4 | 57.7 | 6.4 |
| 2 0 −3 | 3.3349 | 26.71 | 2 | 185.4 | 2.4 | 66.0 | 8.1 |
| 2 0 1 | 3.3068 | 26.94 | 2 | 159.0 | 1.7 | 8.1 | 0.1 |
| −2 1 2 | 3.3048 | 26.96 | 2 | 81.3 | 0.4 | 39.3 | 2.8 |
| 2 1 0 | 3.3040 | 26.96 | 2 | 278.4 | 5.2 | 65.5 | 7.8 |
| 2 1 −3 | 3.2114 | 27.76 | 2 | 173.1 | 1.9 | 35.2 | 2.1 |
| 2 −1 1 | 3.1746 | 28.09 | 2 | 248.5 | 3.8 | 67.8 | 7.8 |
| −1 1 4 | 3.1537 | 28.28 | 2 | 48.6 | 0.1 | 35.4 | 2.1 |
| 0 1 4 | 3.1119 | 28.66 | 2 | 262.9 | 4.1 | 61.7 | 6.2 |
| −2 1 3 | 3.0317 | 29.44 | 2 | 216.5 | 2.6 | 21.7 | 0.7 |
| 0 2 −4 | 3.0313 | 29.44 | 2 | 645.6 | 23.4 | 92.6 | 13.3 |
| 2 1 1 | 3.0204 | 29.55 | 2 | 101.4 | 0.6 | 52.2 | 4.2 |
| 1 −2 3 | 2.9907 | 29.85 | 2 | 158.8 | 1.4 | 33.2 | 1.7 |
| 0 2 3 | 2.9737 | 30.03 | 2 | 609.2 | 20.0 | 92.2 | 12.7 |
| 2 0 −4 | 2.9582 | 30.19 | 2 | 258.8 | 3.6 | 69.8 | 7.2 |
| 1 2 2 | 2.9548 | 30.22 | 2 | 146.9 | 1.1 | 33.7 | 1.7 |
| 2 0 2 | 2.9288 | 30.50 | 2 | 200.1 | 2.1 | 20.9 | 0.6 |
| 0 3 0 | 2.9271 | 30.52 | 2 | 180.8 | 1.7 | 27.0 | 1.1 |
| 1 1 −5 | 2.9191 | 30.60 | 2 | 90.5 | 0.4 | 42.3 | 2.6 |
| 2 1 −4 | 2.9044 | 30.76 | 2 | 243.5 | 3.0 | 13.7 | 0.3 |
| 0 3 −2 | 2.8887 | 30.93 | 2 | 321.0 | 5.2 | 50.4 | 3.6 |
| 2 2 −2 | 2.8743 | 31.09 | 2 | 633.6 | 20.1 | 66.7 | 6.2 |
| 2 −1 2 | 2.8680 | 31.16 | 2 | 88.5 | 0.4 | 43.8 | 2.7 |
| 2 2 −1 | 2.8626 | 31.22 | 2 | 698.6 | 24.2 | 121.2 | 20.4 |
| 0 1 −5 | 2.8537 | 31.32 | 2 | 230.4 | 2.6 | 63.2 | 5.5 |
| 2 −2 0 | 2.8483 | 31.38 | 2 | 661.4 | 21.4 | 115.9 | 18.5 |
| −2 2 1 | 2.8457 | 31.41 | 2 | 643.3 | 20.2 | 67.7 | 6.3 |
| 2 2 −3 | 2.7741 | 32.24 | 2 | 279.3 | 3.6 | 70.2 | 6.4 |
| 0 3 1 | 2.7735 | 32.25 | 2 | 223.3 | 2.3 | 43.9 | 2.5 |
| 2 2 0 | 2.7428 | 32.62 | 2 | 356.2 | 5.7 | 34.3 | 1.5 |
| 2 −2 1 | 2.7427 | 32.62 | 2 | 250.5 | 2.8 | 24.4 | 0.8 |
| −2 2 2 | 2.7358 | 32.71 | 2 | 395.8 | 7.0 | 84.1 | 9.0 |
| −2 1 4 | 2.7122 | 33.00 | 2 | 242.5 | 2.6 | 7.3 | 0.1 |
| 0 3 −3 | 2.7092 | 33.04 | 2 | 184.6 | 1.5 | 38.5 | 1.9 |
| −1 1 5 | 2.6470 | 33.84 | 2 | 112.0 | 0.5 | 38.1 | 1.7 |
| 0 2 −5 | 2.6010 | 34.45 | 2 | 505.1 | 10.2 | 86.3 | 8.6 |
| 2 0 −5 | 2.5947 | 34.54 | 2 | 588.6 | 13.8 | 69.9 | 5.6 |
| 2 2 −4 | 2.5928 | 34.57 | 2 | 232.2 | 2.1 | 55.3 | 3.5 |
| 2 1 −5 | 2.5818 | 34.72 | 2 | 241.0 | 2.3 | 32.4 | 1.2 |
| 2 0 3 | 2.5683 | 34.91 | 2 | 580.8 | 13.1 | 94.8 | 10.1 |
| 2 −2 2 | 2.5607 | 35.01 | 2 | 250.1 | 2.4 | 16.0 | 0.3 |
| 0 2 4 | 2.5542 | 35.11 | 2 | 561.5 | 12.1 | 91.2 | 9.3 |
| −2 2 3 | 2.5513 | 35.15 | 2 | 149.8 | 0.9 | 44.1 | 2.2 |
| 2 −1 3 | 2.5497 | 35.17 | 2 | 245.3 | 2.3 | 7.9 | 0.1 |
| 3 1 −2 | 2.4149 | 37.20 | 2 | 137.7 | 0.6 | 44.0 | 1.9 |
| 3 0 0 | 2.4147 | 37.20 | 2 | 59.4 | 0.1 | 40.7 | 1.7 |
| 2 2 −5 | 2.3739 | 37.87 | 2 | 303.8 | 3.0 | 30.1 | 0.9 |
| 0 0 6 | 2.3692 | 37.95 | 2 | 260.3 | 2.2 | 56.5 | 3.1 |
| 2 −2 3 | 2.3442 | 38.37 | 2 | 329.3 | 3.4 | 47.0 | 2.1 |
| −2 2 4 | 2.3342 | 38.54 | 2 | 306.6 | 2.9 | 30.1 | 0.9 |
| 2 2 2 | 2.3288 | 38.63 | 2 | 323.9 | 3.3 | 46.6 | 2.0 |
| 2 −3 0 | 2.3206 | 38.77 | 2 | 169.7 | 0.9 | 42.2 | 1.7 |
| 2 0 −6 | 2.2781 | 39.53 | 2 | 531.7 | 8.4 | 83.6 | 6.3 |
| 2 −1 4 | 2.2589 | 39.88 | 2 | 309.8 | 2.8 | 49.0 | 2.1 |
| 2 0 4 | 2.2557 | 39.94 | 2 | 524.8 | 8.0 | 75.1 | 5.0 |
| 0 2 −6 | 2.2548 | 39.95 | 2 | 354.3 | 3.6 | 50.3 | 2.2 |
| 0 4 −1 | 2.2287 | 40.44 | 2 | 584.2 | 9.6 | 81.7 | 5.8 |
| 0 2 5 | 2.2174 | 40.65 | 2 | 413.6 | 4.7 | 55.9 | 2.7 |
| 2 3 −4 | 2.2092 | 40.81 | 2 | 123.6 | 0.4 | 49.4 | 2.1 |
| 0 4 −2 | 2.2083 | 40.83 | 2 | 395.2 | 4.3 | 75.7 | 4.9 |
| 0 4 0 | 2.1953 | 41.08 | 2 | 505.7 | 6.9 | 86.6 | 6.3 |
| 3 2 −1 | 2.1587 | 41.81 | 2 | 133.0 | 0.5 | 48.5 | 1.9 |
| 2 2 −6 | 2.1514 | 41.96 | 2 | 253.9 | 1.7 | 39.4 | 1.3 |
| 3 −2 0 | 2.1510 | 41.97 | 2 | 129.1 | 0.4 | 49.8 | 2.0 |
| 3 0 −5 | 2.1413 | 42.17 | 2 | 107.5 | 0.3 | 51.7 | 2.1 |
| 1 4 −2 | 2.1385 | 42.23 | 2 | 150.5 | 0.6 | 59.3 | 2.8 |
| 1 4 −1 | 2.1317 | 42.37 | 2 | 226.5 | 1.3 | 67.6 | 3.6 |
| 1 1 −7 | 2.1306 | 42.39 | 2 | 174.2 | 0.8 | 47.9 | 1.8 |
| 1 −4 1 | 2.1287 | 42.43 | 2 | 226.4 | 1.3 | 67.3 | 3.6 |
| 1 −4 0 | 2.1237 | 42.53 | 2 | 124.6 | 0.4 | 53.9 | 2.3 |
| −2 3 3 | 2.1111 | 42.80 | 2 | 104.5 | 0.3 | 57.2 | 2.6 |
| 2 3 −5 | 2.0815 | 43.44 | 2 | 112.3 | 0.3 | 60.5 | 2.8 |
| 0 0 7 | 2.0307 | 44.58 | 2 | 264.1 | 1.6 | 74.1 | 4.0 |
| 2 1 −7 | 2.0300 | 44.60 | 2 | 229.5 | 1.2 | 53.5 | 2.1 |
| 0 3 −6 | 2.0209 | 44.81 | 2 | 370.4 | 3.1 | 54.3 | 2.1 |
| 2 0 5 | 1.9946 | 45.44 | 2 | 285.7 | 1.8 | 38.2 | 1.0 |
| −2 3 4 | 1.9723 | 45.98 | 2 | 67.1 | 0.1 | 51.4 | 1.8 |
| 0 2 6 | 1.9486 | 46.57 | 2 | 251.1 | 1.3 | 54.2 | 2.0 |
| 2 −3 4 | 1.9151 | 47.43 | 2 | 144.3 | 0.4 | 53.5 | 1.9 |
| −2 1 7 | 1.9009 | 47.81 | 2 | 263.4 | 1.3 | 54.7 | 1.9 |
| 4 0 −2 | 1.8780 | 48.43 | 2 | 646.2 | 7.8 | 129.2 | 10.5 |
| 4 0 −3 | 1.8643 | 48.81 | 2 | 473.4 | 4.1 | 70.8 | 3.1 |
| 4 0 0 | 1.8111 | 50.34 | 2 | 301.1 | 1.6 | 79.8 | 3.8 |
| 0 2 −8 | 1.7564 | 52.02 | 2 | 371.7 | 2.2 | 62.8 | 2.2 |
| 0 2 7 | 1.7322 | 52.81 | 2 | 342.1 | 1.8 | 63.0 | 2.2 |
| 2 4 −6 | 1.7071 | 53.65 | 2 | 403.3 | 2.4 | 70.3 | 2.6 |
| 2 −4 4 | 1.6905 | 54.21 | 2 | 373.2 | 2.0 | 53.1 | 1.5 |
| 2 4 2 | 1.6761 | 54.72 | 2 | 349.9 | 1.7 | 46.8 | 1.1 |
| −2 4 4 | 1.6747 | 54.77 | 2 | 422.2 | 2.5 | 73.2 | 2.8 |
| 4 0 2 | 1.6534 | 55.54 | 2 | 372.4 | 1.9 | 59.4 | 1.8 |
| 2 0 −9 | 1.6126 | 57.07 | 2 | 339.1 | 1.5 | 70.1 | 2.4 |
| 2 4 −7 | 1.6094 | 57.19 | 2 | 368.4 | 1.7 | 61.9 | 1.8 |
| 4 2 −6 | 1.6057 | 57.33 | 2 | 362.1 | 1.7 | 53.4 | 1.4 |
| 0 1 −9 | 1.6037 | 57.41 | 2 | 373.5 | 1.8 | 54.8 | 1.4 |
| 2 0 7 | 1.5999 | 57.56 | 2 | 331.2 | 1.4 | 87.8 | 3.7 |
| 2 −4 5 | 1.5939 | 57.80 | 2 | 411.7 | 2.1 | 91.6 | 4.0 |
| 4 −2 2 | 1.5873 | 58.06 | 2 | 305.2 | 1.2 | 58.5 | 1.6 |
| 4 2 1 | 1.5861 | 58.11 | 2 | 310.0 | 1.2 | 60.4 | 1.7 |
| 4 3 −4 | 1.5818 | 58.28 | 2 | 214.0 | 0.6 | 60.9 | 1.7 |
| −4 3 1 | 1.5815 | 58.30 | 2 | 200.4 | 0.5 | 69.2 | 2.2 |
| 0 0 9 | 1.5795 | 58.38 | 2 | 329.7 | 1.3 | 66.0 | 2.0 |
| −2 4 5 | 1.5773 | 58.46 | 2 | 435.5 | 2.3 | 72.5 | 2.4 |
| 2 4 3 | 1.5770 | 58.48 | 2 | 501.3 | 3.1 | 108.7 | 5.5 |
| −4 3 2 | 1.5763 | 58.51 | 2 | 181.3 | 0.4 | 59.2 | 1.6 |
| 4 0 −7 | 1.5744 | 58.58 | 2 | 208.7 | 0.5 | 60.0 | 1.7 |
| 4 2 −7 | 1.5320 | 60.37 | 2 | 461.0 | 2.4 | 84.4 | 3.2 |
| −4 2 6 | 1.5158 | 61.08 | 2 | 495.2 | 2.7 | 90.7 | 3.6 |
| 4 0 −8 | 1.4791 | 62.77 | 2 | 255.5 | 0.7 | 70.5 | 2.1 |
| 2 −2 8 | 1.4467 | 64.34 | 2 | 264.3 | 0.7 | 65.2 | 1.7 |
| 2 2 7 | 1.4340 | 64.98 | 2 | 264.0 | 0.7 | 67.5 | 1.8 |
| 4 −2 4 | 1.4340 | 64.98 | 2 | 389.5 | 1.5 | 78.7 | 2.5 |
| 4 4 −2 | 1.4313 | 65.12 | 2 | 347.4 | 1.2 | 80.8 | 2.6 |
| 4 2 3 | 1.4296 | 65.21 | 2 | 432.9 | 1.8 | 88.4 | 3.1 |
| 4 −4 0 | 1.4241 | 65.49 | 2 | 267.4 | 0.7 | 64.1 | 1.6 |
| 0 0 10 | 1.4215 | 65.62 | 2 | 371.5 | 1.3 | 69.3 | 1.9 |
| 0 6 −5 | 1.4041 | 66.54 | 2 | 242.8 | 0.5 | 73.8 | 2.1 |
| 0 4 −9 | 1.4026 | 66.62 | 2 | 227.7 | 0.5 | 68.0 | 1.8 |
| 0 6 2 | 1.3868 | 67.49 | 2 | 181.2 | 0.3 | 65.3 | 1.6 |
| 2 6 −2 | 1.3822 | 67.74 | 2 | 381.8 | 1.3 | 85.2 | 2.7 |
| 2 −6 1 | 1.3773 | 68.01 | 2 | 321.8 | 0.9 | 73.5 | 2.0 |
| 0 4 7 | 1.3765 | 68.06 | 2 | 233.0 | 0.5 | 67.3 | 1.7 |
| 2 −6 0 | 1.3754 | 68.12 | 2 | 366.1 | 1.2 | 69.3 | 1.8 |

### Ordering F1-1

DFT's static cell, in P1, has a = 7.478, b = 8.844 and c = 14.624 Å, with α = 99.1°, β = 103.6° and γ = 90.0°. The thermal strain comes from the learned potential's phonons in twelve strained cells. To first order it is the elastic compliance times Σ E·γ/V, where E is a mode's energy with its zero-point part, γ its Grüneisen tensor and V the volume. At 300 K that gives 0.68%, 0.63% and −0.21% along a, b and c. The cell then has a = 7.532, b = 8.900 and c = 14.595 Å, with α = 99.0°, β = 102.8° and γ = 89.9°, which is 1.6% larger in volume. The fractional coordinates are left as DFT's.

#### Thermal motion

An atom of mass m has U = Σ E·e·e*/(m·ω²), averaged over the mesh's wave vectors and summed over the branches, where E is a mode's energy with its zero-point part and e the atom's part of its eigenvector. These come from the learned potential's harmonic phonons, on a mesh of 10×8×4. A finite mesh misses a little of the longest waves' motion. At 300 K the distinct sites have the following, in Å², with B = 8π²U for the mean.

| Element and Wyckoff letter | x | y | z | Least U | Middle | Greatest | Mean U | B |
| --- | --- | --- | --- | --- | --- | --- | --- | --- |
| C a | 0.5444 | 0.2458 | 0.9415 | 0.0144 | 0.0182 | 0.0410 | 0.0246 | 1.94 |
| C a | 0.7528 | 0.7753 | 0.0590 | 0.0143 | 0.0176 | 0.0382 | 0.0234 | 1.85 |
| C a | 0.2220 | 0.8327 | 0.0102 | 0.0154 | 0.0202 | 0.0241 | 0.0199 | 1.57 |
| C a | 0.0677 | 0.3318 | 0.9946 | 0.0156 | 0.0197 | 0.0254 | 0.0202 | 1.60 |
| O a | 0.7955 | 0.8925 | 0.0264 | 0.0167 | 0.0201 | 0.0683 | 0.0350 | 2.76 |
| O a | 0.5102 | 0.3834 | 0.9730 | 0.0164 | 0.0211 | 0.0929 | 0.0435 | 3.43 |
| O a | 0.6126 | 0.6833 | 0.0159 | 0.0206 | 0.0227 | 0.0496 | 0.0310 | 2.45 |
| O a | 0.1810 | 0.7477 | 0.9255 | 0.0167 | 0.0232 | 0.0398 | 0.0266 | 2.10 |
| O a | 0.8480 | 0.7489 | 0.1400 | 0.0165 | 0.0220 | 0.0494 | 0.0293 | 2.31 |
| O a | 0.6832 | 0.1746 | 0.9844 | 0.0199 | 0.0236 | 0.0410 | 0.0282 | 2.23 |
| O a | 0.7802 | 0.6773 | 0.8617 | 0.0169 | 0.0270 | 0.0355 | 0.0265 | 2.09 |
| O a | 0.5059 | 0.2483 | 0.1326 | 0.0174 | 0.0251 | 0.0401 | 0.0275 | 2.17 |
| O a | 0.0127 | 0.4764 | 0.9970 | 0.0155 | 0.0194 | 0.0284 | 0.0211 | 1.66 |
| O a | 0.2705 | 0.9773 | 0.0069 | 0.0154 | 0.0194 | 0.0299 | 0.0215 | 1.70 |
| O a | 0.0781 | 0.2509 | 0.9198 | 0.0169 | 0.0262 | 0.0833 | 0.0421 | 3.33 |
| O a | 0.4430 | 0.1772 | 0.8624 | 0.0188 | 0.0202 | 0.0470 | 0.0287 | 2.26 |
| O a | 0.1073 | 0.2913 | 0.0793 | 0.0163 | 0.0233 | 0.0379 | 0.0258 | 2.04 |
| O a | 0.2193 | 0.7895 | 0.0857 | 0.0163 | 0.0274 | 0.0663 | 0.0367 | 2.90 |
| O a | 0.4843 | 0.8570 | 0.8590 | 0.0160 | 0.0202 | 0.0261 | 0.0208 | 1.64 |
| O a | 0.8058 | 0.4311 | 0.1478 | 0.0166 | 0.0199 | 0.0262 | 0.0209 | 1.65 |
| Sn a | 0.5676 | 0.7319 | 0.6367 | 0.0206 | 0.0440 | 0.0521 | 0.0389 | 3.07 |
| Sn a | 0.7826 | 0.1920 | 0.1428 | 0.0155 | 0.0199 | 0.0247 | 0.0200 | 1.58 |
| Sn a | 0.2891 | 0.1251 | 0.1491 | 0.0129 | 0.0187 | 0.0223 | 0.0180 | 1.42 |
| Sn a | 0.0013 | 0.5467 | 0.8536 | 0.0133 | 0.0182 | 0.0220 | 0.0179 | 1.41 |
| Sn a | 0.5062 | 0.6192 | 0.8587 | 0.0166 | 0.0188 | 0.0260 | 0.0205 | 1.61 |
| Sn a | 0.2064 | 0.3884 | 0.3597 | 0.0196 | 0.0403 | 0.0424 | 0.0341 | 2.69 |
| Sn a | 0.7912 | 0.9449 | 0.5562 | 0.0282 | 0.0332 | 0.0431 | 0.0348 | 2.75 |
| Sn a | 0.4770 | 0.1559 | 0.4467 | 0.0246 | 0.0323 | 0.0374 | 0.0314 | 2.48 |
| Sn a | 0.2602 | 0.9442 | 0.5599 | 0.0252 | 0.0343 | 0.0414 | 0.0336 | 2.66 |
| Sn a | 0.6706 | 0.3947 | 0.3629 | 0.0209 | 0.0383 | 0.0452 | 0.0348 | 2.75 |
| Sn a | 0.0433 | 0.5615 | 0.1589 | 0.0154 | 0.0183 | 0.0231 | 0.0189 | 1.50 |
| Sn a | 0.5332 | 0.4954 | 0.1192 | 0.0172 | 0.0247 | 0.0277 | 0.0232 | 1.83 |
| Sn a | 0.7571 | 0.9327 | 0.8795 | 0.0172 | 0.0218 | 0.0293 | 0.0228 | 1.80 |
| Sn a | 0.2458 | 0.9806 | 0.8459 | 0.0149 | 0.0201 | 0.0234 | 0.0195 | 1.54 |
| Sn a | 0.9701 | 0.1759 | 0.4373 | 0.0284 | 0.0355 | 0.0393 | 0.0344 | 2.72 |
| Sn a | 0.0604 | 0.7023 | 0.6383 | 0.0202 | 0.0353 | 0.0422 | 0.0326 | 2.57 |
| Sn a | 0.9683 | 0.6651 | 0.4208 | 0.0223 | 0.0348 | 0.0381 | 0.0317 | 2.51 |
| Sn a | 0.4580 | 0.6821 | 0.4243 | 0.0224 | 0.0387 | 0.0451 | 0.0354 | 2.79 |
| Sn a | 0.7718 | 0.4366 | 0.5753 | 0.0216 | 0.0328 | 0.0401 | 0.0315 | 2.49 |
| Sn a | 0.2945 | 0.4350 | 0.5776 | 0.0248 | 0.0348 | 0.0438 | 0.0345 | 2.72 |
| Pb a | 0.1640 | 0.9097 | 0.3269 | 0.0259 | 0.0382 | 0.0555 | 0.0399 | 3.15 |
| Pb a | 0.6717 | 0.8994 | 0.3263 | 0.0266 | 0.0444 | 0.0536 | 0.0415 | 3.28 |
| Pb a | 0.5801 | 0.1971 | 0.6741 | 0.0240 | 0.0464 | 0.0576 | 0.0427 | 3.37 |
| Pb a | 0.0717 | 0.2186 | 0.6729 | 0.0266 | 0.0375 | 0.0509 | 0.0384 | 3.03 |

| T (K) | Mean U of C | Mean U of O | Mean U of Sn | Mean U of Pb |
| --- | --- | --- | --- | --- |
| 0 | 0.0035 | 0.0051 | 0.0022 | 0.0023 |
| 100 | 0.0085 | 0.0112 | 0.0098 | 0.0137 |
| 200 | 0.0152 | 0.0199 | 0.0190 | 0.0271 |
| 300 | 0.0220 | 0.0291 | 0.0284 | 0.0406 |
| 400 | 0.0289 | 0.0383 | 0.0378 | 0.0541 |
| 600 | 0.0429 | 0.0570 | 0.0567 | 0.0811 |
| 900 | 0.0639 | 0.0852 | 0.0850 | 0.1217 |

#### The strongest X-ray line, worked through

For 0 0 1, d = 14.0530 Å, so 2θ = 6.28° and sin θ/λ = 0.0356 per Å. Each element's sum is over its atoms in the calculated cell of 44, and holds their phases and thermal factors.

| Element | f (electrons) | Sum, real part | Imaginary part |
| --- | --- | --- | --- |
| C | 5.87 | 3.855 | 0.033 |
| O | 7.90 | 13.270 | 0.091 |
| Sn | 49.45 | −4.830 | 0.047 |
| Pb | 81.34 | −1.846 | −0.001 |

Adding f times each sum gives |F| = 261.6 electrons. The line's strength is |F|² times the number of equivalent reflections, 2, times the Lorentz and polarisation factor (1 + cos²2θ)/(sin²θ·cos θ) = 662.7. Neutrons have the same form without the factor 1 + cos²2θ.

#### Lines

From 2θ = 3.1° to 70°, 221 distinct reflections reach 1% of the strongest for X-rays or for neutrons. These are the 150 strongest. Reflections that overlap are listed apart.

| h k l | d (Å) | 2θ (°) | Equivalents | X-ray F (electrons) | X-ray strength (strongest = 100) | Neutron F (fm) | Neutron strength (strongest = 100) |
| --- | --- | --- | --- | --- | --- | --- | --- |
| 0 0 1 | 14.0530 | 6.28 | 2 | 261.6 | 100.0 | 55.2 | 100.0 |
| 0 1 0 | 8.7857 | 10.06 | 2 | 56.2 | 1.8 | 4.9 | 0.3 |
| 0 1 −1 | 8.0487 | 10.98 | 2 | 65.2 | 2.0 | 6.8 | 0.5 |
| 0 0 2 | 7.0265 | 12.59 | 2 | 31.3 | 0.4 | 59.5 | 29.2 |
| 0 1 −2 | 5.9713 | 14.82 | 2 | 158.2 | 6.5 | 17.2 | 1.8 |
| 1 −1 0 | 5.7297 | 15.45 | 2 | 36.0 | 0.3 | 20.5 | 2.3 |
| 1 1 −1 | 5.7065 | 15.52 | 2 | 45.0 | 0.5 | 17.0 | 1.6 |
| 1 1 0 | 5.5423 | 15.98 | 2 | 33.2 | 0.2 | 20.0 | 2.1 |
| 1 −1 1 | 5.1799 | 17.10 | 2 | 44.5 | 0.4 | 19.4 | 1.7 |
| 0 1 2 | 5.1048 | 17.36 | 2 | 254.4 | 12.1 | 23.6 | 2.4 |
| 0 0 3 | 4.6843 | 18.93 | 2 | 58.1 | 0.5 | 24.0 | 2.1 |
| 0 1 −3 | 4.4376 | 19.99 | 2 | 217.1 | 6.6 | 16.3 | 0.9 |
| 0 2 −1 | 4.3972 | 20.18 | 2 | 20.2 | 0.1 | 48.9 | 7.8 |
| 0 2 0 | 4.3929 | 20.20 | 2 | 19.6 | 0.1 | 45.4 | 6.7 |
| 0 2 −2 | 4.0244 | 22.07 | 2 | 227.9 | 5.9 | 7.9 | 0.2 |
| 0 2 1 | 4.0145 | 22.12 | 2 | 272.2 | 8.4 | 2.5 | 0.0 |
| 2 0 −1 | 3.7631 | 23.62 | 2 | 69.2 | 0.5 | 39.2 | 3.7 |
| −1 1 3 | 3.7583 | 23.65 | 2 | 77.7 | 0.6 | 27.2 | 1.8 |
| 2 0 0 | 3.6709 | 24.23 | 2 | 245.5 | 5.7 | 46.7 | 5.0 |
| 2 0 −2 | 3.6002 | 24.71 | 2 | 193.5 | 3.4 | 21.2 | 1.0 |
| 0 0 4 | 3.5132 | 25.33 | 2 | 593.7 | 30.1 | 78.8 | 13.0 |
| 0 2 2 | 3.4836 | 25.55 | 2 | 175.2 | 2.6 | 38.6 | 3.1 |
| 2 1 −1 | 3.4693 | 25.66 | 2 | 299.8 | 7.5 | 59.7 | 7.3 |
| 0 1 −4 | 3.4577 | 25.74 | 2 | 120.2 | 1.2 | 34.8 | 2.5 |
| −2 1 1 | 3.4491 | 25.81 | 2 | 159.6 | 2.1 | 45.9 | 4.3 |
| 2 −1 0 | 3.4285 | 25.97 | 2 | 283.8 | 6.5 | 57.2 | 6.5 |
| 1 1 −4 | 3.4113 | 26.10 | 2 | 78.4 | 0.5 | 29.5 | 1.7 |
| 2 1 −2 | 3.3896 | 26.27 | 2 | 112.8 | 1.0 | 37.6 | 2.8 |
| 2 0 1 | 3.3723 | 26.41 | 2 | 160.2 | 2.0 | 11.7 | 0.3 |
| 2 1 0 | 3.3471 | 26.61 | 2 | 276.9 | 5.9 | 70.5 | 9.5 |
| −2 1 2 | 3.2760 | 27.20 | 2 | 130.7 | 1.3 | 45.5 | 3.8 |
| 2 0 −3 | 3.2648 | 27.29 | 2 | 143.3 | 1.5 | 61.5 | 6.9 |
| 2 −1 1 | 3.2240 | 27.65 | 2 | 307.3 | 6.7 | 75.2 | 10.0 |
| 2 1 −3 | 3.1447 | 28.36 | 2 | 264.5 | 4.7 | 43.4 | 3.2 |
| 0 1 4 | 3.0964 | 28.81 | 2 | 327.4 | 7.0 | 70.3 | 8.1 |
| −1 1 4 | 3.0935 | 28.84 | 2 | 90.4 | 0.5 | 37.9 | 2.4 |
| 2 1 1 | 3.0778 | 28.99 | 2 | 95.8 | 0.6 | 51.5 | 4.3 |
| 2 0 2 | 2.9911 | 29.85 | 2 | 201.8 | 2.5 | 22.9 | 0.8 |
| 0 2 −4 | 2.9857 | 29.90 | 2 | 672.8 | 27.2 | 95.2 | 13.9 |
| −2 1 3 | 2.9824 | 29.94 | 2 | 214.8 | 2.8 | 24.4 | 0.9 |
| 0 2 3 | 2.9763 | 30.00 | 2 | 602.7 | 21.7 | 87.8 | 11.7 |
| 0 3 0 | 2.9286 | 30.50 | 2 | 235.6 | 3.2 | 33.2 | 1.6 |
| 2 −1 2 | 2.9176 | 30.62 | 2 | 60.8 | 0.2 | 39.2 | 2.3 |
| 2 0 −4 | 2.8795 | 31.03 | 2 | 281.4 | 4.4 | 74.6 | 7.9 |
| 0 3 −2 | 2.8706 | 31.13 | 2 | 388.2 | 8.3 | 59.1 | 5.0 |
| 2 2 −1 | 2.8693 | 31.15 | 2 | 716.0 | 28.2 | 122.3 | 21.2 |
| 2 −2 0 | 2.8649 | 31.20 | 2 | 628.5 | 21.7 | 106.4 | 16.0 |
| 2 2 −2 | 2.8533 | 31.33 | 2 | 538.7 | 15.8 | 52.0 | 3.8 |
| −2 2 1 | 2.8465 | 31.40 | 2 | 700.5 | 26.5 | 82.6 | 9.5 |
| 1 1 −5 | 2.8330 | 31.55 | 2 | 96.7 | 0.5 | 42.4 | 2.5 |
| 2 1 −4 | 2.8248 | 31.65 | 2 | 231.4 | 2.8 | 14.4 | 0.3 |
| 0 1 −5 | 2.8101 | 31.82 | 2 | 249.3 | 3.3 | 67.4 | 6.2 |
| 0 3 1 | 2.7798 | 32.17 | 2 | 177.5 | 1.6 | 37.7 | 1.9 |
| 2 2 0 | 2.7712 | 32.28 | 2 | 405.1 | 8.4 | 42.9 | 2.4 |
| 2 −2 1 | 2.7693 | 32.30 | 2 | 237.1 | 2.9 | 27.8 | 1.0 |
| 1 −3 0 | 2.7523 | 32.51 | 2 | 199.9 | 2.0 | 19.9 | 0.5 |
| 2 2 −3 | 2.7284 | 32.80 | 2 | 288.7 | 4.1 | 68.4 | 6.0 |
| −2 2 2 | 2.7205 | 32.90 | 2 | 323.0 | 5.1 | 74.8 | 7.2 |
| −2 1 4 | 2.6556 | 33.72 | 2 | 265.0 | 3.3 | 9.7 | 0.1 |
| 2 0 3 | 2.6194 | 34.20 | 2 | 569.9 | 14.6 | 89.8 | 9.6 |
| −1 1 5 | 2.5965 | 34.51 | 2 | 116.0 | 0.6 | 36.8 | 1.6 |
| 2 −1 3 | 2.5918 | 34.58 | 2 | 310.3 | 4.2 | 17.7 | 0.4 |
| 2 −2 2 | 2.5900 | 34.61 | 2 | 202.5 | 1.8 | 17.1 | 0.3 |
| 2 2 1 | 2.5897 | 34.61 | 2 | 210.7 | 1.9 | 8.0 | 0.1 |
| 0 2 −5 | 2.5600 | 35.02 | 2 | 491.8 | 10.3 | 84.5 | 8.1 |
| 0 2 4 | 2.5524 | 35.13 | 2 | 558.5 | 13.2 | 94.3 | 10.1 |
| 2 2 −4 | 2.5322 | 35.42 | 2 | 270.0 | 3.0 | 62.2 | 4.3 |
| −2 2 3 | 2.5242 | 35.54 | 2 | 166.8 | 1.1 | 46.3 | 2.4 |
| 2 0 −5 | 2.5196 | 35.60 | 2 | 596.3 | 14.6 | 71.1 | 5.6 |
| 2 1 −5 | 2.5027 | 35.85 | 2 | 247.1 | 2.5 | 40.4 | 1.8 |
| 2 1 3 | 2.4358 | 36.87 | 2 | 243.6 | 2.3 | 23.5 | 0.6 |
| −3 1 1 | 2.4151 | 37.20 | 2 | 129.5 | 0.6 | 39.9 | 1.6 |
| 3 1 −2 | 2.4099 | 37.28 | 2 | 126.0 | 0.6 | 44.8 | 2.0 |
| 2 −2 3 | 2.3710 | 37.92 | 2 | 338.5 | 4.1 | 41.5 | 1.7 |
| 2 2 2 | 2.3695 | 37.94 | 2 | 290.9 | 3.0 | 44.5 | 1.9 |
| 0 0 6 | 2.3422 | 38.40 | 2 | 263.9 | 2.4 | 58.3 | 3.3 |
| 2 −3 0 | 2.3280 | 38.65 | 2 | 205.0 | 1.4 | 46.2 | 2.0 |
| 2 3 −1 | 2.3202 | 38.78 | 2 | 147.1 | 0.7 | 48.4 | 2.2 |
| 2 2 −5 | 2.3081 | 38.99 | 2 | 295.4 | 2.9 | 26.7 | 0.7 |
| −2 2 4 | 2.3009 | 39.12 | 2 | 275.0 | 2.5 | 29.7 | 0.8 |
| 2 0 4 | 2.2951 | 39.22 | 2 | 518.4 | 8.9 | 76.0 | 5.4 |
| 2 −1 4 | 2.2919 | 39.28 | 2 | 308.4 | 3.2 | 53.5 | 2.6 |
| 0 4 −1 | 2.2249 | 40.51 | 2 | 561.5 | 9.8 | 81.4 | 5.8 |
| 0 2 −6 | 2.2188 | 40.63 | 2 | 261.1 | 2.1 | 37.3 | 1.2 |
| 2 1 −6 | 2.2134 | 40.73 | 2 | 243.8 | 1.8 | 35.8 | 1.1 |
| 0 2 5 | 2.2128 | 40.74 | 2 | 385.2 | 4.5 | 49.9 | 2.2 |
| 2 0 −6 | 2.2110 | 40.78 | 2 | 484.5 | 7.2 | 77.2 | 5.2 |
| 0 4 −2 | 2.1986 | 41.02 | 2 | 341.4 | 3.5 | 65.1 | 3.6 |
| 0 4 0 | 2.1964 | 41.06 | 2 | 524.8 | 8.3 | 88.4 | 6.7 |
| 3 2 −1 | 2.1719 | 41.55 | 2 | 97.9 | 0.3 | 44.4 | 1.6 |
| 2 3 −4 | 2.1693 | 41.60 | 2 | 122.9 | 0.4 | 49.1 | 2.0 |
| 3 −2 0 | 2.1693 | 41.60 | 2 | 84.3 | 0.2 | 44.6 | 1.7 |
| 1 4 −1 | 2.1299 | 42.40 | 2 | 188.1 | 1.0 | 63.8 | 3.3 |
| 1 −4 1 | 2.1286 | 42.43 | 2 | 174.5 | 0.9 | 60.4 | 2.9 |
| 1 4 −2 | 2.1273 | 42.46 | 2 | 147.4 | 0.6 | 58.0 | 2.7 |
| 1 −4 0 | 2.1241 | 42.53 | 2 | 146.4 | 0.6 | 57.1 | 2.6 |
| −2 3 3 | 2.0972 | 43.10 | 2 | 107.3 | 0.3 | 54.3 | 2.3 |
| 3 0 −5 | 2.0913 | 43.23 | 2 | 86.8 | 0.2 | 49.3 | 1.9 |
| −2 1 6 | 2.0810 | 43.45 | 2 | 220.6 | 1.3 | 48.8 | 1.8 |
| 2 3 −5 | 2.0342 | 44.50 | 2 | 155.0 | 0.6 | 62.9 | 2.9 |
| 0 0 7 | 2.0076 | 45.13 | 2 | 307.7 | 2.3 | 81.4 | 4.8 |
| 2 3 2 | 1.9994 | 45.32 | 2 | 128.2 | 0.4 | 50.0 | 1.8 |
| 0 3 −6 | 1.9904 | 45.54 | 2 | 414.0 | 4.1 | 60.5 | 2.6 |
| 2 1 −7 | 1.9660 | 46.13 | 2 | 263.4 | 1.6 | 57.1 | 2.3 |
| −2 3 4 | 1.9540 | 46.43 | 2 | 62.1 | 0.1 | 47.9 | 1.6 |
| 0 2 6 | 1.9422 | 46.73 | 2 | 216.4 | 1.1 | 48.3 | 1.6 |
| 2 −3 4 | 1.9274 | 47.11 | 2 | 113.6 | 0.3 | 48.3 | 1.6 |
| 0 3 5 | 1.8834 | 48.28 | 2 | 316.4 | 2.1 | 52.0 | 1.7 |
| 4 0 −2 | 1.8815 | 48.33 | 2 | 595.0 | 7.4 | 119.1 | 9.1 |
| 4 0 −3 | 1.8554 | 49.06 | 2 | 445.3 | 4.0 | 66.7 | 2.8 |
| −2 1 7 | 1.8548 | 49.08 | 2 | 250.8 | 1.3 | 50.5 | 1.6 |
| 4 0 0 | 1.8354 | 49.63 | 2 | 329.6 | 2.1 | 87.6 | 4.7 |
| 2 −4 3 | 1.7855 | 51.11 | 2 | 314.8 | 1.8 | 59.8 | 2.1 |
| 4 0 1 | 1.7699 | 51.60 | 2 | 248.1 | 1.1 | 54.9 | 1.7 |
| 2 4 −5 | 1.7635 | 51.80 | 2 | 298.2 | 1.6 | 48.2 | 1.3 |
| 0 2 −8 | 1.7288 | 52.92 | 2 | 342.3 | 2.0 | 57.9 | 1.9 |
| 0 2 7 | 1.7249 | 53.05 | 2 | 335.8 | 1.9 | 62.3 | 2.1 |
| 4 2 −1 | 1.7159 | 53.35 | 2 | 310.2 | 1.6 | 51.0 | 1.4 |
| 2 −4 4 | 1.6965 | 54.01 | 2 | 346.5 | 1.9 | 45.6 | 1.1 |
| 2 4 2 | 1.6949 | 54.06 | 2 | 349.9 | 2.0 | 46.5 | 1.2 |
| 4 0 2 | 1.6862 | 54.37 | 2 | 335.7 | 1.8 | 52.0 | 1.4 |
| 2 4 −6 | 1.6707 | 54.91 | 2 | 373.7 | 2.2 | 66.0 | 2.3 |
| −2 4 4 | 1.6648 | 55.12 | 2 | 436.2 | 2.9 | 78.6 | 3.2 |
| 2 0 7 | 1.6160 | 56.94 | 2 | 293.7 | 1.2 | 79.6 | 3.1 |
| 4 −2 2 | 1.6120 | 57.09 | 2 | 308.0 | 1.4 | 63.6 | 2.0 |
| 2 −4 5 | 1.5985 | 57.62 | 2 | 344.3 | 1.7 | 80.2 | 3.1 |
| 2 4 3 | 1.5964 | 57.70 | 2 | 533.3 | 4.0 | 116.3 | 6.5 |
| −4 3 1 | 1.5884 | 58.02 | 2 | 197.9 | 0.5 | 68.8 | 2.3 |
| 0 1 −9 | 1.5814 | 58.30 | 2 | 437.5 | 2.6 | 66.7 | 2.1 |
| −4 3 2 | 1.5772 | 58.47 | 2 | 216.0 | 0.6 | 63.3 | 1.9 |
| 4 2 −6 | 1.5724 | 58.67 | 2 | 365.9 | 1.8 | 49.0 | 1.1 |
| 2 0 −9 | 1.5685 | 58.83 | 2 | 297.4 | 1.2 | 66.8 | 2.1 |
| 4 3 −4 | 1.5679 | 58.85 | 2 | 238.9 | 0.8 | 65.6 | 2.0 |
| −2 4 5 | 1.5654 | 58.95 | 2 | 406.4 | 2.2 | 69.4 | 2.2 |
| 4 2 2 | 1.5389 | 60.07 | 2 | 322.4 | 1.3 | 65.9 | 2.0 |
| 4 2 −7 | 1.4943 | 62.06 | 2 | 421.6 | 2.1 | 83.5 | 3.0 |
| −4 2 6 | 1.4912 | 62.20 | 2 | 493.5 | 2.9 | 85.5 | 3.1 |
| 4 −2 4 | 1.4588 | 63.74 | 2 | 358.7 | 1.4 | 75.6 | 2.4 |
| 4 2 3 | 1.4586 | 63.76 | 2 | 427.3 | 2.0 | 78.9 | 2.6 |
| 2 −2 8 | 1.4527 | 64.04 | 2 | 244.7 | 0.7 | 62.8 | 1.6 |
| 2 2 7 | 1.4508 | 64.14 | 2 | 291.7 | 0.9 | 65.9 | 1.8 |
| 4 0 −8 | 1.4398 | 64.69 | 2 | 220.5 | 0.5 | 61.9 | 1.6 |
| 4 4 −2 | 1.4347 | 64.95 | 2 | 360.3 | 1.4 | 75.9 | 2.3 |
| 0 6 −5 | 1.3928 | 67.16 | 2 | 240.2 | 0.6 | 74.1 | 2.1 |
| 0 4 −9 | 1.3808 | 67.82 | 2 | 260.8 | 0.7 | 69.4 | 1.8 |
| 2 6 −2 | 1.3800 | 67.86 | 2 | 379.0 | 1.4 | 87.3 | 2.9 |
| 2 −6 1 | 1.3785 | 67.95 | 2 | 285.2 | 0.8 | 68.2 | 1.8 |
| 0 4 7 | 1.3766 | 68.05 | 2 | 238.7 | 0.6 | 71.1 | 1.9 |
| 2 −6 0 | 1.3762 | 68.08 | 2 | 376.3 | 1.4 | 70.6 | 1.9 |
| 4 1 5 | 1.3608 | 68.95 | 2 | 175.5 | 0.3 | 65.2 | 1.6 |

### Limits

As a test, six supercells were drawn from the harmonic phonons' own distribution of displacements, with zero-point motion. This is the rms force that the harmonic constants miss in them, as a share of the whole, at the first of 100, 300 and 600 K where it passes 40%. The test's supercell is smaller than the phonons', and has harmonic constants of its own. A large share need not shift an element's mean frequency much.

| T (K) | All atoms of ordering F1-17 | C | O | Sn | Pb |
| --- | --- | --- | --- | --- | --- |
| 300 | 42% | 34% | 48% | 39% | 46% |

| T (K) | All atoms of ordering F1-1 | C | O | Sn | Pb |
| --- | --- | --- | --- | --- | --- |
| 300 | 34% | 26% | 38% | 35% | 46% |
| 600 | 49% | 37% | 55% | 51% | 60% |

Texture, absorption, anomalous scattering and diffuse scattering are left out. The peaks' angles have no error bar, since the learned potential's relaxed structure is too far from DFT's for their lines to be compared. Each ordering is periodic, so lines that come only from its order would be weaker, broader or absent in a disordered sample. For these phonons DFT's structure of ordering F1-17 was relaxed afresh in the learned potential, which changed it by −1.3% in volume and up to 0.37 Å in an atom's place. Only the thermal motion and expansion come from the result, which can differ from the search's structure too. For these phonons DFT's structure of ordering F1-1 was relaxed afresh in the learned potential, which changed it by −0.7% in volume and up to 0.30 Å in an atom's place. Only the thermal motion and expansion come from the result, which can differ from the search's structure too. In ordering F1-17 42% of the rms force at 300 K isn't harmonic, so its values at that temperature and above are rough. In ordering F1-1 49% of the rms force at 600 K isn't harmonic, so its values at that temperature and above are rough. For Pb in ordering F1-1 46% of the rms force isn't harmonic at 300 K, so that element's motion is rough from there. No separate long-range electric term is added to the phonons, so the splitting of longitudinal from transverse optical modes is missing at Γ and rough near it.

## Local structure and the atoms' vibrations of polymorph F1

The phonons here are calculated in the learned interatomic potential that was used for the structure search.

Total scattering and X-ray absorption fine structure see distances between atoms, blurred by vibration. Neighbours tend to move together, so the blur is less than their separate motions would give. For two atoms joined by the unit vector d, the mean square relative displacement is σ² = d·U₁·d + d·U₂·d − 2⟨(d·u₁)(d·u₂)⟩, where U is an atom's own mean square displacement and the last term is summed over all the phonons with their phases.

Polymorph F1 is an ensemble of orderings. This covers ordering F1-17 (P1, 44 atoms) and ordering F1-1 (P1, 44 atoms), which stand for 51% and 46% of its weight at 300 K, each for itself and for any uncalculated orderings that are assigned to it.

### Ordering F1-17

The phonons are the learned potential's, from a supercell of 2024 atoms and a mesh of 10×8×4 wave vectors. Distances are those of its static structure, with no thermal expansion.

#### Near contacts

Each row is a set of contacts that symmetry makes equal, in the first shell of its two elements. Two elements are listed if their shortest distance is within 1.25 times the larger of their nearest-neighbour distances. A shell ends at the widest gap in their distances that begins within 1.35 times the shortest. σ² is in Å². The last column is the share of the two atoms' separate motion at 300 K that their moving together removes.

| Pair | Length (Å) | In the primitive cell | σ² at 20 K | σ² at 100 K | σ² at 200 K | σ² at 300 K | σ² at 450 K | σ² at 600 K | Correlation |
| --- | --- | --- | --- | --- | --- | --- | --- | --- | --- |
| C–O | 1.225 | 1 | 0.0015 | 0.0015 | 0.0015 | 0.0016 | 0.0016 | 0.0017 | 96% |
| C–O | 1.226 | 1 | 0.0015 | 0.0015 | 0.0016 | 0.0016 | 0.0016 | 0.0017 | 96% |
| C–O | 1.274 | 1 | 0.0018 | 0.0018 | 0.0018 | 0.0018 | 0.0019 | 0.0020 | 96% |
| C–O | 1.276 | 1 | 0.0018 | 0.0018 | 0.0018 | 0.0019 | 0.0019 | 0.0021 | 95% |
| C–O | 1.281 | 1 | 0.0018 | 0.0018 | 0.0018 | 0.0019 | 0.0020 | 0.0021 | 95% |
| C–O | 1.288 | 1 | 0.0019 | 0.0019 | 0.0019 | 0.0019 | 0.0020 | 0.0021 | 95% |
| C–O | 1.290 | 1 | 0.0019 | 0.0019 | 0.0019 | 0.0020 | 0.0020 | 0.0022 | 96% |
| C–O | 1.295 | 1 | 0.0019 | 0.0019 | 0.0019 | 0.0020 | 0.0021 | 0.0022 | 96% |
| C–O | 1.307 | 1 | 0.0020 | 0.0020 | 0.0020 | 0.0020 | 0.0021 | 0.0023 | 95% |
| C–O | 1.309 | 1 | 0.0020 | 0.0020 | 0.0020 | 0.0020 | 0.0021 | 0.0023 | 95% |
| C–O | 1.338 | 1 | 0.0021 | 0.0021 | 0.0022 | 0.0022 | 0.0024 | 0.0026 | 93% |
| C–O | 1.341 | 1 | 0.0021 | 0.0021 | 0.0022 | 0.0022 | 0.0024 | 0.0026 | 93% |
| Sn–O | 2.027 | 1 | 0.0022 | 0.0023 | 0.0026 | 0.0030 | 0.0038 | 0.0047 | 92% |
| Sn–O | 2.029 | 1 | 0.0022 | 0.0023 | 0.0026 | 0.0030 | 0.0038 | 0.0047 | 92% |
| Sn–O | 2.072 | 1 | 0.0024 | 0.0025 | 0.0030 | 0.0036 | 0.0047 | 0.0059 | 90% |
| Sn–O | 2.075 | 1 | 0.0024 | 0.0025 | 0.0028 | 0.0033 | 0.0043 | 0.0054 | 92% |
| Sn–O | 2.076 | 1 | 0.0025 | 0.0025 | 0.0028 | 0.0034 | 0.0043 | 0.0054 | 92% |
| Sn–O | 2.085 | 1 | 0.0025 | 0.0027 | 0.0032 | 0.0039 | 0.0051 | 0.0065 | 90% |
| Sn–O | 2.091 | 1 | 0.0026 | 0.0027 | 0.0032 | 0.0038 | 0.0051 | 0.0064 | 92% |
| Sn–O | 2.094 | 1 | 0.0026 | 0.0028 | 0.0032 | 0.0039 | 0.0051 | 0.0065 | 92% |
| Sn–O | 2.095 | 1 | 0.0026 | 0.0027 | 0.0031 | 0.0037 | 0.0048 | 0.0061 | 89% |
| Sn–O | 2.103 | 1 | 0.0026 | 0.0027 | 0.0032 | 0.0039 | 0.0051 | 0.0064 | 89% |
| Sn–O | 2.165 | 1 | 0.0029 | 0.0031 | 0.0040 | 0.0052 | 0.0071 | 0.0091 | 90% |
| Sn–O | 2.167 | 1 | 0.0029 | 0.0031 | 0.0039 | 0.0050 | 0.0068 | 0.0087 | 89% |
| Sn–O | 2.175 | 1 | 0.0035 | 0.0038 | 0.0049 | 0.0064 | 0.0089 | 0.0115 | 86% |
| Sn–O | 2.186 | 1 | 0.0036 | 0.0039 | 0.0052 | 0.0068 | 0.0095 | 0.0124 | 87% |
| Sn–O | 2.190 | 1 | 0.0030 | 0.0033 | 0.0043 | 0.0056 | 0.0077 | 0.0100 | 84% |
| Sn–O | 2.196 | 1 | 0.0030 | 0.0033 | 0.0044 | 0.0057 | 0.0078 | 0.0101 | 84% |
| Sn–O | 2.209 | 1 | 0.0033 | 0.0037 | 0.0050 | 0.0065 | 0.0091 | 0.0118 | 84% |
| Sn–O | 2.218 | 1 | 0.0034 | 0.0039 | 0.0053 | 0.0070 | 0.0098 | 0.0128 | 83% |
| Sn–O | 2.218 | 1 | 0.0037 | 0.0043 | 0.0058 | 0.0077 | 0.0109 | 0.0142 | 83% |
| Sn–O | 2.226 | 1 | 0.0033 | 0.0036 | 0.0047 | 0.0062 | 0.0086 | 0.0111 | 83% |
| Sn–O | 2.240 | 1 | 0.0039 | 0.0047 | 0.0065 | 0.0087 | 0.0124 | 0.0162 | 81% |
| Sn–O | 2.252 | 1 | 0.0035 | 0.0039 | 0.0052 | 0.0069 | 0.0097 | 0.0126 | 82% |
| Sn–O | 2.300 | 1 | 0.0038 | 0.0043 | 0.0060 | 0.0081 | 0.0114 | 0.0149 | 78% |
| Sn–O | 2.321 | 1 | 0.0039 | 0.0045 | 0.0064 | 0.0087 | 0.0124 | 0.0161 | 77% |
| Pb–O | 3.338 | 1 | 0.0073 | 0.0177 | 0.0328 | 0.0484 | 0.0719 | 0.0956 | 17% |
| Pb–O | 3.531 | 1 | 0.0076 | 0.0203 | 0.0382 | 0.0565 | 0.0842 | 0.1119 | 10% |
| Pb–O | 3.593 | 1 | 0.0065 | 0.0138 | 0.0246 | 0.0360 | 0.0532 | 0.0707 | 28% |
| Pb–O | 3.666 | 1 | 0.0093 | 0.0234 | 0.0437 | 0.0645 | 0.0960 | 0.1277 | 7% |
| Pb–O | 3.798 | 1 | 0.0070 | 0.0175 | 0.0327 | 0.0483 | 0.0719 | 0.0955 | 13% |
| Pb–O | 3.859 | 1 | 0.0058 | 0.0128 | 0.0233 | 0.0341 | 0.0505 | 0.0671 | 28% |
| Pb–O | 4.116 | 1 | 0.0075 | 0.0181 | 0.0337 | 0.0498 | 0.0741 | 0.0984 | 10% |
| Pb–O | 4.330 | 1 | 0.0104 | 0.0261 | 0.0493 | 0.0730 | 0.1089 | 0.1449 | 3% |
| Sn–Pb | 3.107 | 1 | 0.0024 | 0.0045 | 0.0082 | 0.0121 | 0.0181 | 0.0240 | 75% |
| Sn–Pb | 3.151 | 1 | 0.0028 | 0.0059 | 0.0110 | 0.0163 | 0.0243 | 0.0324 | 81% |
| Sn–Pb | 3.153 | 1 | 0.0028 | 0.0058 | 0.0107 | 0.0159 | 0.0237 | 0.0315 | 77% |
| Sn–Pb | 3.157 | 1 | 0.0027 | 0.0057 | 0.0106 | 0.0156 | 0.0233 | 0.0310 | 76% |
| Sn–Pb | 3.164 | 1 | 0.0026 | 0.0052 | 0.0096 | 0.0142 | 0.0211 | 0.0281 | 74% |
| Sn–Pb | 3.167 | 1 | 0.0028 | 0.0059 | 0.0110 | 0.0162 | 0.0242 | 0.0322 | 77% |
| Sn–Pb | 3.175 | 1 | 0.0029 | 0.0062 | 0.0115 | 0.0171 | 0.0255 | 0.0339 | 76% |
| Sn–Pb | 3.179 | 1 | 0.0027 | 0.0054 | 0.0100 | 0.0148 | 0.0221 | 0.0294 | 74% |
| Sn–Pb | 3.182 | 1 | 0.0031 | 0.0068 | 0.0128 | 0.0190 | 0.0283 | 0.0377 | 80% |
| Sn–Pb | 3.193 | 1 | 0.0028 | 0.0060 | 0.0112 | 0.0165 | 0.0246 | 0.0328 | 71% |
| Sn–Pb | 3.193 | 1 | 0.0031 | 0.0071 | 0.0134 | 0.0199 | 0.0297 | 0.0396 | 75% |
| Sn–Pb | 3.203 | 1 | 0.0031 | 0.0071 | 0.0134 | 0.0199 | 0.0297 | 0.0395 | 76% |
| Sn–Pb | 3.220 | 1 | 0.0033 | 0.0081 | 0.0154 | 0.0228 | 0.0341 | 0.0453 | 68% |
| Sn–Pb | 3.236 | 1 | 0.0034 | 0.0083 | 0.0157 | 0.0234 | 0.0349 | 0.0465 | 69% |
| Sn–Pb | 3.247 | 1 | 0.0034 | 0.0083 | 0.0158 | 0.0234 | 0.0350 | 0.0466 | 70% |
| Sn–Pb | 3.260 | 1 | 0.0037 | 0.0097 | 0.0187 | 0.0278 | 0.0416 | 0.0554 | 64% |
| Sn–Pb | 3.274 | 1 | 0.0036 | 0.0093 | 0.0178 | 0.0264 | 0.0395 | 0.0526 | 61% |
| Sn–Pb | 3.283 | 1 | 0.0037 | 0.0092 | 0.0177 | 0.0263 | 0.0393 | 0.0523 | 73% |
| Sn–Pb | 3.286 | 1 | 0.0038 | 0.0099 | 0.0190 | 0.0282 | 0.0422 | 0.0562 | 65% |
| Sn–Pb | 3.302 | 1 | 0.0040 | 0.0109 | 0.0211 | 0.0314 | 0.0470 | 0.0625 | 58% |
| Sn–Pb | 3.421 | 1 | 0.0045 | 0.0129 | 0.0250 | 0.0372 | 0.0557 | 0.0742 | 52% |
| Sn–Pb | 3.478 | 1 | 0.0054 | 0.0169 | 0.0331 | 0.0494 | 0.0739 | 0.0985 | 57% |
| Sn–Pb | 3.546 | 1 | 0.0032 | 0.0081 | 0.0155 | 0.0230 | 0.0344 | 0.0458 | 47% |
| Sn–Pb | 3.636 | 1 | 0.0037 | 0.0104 | 0.0200 | 0.0298 | 0.0445 | 0.0593 | 41% |
| Sn–Pb | 3.779 | 1 | 0.0040 | 0.0116 | 0.0224 | 0.0333 | 0.0499 | 0.0664 | 28% |
| Sn–Pb | 3.780 | 1 | 0.0041 | 0.0128 | 0.0248 | 0.0369 | 0.0552 | 0.0736 | 26% |
| Sn–Pb | 3.782 | 1 | 0.0038 | 0.0109 | 0.0211 | 0.0314 | 0.0470 | 0.0626 | 30% |
| Sn–Pb | 3.786 | 1 | 0.0043 | 0.0133 | 0.0258 | 0.0385 | 0.0576 | 0.0767 | 25% |
| Pb–Pb | 3.523 | 1 | 0.0041 | 0.0131 | 0.0256 | 0.0382 | 0.0571 | 0.0761 | 61% |
| Pb–Pb | 3.741 | 1 | 0.0058 | 0.0214 | 0.0423 | 0.0632 | 0.0948 | 0.1263 | 19% |
| Pb–Pb | 4.039 | 1 | 0.0080 | 0.0320 | 0.0635 | 0.0951 | 0.1425 | 0.1900 | 5% |

Where a shell is narrow, a measurement sees its thermal σ² and the static variance of its lengths added together. By kind, and split at any gap of over 0.2 Å, these are:

| Pair | Contacts in the primitive cell | Mean length (Å) | Static variance (Å²) | Thermal σ² at 20 K (Å²) | At 300 K | Range of lengths (Å) | Range of σ² at 300 K |
| --- | --- | --- | --- | --- | --- | --- | --- |
| C–O | 12 | 1.287 | 0.0012 | 0.0019 | 0.0019 | 1.225 to 1.341 | 0.0016 to 0.0022 |
| Sn–O | 24 | 2.159 | 0.0065 | 0.0030 | 0.0054 | 2.027 to 2.321 | 0.0030 to 0.0087 |
| Pb–O from 3.34 Å | 6 | 3.631 | 0.0297 | 0.0073 | 0.0480 | 3.338 to 3.859 | 0.0341 to 0.0645 |
| Pb–O from 4.12 Å | 1 | 4.116 | 0.0000 | 0.0075 | 0.0498 | 4.116 to 4.116 | 0.0498 to 0.0498 |
| Pb–O from 4.33 Å | 1 | 4.330 | 0.0000 | 0.0104 | 0.0730 | 4.330 to 4.330 | 0.0730 to 0.0730 |
| Sn–Pb | 28 | 3.334 | 0.0481 | 0.0034 | 0.0245 | 3.107 to 3.786 | 0.0121 to 0.0494 |
| Pb–Pb from 3.52 Å | 1 | 3.523 | 0.0000 | 0.0041 | 0.0382 | 3.523 to 3.523 | 0.0382 to 0.0382 |
| Pb–Pb from 3.74 Å | 1 | 3.741 | 0.0000 | 0.0058 | 0.0632 | 3.741 to 3.741 | 0.0632 to 0.0632 |
| Pb–Pb from 4.04 Å | 1 | 4.039 | 0.0000 | 0.0080 | 0.0951 | 4.039 to 4.039 | 0.0951 to 0.0951 |

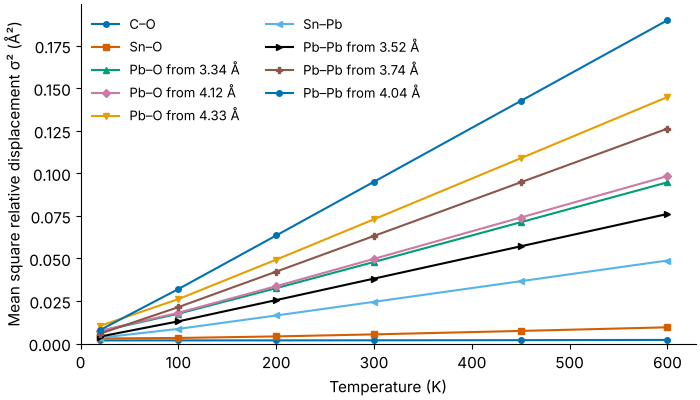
The mean σ² of each kind of near contact in ordering F1-17. A stiff bond has a small value that rises slowly.

#### Pair distribution

Every pair within 13.5 Å adds a Gaussian of variance σ² at its distance. With ρᵢⱼ(r) the pairs of two elements per Å and per atom, each counted from both of its atoms, ρ the atoms per Å³ and w an element's weight, G(r) = Σ wᵢ·wⱼ·ρᵢⱼ(r)/(⟨w⟩²·r) − 4πr·ρ. Here ρ = 1/21.018. For X-rays w is taken as the atomic number, and for neutrons it is the natural element's scattering length in pymatgen's table. At 300 K, in 1/Å²:

| r (Å) | X-rays | neutrons |
| --- | --- | --- |
| 1.20 | −0.67 | 0.23 |
| 1.30 | −0.65 | 1.97 |
| 1.40 | −0.82 | −0.49 |
| 1.50 | −0.90 | −0.90 |
| 1.60 | −0.96 | −0.96 |
| 1.70 | −1.02 | −1.02 |
| 1.80 | −1.08 | −1.08 |
| 1.90 | −1.12 | −1.10 |
| 2.00 | −0.91 | −0.49 |
| 2.10 | −0.60 | 0.48 |
| 2.20 | −0.71 | 1.24 |
| 2.30 | −1.07 | −0.09 |
| 2.40 | −1.34 | −1.18 |
| 2.50 | −1.42 | −1.26 |
| 2.60 | −1.44 | −1.07 |
| 2.70 | −1.42 | −0.75 |
| 2.80 | −1.20 | −0.40 |
| 2.90 | −0.25 | 0.24 |
| 3.00 | 1.47 | 0.97 |
| 3.10 | 3.03 | 1.54 |
| 3.20 | 3.57 | 1.66 |
| 3.30 | 2.83 | 1.26 |
| 3.40 | 1.54 | 0.76 |
| 3.50 | 0.84 | 0.46 |
| 3.60 | 0.59 | 0.27 |
| 3.70 | 0.78 | 0.28 |
| 3.80 | 0.69 | 0.20 |
| 3.90 | 0.21 | −0.05 |
| 4.00 | −0.09 | −0.17 |
| 4.10 | −0.17 | −0.07 |
| 4.20 | −0.16 | 0.08 |
| 4.30 | −0.19 | 0.10 |
| 4.40 | −0.39 | 0.03 |
| 4.50 | −0.64 | 0.02 |
| 4.60 | −0.76 | 0.10 |
| 4.70 | −0.76 | 0.17 |
| 4.80 | −0.72 | 0.11 |
| 4.90 | −0.61 | 0.01 |
| 5.00 | −0.42 | −0.04 |
| 5.10 | −0.21 | −0.11 |
| 5.20 | −0.09 | −0.25 |
| 5.30 | −0.09 | −0.41 |
| 5.40 | −0.13 | −0.50 |
| 5.50 | −0.07 | −0.49 |
| 5.60 | 0.08 | −0.40 |
| 5.70 | 0.20 | −0.28 |
| 5.80 | 0.22 | −0.19 |
| 5.90 | 0.17 | −0.15 |
| 6.00 | 0.16 | −0.11 |
| 6.10 | 0.19 | −0.04 |
| 6.20 | 0.28 | 0.07 |
| 6.30 | 0.48 | 0.23 |
| 6.40 | 0.74 | 0.43 |
| 6.50 | 0.90 | 0.57 |
| 6.60 | 0.87 | 0.56 |
| 6.70 | 0.71 | 0.41 |
| 6.80 | 0.47 | 0.24 |
| 6.90 | 0.16 | 0.12 |
| 7.00 | −0.10 | 0.08 |
| 7.10 | −0.24 | 0.08 |
| 7.20 | −0.28 | 0.08 |
| 7.30 | −0.26 | 0.07 |
| 7.40 | −0.26 | 0.03 |
| 7.50 | −0.36 | −0.07 |
| 7.60 | −0.58 | −0.23 |
| 7.70 | −0.80 | −0.39 |
| 7.80 | −0.90 | −0.47 |
| 7.90 | −0.86 | −0.41 |
| 8.00 | −0.72 | −0.25 |

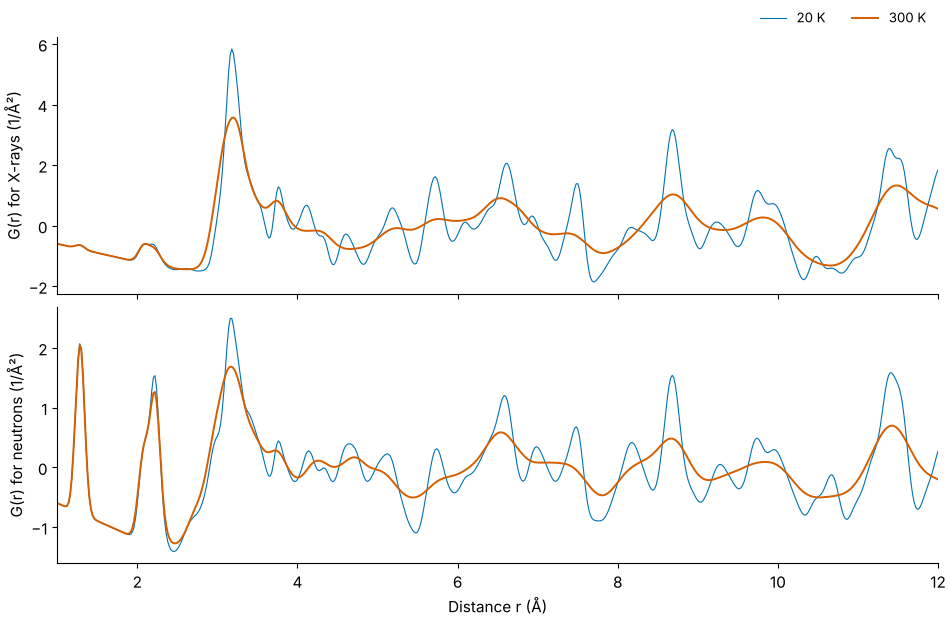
The reduced pair distribution function of ordering F1-17 at 20 and 300 K, weighted for X-rays and for neutrons. The peaks' widths come from harmonic vibration alone, with no instrument's blur.

#### Kinetic energies and isotopes

An atom's kinetic energy K is half of its share of every mode's energy, and its mean force constant is its mass times its mean square angular frequency. K exceeds the classical 3kT/2 by an amount that, when hot, goes as the force constant over the mass, so among one element's sites the stiffest draws the heavy isotopes most. Modes too soft to count elsewhere are given their classical energy here. For a nominal isotope one unit heavier than the element's mean mass m, whether or not it has one, ln β = (K/kT − 3/2)/(m + 1), to first order in the mass. For the first site below at 300 K that is (98.572/25.852 − 1.5)/(12.01 + 1) = 177.77×10⁻³. Between two phases at equilibrium the difference of their 1000 ln β is the vibrational part of the fractionation, per thousand. In the heaviest elements the nucleus's size matters more.

| Element | Atoms | Nearest neighbour (Å) | K at 20 K (meV) | K at 300 K | K at 600 K | Force constant (N/m) | 1000 ln β at 300 K | At 600 K |
| --- | --- | --- | --- | --- | --- | --- | --- | --- |
| C | 1 | 1.276 | 92.703 | 98.572 | 116.866 | 866 | 177.77 | 58.43 |
| C | 1 | 1.274 | 92.718 | 98.585 | 116.875 | 866 | 177.81 | 58.45 |
| C | 1 | 1.226 | 91.351 | 97.737 | 116.579 | 869 | 175.28 | 58.01 |
| C | 1 | 1.225 | 91.100 | 97.536 | 116.444 | 866 | 174.69 | 57.81 |
| O | 1 | 1.274 | 46.495 | 61.728 | 91.599 | 395 | 52.22 | 15.98 |
| O | 1 | 1.276 | 46.113 | 61.606 | 91.511 | 392 | 51.95 | 15.88 |
| O | 1 | 1.290 | 45.520 | 60.845 | 90.901 | 371 | 50.21 | 15.18 |
| O | 1 | 1.307 | 43.430 | 59.374 | 89.905 | 341 | 46.87 | 14.05 |
| O | 1 | 1.288 | 44.567 | 60.118 | 90.526 | 362 | 48.56 | 14.76 |
| O | 1 | 1.295 | 45.476 | 60.628 | 90.714 | 365 | 49.72 | 14.97 |
| O | 1 | 2.027 | 35.305 | 50.621 | 83.915 | 166 | 26.95 | 7.24 |
| O | 1 | 2.029 | 35.861 | 50.949 | 84.097 | 171 | 27.69 | 7.44 |
| O | 1 | 1.341 | 44.082 | 58.948 | 89.401 | 323 | 45.90 | 13.48 |
| O | 1 | 1.338 | 44.178 | 59.153 | 89.551 | 328 | 46.36 | 13.65 |
| O | 1 | 1.225 | 43.942 | 62.434 | 92.853 | 450 | 53.83 | 17.40 |
| O | 1 | 1.281 | 44.703 | 60.386 | 90.759 | 370 | 49.17 | 15.02 |
| O | 1 | 1.309 | 43.295 | 59.289 | 89.841 | 339 | 46.67 | 13.98 |
| O | 1 | 1.226 | 44.116 | 62.356 | 92.764 | 446 | 53.65 | 17.30 |
| O | 1 | 2.072 | 38.512 | 52.405 | 84.887 | 191 | 31.01 | 8.34 |
| O | 1 | 2.076 | 38.411 | 52.307 | 84.829 | 190 | 30.79 | 8.28 |
| Sn | 1 | 2.975 | 7.512 | 39.342 | 77.839 | 53 | 0.18 | 0.05 |
| Sn | 1 | 2.091 | 11.912 | 40.589 | 78.490 | 178 | 0.59 | 0.15 |
| Sn | 1 | 2.029 | 11.868 | 40.476 | 78.435 | 168 | 0.55 | 0.14 |
| Sn | 1 | 2.027 | 11.786 | 40.452 | 78.422 | 165 | 0.54 | 0.14 |
| Sn | 1 | 2.094 | 11.752 | 40.526 | 78.457 | 172 | 0.56 | 0.15 |
| Sn | 1 | 3.057 | 7.401 | 39.288 | 77.812 | 48 | 0.16 | 0.04 |
| Sn | 1 | 3.025 | 8.172 | 39.412 | 77.874 | 60 | 0.20 | 0.05 |
| Sn | 1 | 3.068 | 7.609 | 39.320 | 77.828 | 51 | 0.18 | 0.04 |
| Sn | 1 | 3.025 | 6.503 | 39.195 | 77.765 | 39 | 0.13 | 0.03 |
| Sn | 1 | 2.979 | 7.486 | 39.329 | 77.833 | 52 | 0.18 | 0.04 |
| Sn | 1 | 2.085 | 11.345 | 40.301 | 78.340 | 150 | 0.49 | 0.13 |
| Sn | 1 | 2.076 | 11.354 | 40.447 | 78.417 | 164 | 0.54 | 0.14 |
| Sn | 1 | 2.075 | 11.263 | 40.411 | 78.398 | 161 | 0.53 | 0.14 |
| Sn | 1 | 2.072 | 11.208 | 40.276 | 78.329 | 147 | 0.48 | 0.12 |
| Sn | 1 | 3.083 | 7.722 | 39.333 | 77.835 | 52 | 0.18 | 0.04 |
| Sn | 1 | 3.007 | 7.187 | 39.288 | 77.812 | 48 | 0.16 | 0.04 |
| Sn | 1 | 3.007 | 7.446 | 39.304 | 77.820 | 50 | 0.17 | 0.04 |
| Sn | 1 | 2.975 | 7.662 | 39.343 | 77.839 | 53 | 0.18 | 0.05 |
| Sn | 1 | 2.979 | 7.859 | 39.374 | 77.855 | 56 | 0.19 | 0.05 |
| Sn | 1 | 3.067 | 7.682 | 39.334 | 77.835 | 53 | 0.18 | 0.05 |
| Pb | 1 | 3.167 | 5.123 | 39.016 | 77.675 | 39 | 0.04 | 0.01 |
| Pb | 1 | 3.107 | 5.479 | 39.060 | 77.697 | 46 | 0.05 | 0.01 |
| Pb | 1 | 3.151 | 5.045 | 39.008 | 77.671 | 38 | 0.04 | 0.01 |
| Pb | 1 | 3.164 | 4.952 | 39.001 | 77.668 | 37 | 0.04 | 0.01 |

### Ordering F1-1

The phonons are the learned potential's, from a supercell of 2024 atoms and a mesh of 10×8×4 wave vectors. Distances are those of its static structure, with no thermal expansion.

#### Near contacts

Each row is a set of contacts that symmetry makes equal, in the first shell of its two elements. Two elements are listed if their shortest distance is within 1.25 times the larger of their nearest-neighbour distances. A shell ends at the widest gap in their distances that begins within 1.35 times the shortest. σ² is in Å². The last column is the share of the two atoms' separate motion at 300 K that their moving together removes.

| Pair | Length (Å) | In the primitive cell | σ² at 20 K | σ² at 100 K | σ² at 200 K | σ² at 300 K | σ² at 450 K | σ² at 600 K | Correlation |
| --- | --- | --- | --- | --- | --- | --- | --- | --- | --- |
| C–O | 1.225 | 1 | 0.0015 | 0.0015 | 0.0015 | 0.0016 | 0.0016 | 0.0017 | 96% |
| C–O | 1.225 | 1 | 0.0015 | 0.0015 | 0.0015 | 0.0016 | 0.0016 | 0.0017 | 96% |
| C–O | 1.275 | 1 | 0.0018 | 0.0018 | 0.0018 | 0.0018 | 0.0019 | 0.0021 | 95% |
| C–O | 1.275 | 1 | 0.0018 | 0.0018 | 0.0018 | 0.0018 | 0.0019 | 0.0020 | 95% |
| C–O | 1.283 | 1 | 0.0018 | 0.0018 | 0.0019 | 0.0019 | 0.0020 | 0.0021 | 95% |
| C–O | 1.286 | 1 | 0.0019 | 0.0019 | 0.0019 | 0.0019 | 0.0020 | 0.0021 | 95% |
| C–O | 1.292 | 1 | 0.0019 | 0.0019 | 0.0019 | 0.0020 | 0.0021 | 0.0022 | 96% |
| C–O | 1.294 | 1 | 0.0019 | 0.0019 | 0.0019 | 0.0020 | 0.0021 | 0.0022 | 96% |
| C–O | 1.309 | 1 | 0.0020 | 0.0020 | 0.0020 | 0.0020 | 0.0021 | 0.0023 | 95% |
| C–O | 1.309 | 1 | 0.0020 | 0.0020 | 0.0020 | 0.0020 | 0.0021 | 0.0023 | 95% |
| C–O | 1.338 | 1 | 0.0021 | 0.0021 | 0.0022 | 0.0022 | 0.0024 | 0.0026 | 93% |
| C–O | 1.340 | 1 | 0.0021 | 0.0021 | 0.0022 | 0.0022 | 0.0024 | 0.0026 | 93% |
| Sn–O | 2.028 | 1 | 0.0022 | 0.0023 | 0.0026 | 0.0030 | 0.0038 | 0.0047 | 92% |
| Sn–O | 2.029 | 1 | 0.0022 | 0.0023 | 0.0026 | 0.0030 | 0.0038 | 0.0047 | 92% |
| Sn–O | 2.073 | 1 | 0.0024 | 0.0025 | 0.0030 | 0.0036 | 0.0047 | 0.0059 | 90% |
| Sn–O | 2.075 | 1 | 0.0025 | 0.0025 | 0.0028 | 0.0033 | 0.0043 | 0.0054 | 92% |
| Sn–O | 2.076 | 1 | 0.0024 | 0.0025 | 0.0028 | 0.0033 | 0.0043 | 0.0054 | 92% |
| Sn–O | 2.078 | 1 | 0.0024 | 0.0026 | 0.0030 | 0.0037 | 0.0049 | 0.0061 | 90% |
| Sn–O | 2.091 | 1 | 0.0026 | 0.0027 | 0.0032 | 0.0038 | 0.0050 | 0.0064 | 91% |
| Sn–O | 2.092 | 1 | 0.0025 | 0.0026 | 0.0030 | 0.0036 | 0.0047 | 0.0059 | 89% |
| Sn–O | 2.094 | 1 | 0.0026 | 0.0028 | 0.0032 | 0.0039 | 0.0051 | 0.0065 | 92% |
| Sn–O | 2.099 | 1 | 0.0026 | 0.0027 | 0.0031 | 0.0038 | 0.0049 | 0.0062 | 89% |
| Sn–O | 2.162 | 1 | 0.0028 | 0.0030 | 0.0038 | 0.0049 | 0.0066 | 0.0085 | 89% |
| Sn–O | 2.165 | 1 | 0.0029 | 0.0031 | 0.0040 | 0.0051 | 0.0070 | 0.0090 | 90% |
| Sn–O | 2.185 | 1 | 0.0030 | 0.0032 | 0.0042 | 0.0054 | 0.0075 | 0.0096 | 84% |
| Sn–O | 2.191 | 1 | 0.0037 | 0.0040 | 0.0053 | 0.0071 | 0.0099 | 0.0128 | 84% |
| Sn–O | 2.193 | 1 | 0.0037 | 0.0041 | 0.0054 | 0.0072 | 0.0101 | 0.0131 | 85% |
| Sn–O | 2.196 | 1 | 0.0030 | 0.0033 | 0.0044 | 0.0057 | 0.0079 | 0.0102 | 83% |
| Sn–O | 2.213 | 1 | 0.0034 | 0.0038 | 0.0051 | 0.0068 | 0.0095 | 0.0124 | 83% |
| Sn–O | 2.213 | 1 | 0.0034 | 0.0038 | 0.0050 | 0.0067 | 0.0093 | 0.0121 | 83% |
| Sn–O | 2.221 | 1 | 0.0037 | 0.0043 | 0.0059 | 0.0079 | 0.0111 | 0.0144 | 82% |
| Sn–O | 2.231 | 1 | 0.0038 | 0.0045 | 0.0062 | 0.0083 | 0.0117 | 0.0152 | 82% |
| Sn–O | 2.233 | 1 | 0.0034 | 0.0037 | 0.0049 | 0.0064 | 0.0090 | 0.0116 | 83% |
| Sn–O | 2.248 | 1 | 0.0035 | 0.0039 | 0.0052 | 0.0069 | 0.0096 | 0.0125 | 81% |
| Sn–O | 2.315 | 1 | 0.0039 | 0.0045 | 0.0064 | 0.0086 | 0.0123 | 0.0160 | 77% |
| Sn–O | 2.316 | 1 | 0.0039 | 0.0045 | 0.0063 | 0.0085 | 0.0121 | 0.0158 | 77% |
| Pb–O | 3.276 | 1 | 0.0072 | 0.0174 | 0.0323 | 0.0476 | 0.0708 | 0.0940 | 19% |
| Pb–O | 3.406 | 1 | 0.0089 | 0.0206 | 0.0381 | 0.0562 | 0.0835 | 0.1110 | 9% |
| Pb–O | 3.583 | 1 | 0.0074 | 0.0193 | 0.0361 | 0.0534 | 0.0794 | 0.1056 | 9% |
| Pb–O | 3.623 | 1 | 0.0092 | 0.0228 | 0.0425 | 0.0627 | 0.0934 | 0.1241 | 9% |
| Pb–O | 3.804 | 1 | 0.0068 | 0.0164 | 0.0305 | 0.0450 | 0.0669 | 0.0889 | 13% |
| Sn–Pb | 3.132 | 1 | 0.0024 | 0.0046 | 0.0084 | 0.0123 | 0.0184 | 0.0244 | 76% |
| Sn–Pb | 3.166 | 1 | 0.0027 | 0.0054 | 0.0100 | 0.0147 | 0.0219 | 0.0292 | 74% |
| Sn–Pb | 3.167 | 1 | 0.0029 | 0.0062 | 0.0116 | 0.0172 | 0.0257 | 0.0342 | 80% |
| Sn–Pb | 3.169 | 1 | 0.0026 | 0.0052 | 0.0096 | 0.0142 | 0.0211 | 0.0281 | 75% |
| Sn–Pb | 3.173 | 1 | 0.0027 | 0.0055 | 0.0101 | 0.0150 | 0.0223 | 0.0297 | 73% |
| Sn–Pb | 3.176 | 1 | 0.0029 | 0.0063 | 0.0117 | 0.0174 | 0.0259 | 0.0345 | 79% |
| Sn–Pb | 3.184 | 1 | 0.0029 | 0.0063 | 0.0117 | 0.0174 | 0.0260 | 0.0345 | 77% |
| Sn–Pb | 3.192 | 1 | 0.0030 | 0.0065 | 0.0123 | 0.0182 | 0.0271 | 0.0361 | 76% |
| Sn–Pb | 3.202 | 1 | 0.0032 | 0.0074 | 0.0140 | 0.0208 | 0.0310 | 0.0413 | 73% |
| Sn–Pb | 3.206 | 1 | 0.0033 | 0.0079 | 0.0150 | 0.0223 | 0.0333 | 0.0444 | 72% |
| Sn–Pb | 3.209 | 1 | 0.0031 | 0.0072 | 0.0136 | 0.0202 | 0.0302 | 0.0401 | 71% |
| Sn–Pb | 3.219 | 1 | 0.0032 | 0.0075 | 0.0142 | 0.0211 | 0.0315 | 0.0419 | 75% |
| Sn–Pb | 3.240 | 1 | 0.0034 | 0.0082 | 0.0156 | 0.0233 | 0.0347 | 0.0462 | 69% |
| Sn–Pb | 3.249 | 1 | 0.0034 | 0.0082 | 0.0156 | 0.0232 | 0.0346 | 0.0461 | 68% |
| Sn–Pb | 3.253 | 1 | 0.0035 | 0.0089 | 0.0171 | 0.0254 | 0.0379 | 0.0504 | 65% |
| Sn–Pb | 3.276 | 1 | 0.0036 | 0.0089 | 0.0170 | 0.0253 | 0.0378 | 0.0503 | 73% |
| Sn–Pb | 3.281 | 1 | 0.0037 | 0.0097 | 0.0187 | 0.0278 | 0.0416 | 0.0554 | 60% |
| Sn–Pb | 3.293 | 1 | 0.0038 | 0.0100 | 0.0191 | 0.0285 | 0.0426 | 0.0567 | 57% |
| Sn–Pb | 3.304 | 1 | 0.0040 | 0.0108 | 0.0208 | 0.0309 | 0.0462 | 0.0615 | 60% |
| Sn–Pb | 3.320 | 1 | 0.0041 | 0.0111 | 0.0215 | 0.0320 | 0.0479 | 0.0638 | 65% |
| Pb–Pb | 3.522 | 1 | 0.0042 | 0.0134 | 0.0262 | 0.0392 | 0.0586 | 0.0781 | 61% |
| Pb–Pb | 3.534 | 1 | 0.0044 | 0.0140 | 0.0275 | 0.0411 | 0.0616 | 0.0820 | 58% |
| Pb–Pb | 3.977 | 1 | 0.0078 | 0.0308 | 0.0611 | 0.0915 | 0.1371 | 0.1827 | 6% |
| Pb–Pb | 4.008 | 1 | 0.0085 | 0.0345 | 0.0685 | 0.1026 | 0.1538 | 0.2050 | 0% |

Where a shell is narrow, a measurement sees its thermal σ² and the static variance of its lengths added together. By kind, and split at any gap of over 0.2 Å, these are:

| Pair | Contacts in the primitive cell | Mean length (Å) | Static variance (Å²) | Thermal σ² at 20 K (Å²) | At 300 K | Range of lengths (Å) | Range of σ² at 300 K |
| --- | --- | --- | --- | --- | --- | --- | --- |
| C–O | 12 | 1.288 | 0.0012 | 0.0019 | 0.0019 | 1.225 to 1.340 | 0.0016 to 0.0022 |
| Sn–O | 24 | 2.159 | 0.0067 | 0.0030 | 0.0054 | 2.028 to 2.316 | 0.0030 to 0.0086 |
| Pb–O | 5 | 3.538 | 0.0332 | 0.0079 | 0.0530 | 3.276 to 3.804 | 0.0450 to 0.0627 |
| Sn–Pb | 20 | 3.221 | 0.0027 | 0.0032 | 0.0214 | 3.132 to 3.320 | 0.0123 to 0.0320 |
| Pb–Pb from 3.52 Å | 2 | 3.528 | 0.0000 | 0.0043 | 0.0401 | 3.522 to 3.534 | 0.0392 to 0.0411 |
| Pb–Pb from 3.98 Å | 2 | 3.992 | 0.0002 | 0.0081 | 0.0970 | 3.977 to 4.008 | 0.0915 to 0.1026 |

#### Pair distribution

Every pair within 13.5 Å adds a Gaussian of variance σ² at its distance. With ρᵢⱼ(r) the pairs of two elements per Å and per atom, each counted from both of its atoms, ρ the atoms per Å³ and w an element's weight, G(r) = Σ wᵢ·wⱼ·ρᵢⱼ(r)/(⟨w⟩²·r) − 4πr·ρ. Here ρ = 1/20.934. For X-rays w is taken as the atomic number, and for neutrons it is the natural element's scattering length in pymatgen's table. At 300 K, in 1/Å²:

| r (Å) | X-rays | neutrons |
| --- | --- | --- |
| 1.20 | −0.68 | 0.23 |
| 1.30 | −0.66 | 1.96 |
| 1.40 | −0.82 | −0.49 |
| 1.50 | −0.90 | −0.90 |
| 1.60 | −0.96 | −0.96 |
| 1.70 | −1.02 | −1.02 |
| 1.80 | −1.08 | −1.08 |
| 1.90 | −1.13 | −1.11 |
| 2.00 | −0.92 | −0.49 |
| 2.10 | −0.60 | 0.47 |
| 2.20 | −0.72 | 1.21 |
| 2.30 | −1.07 | −0.08 |
| 2.40 | −1.34 | −1.18 |
| 2.50 | −1.43 | −1.27 |
| 2.60 | −1.45 | −1.09 |
| 2.70 | −1.44 | −0.78 |
| 2.80 | −1.22 | −0.42 |
| 2.90 | −0.26 | 0.25 |
| 3.00 | 1.43 | 0.96 |
| 3.10 | 2.93 | 1.52 |
| 3.20 | 3.50 | 1.66 |
| 3.30 | 2.83 | 1.27 |
| 3.40 | 1.55 | 0.75 |
| 3.50 | 0.81 | 0.41 |
| 3.60 | 0.53 | 0.20 |
| 3.70 | 0.77 | 0.25 |
| 3.80 | 0.73 | 0.21 |
| 3.90 | 0.28 | 0.00 |
| 4.00 | 0.02 | −0.09 |
| 4.10 | −0.05 | 0.02 |
| 4.20 | −0.07 | 0.16 |
| 4.30 | −0.15 | 0.15 |
| 4.40 | −0.38 | 0.05 |
| 4.50 | −0.64 | 0.03 |
| 4.60 | −0.75 | 0.11 |
| 4.70 | −0.74 | 0.18 |
| 4.80 | −0.71 | 0.11 |
| 4.90 | −0.65 | −0.02 |
| 5.00 | −0.53 | −0.09 |
| 5.10 | −0.38 | −0.18 |
| 5.20 | −0.25 | −0.32 |
| 5.30 | −0.20 | −0.45 |
| 5.40 | −0.17 | −0.52 |
| 5.50 | −0.07 | −0.51 |
| 5.60 | 0.09 | −0.42 |
| 5.70 | 0.22 | −0.29 |
| 5.80 | 0.25 | −0.17 |
| 5.90 | 0.21 | −0.12 |
| 6.00 | 0.20 | −0.08 |
| 6.10 | 0.23 | −0.02 |
| 6.20 | 0.30 | 0.05 |
| 6.30 | 0.47 | 0.18 |
| 6.40 | 0.71 | 0.37 |
| 6.50 | 0.86 | 0.54 |
| 6.60 | 0.87 | 0.58 |
| 6.70 | 0.77 | 0.49 |
| 6.80 | 0.58 | 0.36 |
| 6.90 | 0.28 | 0.26 |
| 7.00 | −0.01 | 0.19 |
| 7.10 | −0.21 | 0.14 |
| 7.20 | −0.30 | 0.09 |
| 7.30 | −0.30 | 0.05 |
| 7.40 | −0.27 | 0.01 |
| 7.50 | −0.35 | −0.09 |
| 7.60 | −0.54 | −0.25 |
| 7.70 | −0.75 | −0.40 |
| 7.80 | −0.85 | −0.46 |
| 7.90 | −0.81 | −0.39 |
| 8.00 | −0.70 | −0.25 |

#### Kinetic energies and isotopes

An atom's kinetic energy K is half of its share of every mode's energy, and its mean force constant is its mass times its mean square angular frequency. K exceeds the classical 3kT/2 by an amount that, when hot, goes as the force constant over the mass, so among one element's sites the stiffest draws the heavy isotopes most. Modes too soft to count elsewhere are given their classical energy here. For a nominal isotope one unit heavier than the element's mean mass m, whether or not it has one, ln β = (K/kT − 3/2)/(m + 1), to first order in the mass. For the first site below at 300 K that is (98.506/25.852 − 1.5)/(12.01 + 1) = 177.57×10⁻³. Between two phases at equilibrium the difference of their 1000 ln β is the vibrational part of the fractionation, per thousand. In the heaviest elements the nucleus's size matters more.

| Element | Atoms | Nearest neighbour (Å) | K at 20 K (meV) | K at 300 K | K at 600 K | Force constant (N/m) | 1000 ln β at 300 K | At 600 K |
| --- | --- | --- | --- | --- | --- | --- | --- | --- |
| C | 1 | 1.275 | 92.621 | 98.506 | 116.811 | 865 | 177.57 | 58.35 |
| C | 1 | 1.275 | 92.633 | 98.509 | 116.815 | 865 | 177.58 | 58.36 |
| C | 1 | 1.225 | 91.262 | 97.660 | 116.529 | 868 | 175.06 | 57.93 |
| C | 1 | 1.225 | 91.092 | 97.536 | 116.442 | 866 | 174.69 | 57.80 |
| O | 1 | 1.275 | 46.415 | 61.677 | 91.560 | 393 | 52.11 | 15.93 |
| O | 1 | 1.275 | 46.132 | 61.624 | 91.530 | 392 | 51.99 | 15.90 |
| O | 1 | 1.292 | 45.485 | 60.788 | 90.852 | 370 | 50.09 | 15.13 |
| O | 1 | 1.309 | 43.348 | 59.307 | 89.850 | 340 | 46.71 | 13.99 |
| O | 1 | 1.286 | 44.416 | 60.069 | 90.516 | 362 | 48.45 | 14.75 |
| O | 1 | 1.294 | 45.419 | 60.629 | 90.724 | 366 | 49.72 | 14.98 |
| O | 1 | 2.028 | 35.450 | 50.687 | 83.950 | 167 | 27.10 | 7.27 |
| O | 1 | 2.029 | 35.747 | 50.882 | 84.059 | 170 | 27.54 | 7.40 |
| O | 1 | 1.340 | 43.926 | 58.907 | 89.387 | 323 | 45.80 | 13.46 |
| O | 1 | 1.338 | 44.052 | 59.072 | 89.499 | 326 | 46.18 | 13.59 |
| O | 1 | 1.225 | 43.892 | 62.396 | 92.825 | 449 | 53.74 | 17.37 |
| O | 1 | 1.283 | 44.472 | 60.186 | 90.612 | 366 | 48.71 | 14.85 |
| O | 1 | 1.309 | 43.344 | 59.293 | 89.839 | 339 | 46.68 | 13.98 |
| O | 1 | 1.225 | 44.155 | 62.421 | 92.829 | 449 | 53.80 | 17.38 |
| O | 1 | 2.073 | 38.570 | 52.449 | 84.913 | 192 | 31.11 | 8.37 |
| O | 1 | 2.075 | 38.669 | 52.499 | 84.941 | 193 | 31.22 | 8.40 |
| Sn | 1 | 2.979 | 7.475 | 39.337 | 77.836 | 53 | 0.18 | 0.05 |
| Sn | 1 | 2.091 | 11.906 | 40.583 | 78.487 | 177 | 0.58 | 0.15 |
| Sn | 1 | 2.029 | 11.806 | 40.456 | 78.424 | 166 | 0.54 | 0.14 |
| Sn | 1 | 2.028 | 11.868 | 40.468 | 78.430 | 167 | 0.55 | 0.14 |
| Sn | 1 | 2.094 | 11.824 | 40.548 | 78.469 | 174 | 0.57 | 0.15 |
| Sn | 1 | 3.009 | 7.241 | 39.293 | 77.814 | 49 | 0.17 | 0.04 |
| Sn | 1 | 3.052 | 7.479 | 39.300 | 77.818 | 49 | 0.17 | 0.04 |
| Sn | 1 | 3.082 | 7.982 | 39.376 | 77.856 | 57 | 0.19 | 0.05 |
| Sn | 1 | 3.063 | 7.729 | 39.338 | 77.837 | 53 | 0.18 | 0.05 |
| Sn | 1 | 2.980 | 7.498 | 39.334 | 77.835 | 53 | 0.18 | 0.05 |
| Sn | 1 | 2.078 | 11.203 | 40.263 | 78.321 | 146 | 0.48 | 0.12 |
| Sn | 1 | 2.075 | 11.375 | 40.446 | 78.416 | 164 | 0.54 | 0.14 |
| Sn | 1 | 2.076 | 11.382 | 40.439 | 78.413 | 163 | 0.54 | 0.14 |
| Sn | 1 | 2.073 | 11.189 | 40.267 | 78.323 | 146 | 0.48 | 0.12 |
| Sn | 1 | 3.074 | 7.557 | 39.312 | 77.824 | 50 | 0.17 | 0.04 |
| Sn | 1 | 3.029 | 7.345 | 39.306 | 77.821 | 50 | 0.17 | 0.04 |
| Sn | 1 | 3.029 | 7.278 | 39.277 | 77.806 | 47 | 0.16 | 0.04 |
| Sn | 1 | 2.979 | 7.749 | 39.357 | 77.847 | 55 | 0.19 | 0.05 |
| Sn | 1 | 2.980 | 7.732 | 39.355 | 77.846 | 55 | 0.19 | 0.05 |
| Sn | 1 | 3.009 | 7.800 | 39.361 | 77.848 | 55 | 0.19 | 0.05 |
| Pb | 1 | 3.169 | 5.056 | 39.010 | 77.672 | 38 | 0.04 | 0.01 |
| Pb | 1 | 3.166 | 4.984 | 39.002 | 77.668 | 37 | 0.04 | 0.01 |
| Pb | 1 | 3.132 | 4.913 | 38.996 | 77.665 | 36 | 0.04 | 0.01 |
| Pb | 1 | 3.173 | 5.081 | 39.012 | 77.673 | 39 | 0.04 | 0.01 |

### Limits

As a test, six supercells were drawn from the harmonic phonons' own distribution of displacements, with zero-point motion. This is the rms force that the harmonic constants miss in them, as a share of the whole, at the first of 100, 300 and 600 K where it passes 40%. The test's supercell is smaller than the phonons', and has harmonic constants of its own. A large share need not shift an element's mean frequency much.

| T (K) | All atoms of ordering F1-17 | C | O | Sn | Pb |
| --- | --- | --- | --- | --- | --- |
| 300 | 42% | 34% | 48% | 39% | 46% |

| T (K) | All atoms of ordering F1-1 | C | O | Sn | Pb |
| --- | --- | --- | --- | --- | --- |
| 300 | 34% | 26% | 38% | 35% | 46% |
| 600 | 49% | 37% | 55% | 51% | 60% |

The motion is harmonic, so the peaks are symmetric. These values have no error bar of their own. For these phonons DFT's structure of ordering F1-17 was relaxed afresh in the learned potential, which changed it by −1.3% in volume and up to 0.37 Å in an atom's place. The phonons are those of the result, which can differ from the search's structure too. For these phonons DFT's structure of ordering F1-1 was relaxed afresh in the learned potential, which changed it by −0.7% in volume and up to 0.30 Å in an atom's place. The phonons are those of the result, which can differ from the search's structure too. In ordering F1-17 42% of the rms force at 300 K isn't harmonic, so its values at that temperature and above are rough. In ordering F1-1 49% of the rms force at 600 K isn't harmonic, so its values at that temperature and above are rough. For Pb in ordering F1-1 46% of the rms force isn't harmonic at 300 K, so that element's motion is rough from there. No separate long-range electric term is added to the phonons, so the splitting of longitudinal from transverse optical modes is missing at Γ and rough near it. The Pb–O shell has no clear end, as the next distance after 4.330 Å is 4.596 Å. The Sn–Pb shell has no clear end, as the next distance after 3.786 Å is 3.965 Å. A shell ends at the widest gap in its distances that begins within 1.35 times the shortest. For loose contacts a small change of structure can move that end far, so their counts and means can't be compared between polymorphs. The Pb–O contacts stop at 4.330 Å, and the next is at 4.596 Å.

## Optical properties of Sn5PbCO4 in polymorph F1

Values are weighted means over 2 orderings of this polymorph, ordering F1-17 (P1) (51%) and ordering F1-1 (P1) (46%), which together stand for 98% of its weight at 300 K. Each one's share includes the orderings that it stands for, which have no DFT of their own.

### Ordering F1-17 (P1)

#### Set-up

The cell has 44 atoms, and these vectors in Å, which fix the axes x, y and z and all fractional coordinates: a₁ = (7.4877, -0.0007, -0.0068); a₂ = (-0.0082, 8.8460, 0.0051); a₃ = (-3.6448, -2.4196, 14.1433). The ground state is that of r²SCAN+rVV10 in VASP, at 600 eV on a 5×4×3 mesh, with 456 valence electrons.

```
       N       E                     dE             d eps       ncg     rms          rms(c)
DAV:   1    -0.880993778824E+03   -0.88099E+03   -0.21248E+01 31616   0.933E+01    0.913E+00
DAV:   2    -0.875290922770E+03    0.57029E+01   -0.42784E+01 32896   0.625E+01    0.367E+00
DAV:   3    -0.875607137098E+03   -0.31621E+00   -0.49505E+00 33232   0.203E+01    0.255E+00
DAV:   4    -0.875567753229E+03    0.39384E-01   -0.13916E+00 33208   0.184E+01    0.116E+00
DAV:   5    -0.875608281074E+03   -0.40528E-01   -0.58726E-01 31672   0.100E+01    0.870E-01
DAV:   6    -0.875616866169E+03   -0.85851E-02   -0.95230E-02 31312   0.407E+00    0.562E-01
DAV:   7    -0.875617817090E+03   -0.95092E-03   -0.34068E-02 33128   0.187E+00    0.267E-01
DAV:   8    -0.875618097037E+03   -0.27995E-03   -0.79867E-03 29600   0.112E+00    0.204E-01
DAV:   9    -0.875617794063E+03    0.30297E-03   -0.23934E-03 31440   0.526E-01    0.135E-01
DAV:  10    -0.875617235025E+03    0.55904E-03   -0.90169E-04 30344   0.316E-01    0.426E-02
DAV:  11    -0.875617160829E+03    0.74196E-04   -0.41742E-04 25472   0.211E-01    0.259E-02
DAV:  12    -0.875617131360E+03    0.29469E-04   -0.71939E-05 17112   0.117E-01    0.114E-02
DAV:  13    -0.875617086725E+03    0.44634E-04   -0.20470E-05 13368   0.103E-01    0.450E-03
DAV:  14    -0.875617064525E+03    0.22200E-04   -0.11178E-05 12136   0.606E-02    0.266E-03
DAV:  15    -0.875617060927E+03    0.35982E-05   -0.78245E-06 11992   0.666E-02
   1 F= -.87561706E+03 E0= -.87559937E+03  d E =-.353881E-01
```

Its density was then held while many empty bands were found on other meshes. ε₂ is the sum of the squared dipoles of all the vertical transitions at each energy, broadened by Gaussians of 0.2 eV, and ε₁ follows from it by the Kramers–Kronig relation. This treats electrons and holes as independent, so it has no excitons, no local fields and no transitions that need a phonon. These are the optical run's main settings.

```
ENCUT = 600
NBANDS = 492
ISMEAR = 0
SIGMA = 0.2
METAGGA = R2SCAN
LUSE_VDW = True
BPARAM = 11.95
CPARAM = 0.0093
ICHARG = 11
LOPTICS = True
OMEGAMAX = 120
NEDOS = 12001
CSHIFT = 0.01
```

#### Convergence

Bands cross the Fermi level, so there is no gap, and the free electrons screen light with a plasma energy ωp, which their velocities at the Fermi level set. The run has no spin. Magnetic order or a larger cell, which it doesn't allow, could open a gap. A run is complete up to its top band's lowest level, measured from the Fermi level, and VASP rounds the number of bands up to suit its processors.

On the 3×2×2 mesh VASP gives this tensor of ωp², in eV²:

```
 plasma frequency squared (from intraband transitions)
      34.227       0.591      -0.046
       0.591       0.662       0.006
      -0.046       0.006       0.022
```

On the 3×3×2 mesh VASP gives this tensor of ωp², in eV²:

```
 plasma frequency squared (from intraband transitions)
       8.386       0.246      -0.042
       0.246       1.839       0.009
      -0.042       0.009       0.050
```

On the 4×3×2 mesh VASP gives this tensor of ωp², in eV²:

```
 plasma frequency squared (from intraband transitions)
      18.973       1.934       0.008
       1.934      26.197       0.016
       0.008       0.016       0.019
```

| Mesh | Distinct points | Bands | Complete to (eV) | ωp² along x (eV²) | Along y | Along z |
| --- | --- | --- | --- | --- | --- | --- |
| 3×2×2 | 8 | 496 | 22.28 | 34.23 | 0.66 | 0.02 |
| 3×3×2 | 10 | 496 | 22.16 | 8.39 | 1.84 | 0.05 |
| 4×3×2 | 14 | 496 | 22.14 | 18.97 | 26.20 | 0.02 |

A metal's sums are rough, so the meshes are averaged. The free electrons add −ωp² / (ω (ω + iγ)) to the tensor, with an assumed damping γ of 0.1 eV. VASP's mean ωp² is 10.042 eV², whose root is 3.17 eV.

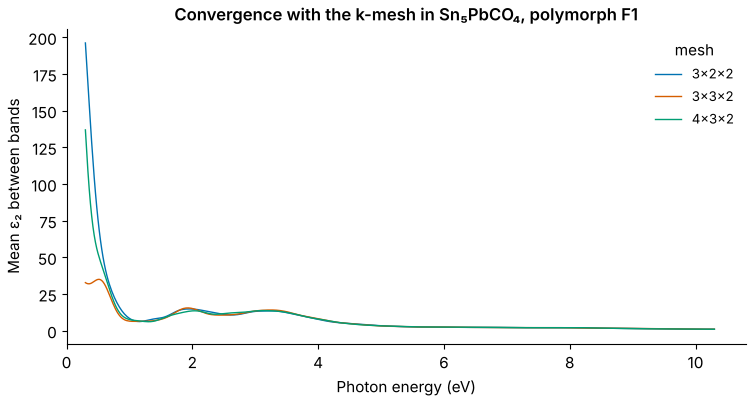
Ordering F1-17 (P1). The mean ε₂ of transitions between bands on each k-mesh, as calculated, with no shift and no further smoothing.

#### The spectrum

 These are rows of VASP's imaginary part, every 0.1 eV and then every 0.5, on the 4×3×2 mesh, which has only the transitions between bands.

```
  frequency dependent IMAGINARY DIELECTRIC FUNCTION (independent particle, no local field effects) density-density
     E(ev)      X         Y         Z
    0.100000  464.353815   74.662395    0.548965
    0.200000  514.374667  105.510714    0.905728
    0.300000  316.381358   93.233071    0.960213
    0.400000  166.177321   67.098667    0.850411
    0.500000  110.359379   47.164110    0.784952
    0.600000   82.291767   34.661601    0.783593
    0.700000   51.677412   25.357102    0.781318
    0.800000   26.708581   18.400910    0.773807
    0.900000   13.886142   14.380576    0.830999
    1.000000    9.455989   12.363096    1.071601
    1.100000    8.294358   10.933404    1.534162
    1.200000    7.597738    9.665811    2.078640
    1.300000    6.890094    8.888347    2.600154
    1.400000    6.965144    9.564442    3.234217
    1.500000    8.010632   12.050368    4.029200
    1.600000    9.364722   14.873981    4.802944
    1.700000   10.592752   16.613595    5.719818
    1.800000   11.347190   17.365595    7.356469
    1.900000   11.440965   17.579716    9.764935
    2.000000   11.305974   17.339615   11.918520
    2.100000   11.084306   16.315118   12.727087
    2.200000   10.444303   14.312268   12.487223
    2.300000    9.641808   12.258750   12.452133
    2.400000    9.251007   11.261289   13.279422
    2.500000    9.107127   11.114513   14.803225
    2.600000    8.623128   10.816906   16.822521
    2.700000    7.707256    9.883738   19.284346
    2.800000    6.789066    8.789858   22.008968
    2.900000    6.265045    8.242851   24.523280
    3.000000    6.112318    8.257831   26.142567
    3.100000    6.041052    8.316444   26.762171
    3.200000    5.891555    8.111081   27.019516
    3.300000    5.692119    7.715686   27.095967
    3.400000    5.522230    7.317313   26.523654
    3.500000    5.415066    6.926291   25.125532
    3.600000    5.302953    6.397337   23.171161
    3.700000    5.162548    5.745514   20.913829
    3.800000    5.083164    5.149952   18.536494
    3.900000    5.063473    4.705670   16.362534
    4.000000    4.972772    4.367160   14.569496
    4.100000    4.758812    4.058689   12.915519
    4.200000    4.505090    3.770076   11.166979
    4.300000    4.302545    3.549667    9.445650
    4.400000    4.152418    3.432627    7.980156
    4.500000    3.990044    3.383169    6.802583
    4.600000    3.809562    3.328699    5.819252
    4.700000    3.670921    3.246390    5.016912
    4.800000    3.580918    3.153929    4.427580
    4.900000    3.501645    3.053325    3.993314
    5.000000    3.434755    2.954668    3.610608
    5.100000    3.399182    2.889432    3.239848
    5.200000    3.364377    2.850865    2.919818
    5.300000    3.273599    2.784730    2.704517
    5.400000    3.120929    2.675916    2.592827
    5.500000    2.955287    2.583791    2.519594
    5.600000    2.812872    2.559704    2.419021
    5.700000    2.703644    2.602017    2.297987
    5.800000    2.645497    2.667173    2.211208
    5.900000    2.635857    2.688954    2.174056
    6.000000    2.631546    2.646576    2.160427
    6.100000    2.605084    2.584218    2.151256
    6.200000    2.561241    2.534728    2.137548
    6.300000    2.500835    2.502354    2.106405
    6.400000    2.433867    2.507019    2.046957
    6.500000    2.385094    2.558021    1.964354
    6.600000    2.360563    2.620681    1.884315
    6.700000    2.346261    2.652537    1.840997
    6.800000    2.315972    2.637927    1.848608
    6.900000    2.242080    2.588277    1.881093
    7.000000    2.128309    2.527625    1.901652
    7.100000    2.008376    2.478245    1.907379
    7.200000    1.908562    2.450428    1.918898
    7.300000    1.840388    2.447930    1.946115
    7.400000    1.807248    2.469338    1.977413
    7.500000    1.799583    2.490820    1.994840
    7.600000    1.809161    2.491900    2.002659
    7.700000    1.840669    2.480256    2.018639
    7.800000    1.890860    2.464782    2.037045
    7.900000    1.940489    2.450007    2.027468
    8.000000    1.973686    2.445179    1.973796
    8.100000    1.979615    2.445358    1.900258
    8.200000    1.938542    2.416476    1.838517
    8.300000    1.840632    2.330396    1.788978
    8.400000    1.705277    2.208633    1.735539
    8.500000    1.569090    2.095419    1.672142
    8.600000    1.465378    2.006395    1.603199
    8.700000    1.403836    1.930727    1.528785
    8.800000    1.364678    1.853905    1.445773
    8.900000    1.327894    1.770542    1.364076
    9.000000    1.296341    1.686588    1.296673
    9.100000    1.271715    1.610978    1.246406
    9.200000    1.247362    1.550024    1.213858
    9.300000    1.227784    1.501692    1.191559
    9.400000    1.214970    1.452181    1.160207
    9.500000    1.196163    1.387676    1.112765
    9.600000    1.166401    1.309384    1.064391
    9.700000    1.138588    1.229486    1.028800
    9.800000    1.125518    1.157492    1.008147
    9.900000    1.118975    1.095216    1.001743
   10.000000    1.098463    1.042685    1.004798
   10.100000    1.060222    1.001325    1.009025
   10.200000    1.018479    0.969348    1.012129
   10.300000    0.985066    0.943873    1.018300
   10.500000    0.937315    0.907054    1.030523
   11.000000    0.874943    0.810104    0.942828
   11.500000    0.866252    0.781695    0.865078
   12.000000    0.926066    0.789196    0.796329
   12.500000    0.932954    0.768035    0.777123
   13.000000    0.858640    0.715506    0.775691
   13.500000    0.786058    0.662273    0.723781
   14.000000    0.746273    0.641667    0.690829
   14.500000    0.741027    0.645220    0.660907
   15.000000    0.755592    0.628448    0.650232
   15.500000    0.745173    0.591610    0.645105
   16.000000    0.648262    0.581787    0.679886
   16.500000    0.578631    0.627661    0.658097
   17.000000    0.545433    0.627020    0.620627
   17.500000    0.538510    0.636800    0.607805
   18.000000    0.532058    0.647315    0.650190
   18.500000    0.524914    0.639514    0.627652
   19.000000    0.501765    0.616797    0.584383
   19.500000    0.531481    0.596183    0.590871
   20.000000    0.478284    0.545257    0.550581
   20.500000    0.438026    0.515155    0.508619
   21.000000    0.405026    0.473443    0.470708
   21.500000    0.368840    0.433954    0.437077
   22.000000    0.362866    0.398035    0.429919
```

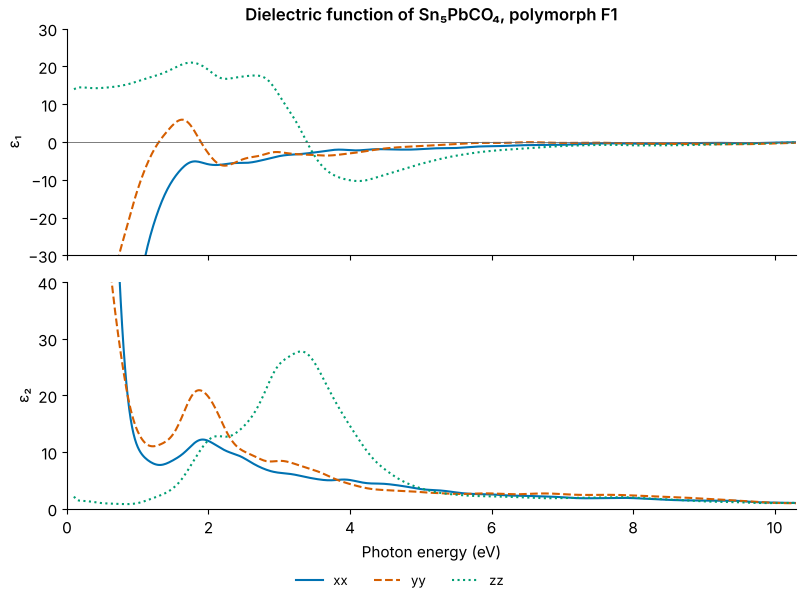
Ordering F1-17 (P1). The real (top) and imaginary (bottom) diagonal parts of the dielectric tensor from independent transitions in r²SCAN+rVV10, with the free electrons' term. It is drawn from 0.1 eV, with the scales cut.

The table gives the tensor that results, in the axes above, each value as a mean over 0.02 eV. The complex index is n + ik = √ε, the absorption coefficient is α = 4πk/λ, and the reflectance face on is |(√ε − 1)/(√ε + 1)|². In the table n, k and α are those of the mean of the tensor's diagonal, and R is the mean over its three principal polarisations.

| Energy (eV) | ε₁ xx | ε₁ yy | ε₁ zz | ε₂ xx | ε₂ yy | ε₂ zz | n | k | α (1/µm) | R (%) |
| --- | --- | --- | --- | --- | --- | --- | --- | --- | --- | --- |
| 0.2 | -292.47 | -98.68 | 14.46 | 519.95 | 256.35 | 1.40 | 9.013 | 14.381 | 29.15 | 71.2 |
| 0.3 | -220.44 | -82.20 | 14.33 | 298.03 | 166.92 | 1.32 | 6.582 | 11.808 | 35.90 | 70.3 |
| 0.4 | -167.66 | -74.36 | 14.23 | 178.54 | 103.52 | 1.14 | 4.755 | 9.927 | 40.24 | 69.8 |
| 0.5 | -130.04 | -57.46 | 14.31 | 121.60 | 64.32 | 0.99 | 3.688 | 8.446 | 42.80 | 69.2 |
| 0.6 | -111.97 | -42.18 | 14.47 | 85.25 | 44.28 | 0.91 | 2.928 | 7.425 | 45.15 | 68.6 |
| 0.7 | -96.55 | -32.47 | 14.70 | 52.52 | 32.93 | 0.86 | 2.196 | 6.552 | 46.48 | 68.5 |
| 0.8 | -76.30 | -25.56 | 15.02 | 28.40 | 24.15 | 0.82 | 1.586 | 5.609 | 45.48 | 68.6 |
| 0.9 | -56.37 | -18.82 | 15.48 | 15.86 | 17.55 | 0.84 | 1.233 | 4.628 | 42.22 | 68.1 |
| 1.0 | -41.21 | -12.56 | 16.07 | 10.90 | 13.65 | 1.00 | 1.143 | 3.724 | 37.75 | 66.2 |
| 1.1 | -30.79 | -7.35 | 16.69 | 9.03 | 11.67 | 1.34 | 1.245 | 2.950 | 32.89 | 62.8 |
| 1.2 | -23.39 | -3.14 | 17.25 | 8.11 | 11.03 | 1.80 | 1.506 | 2.316 | 28.17 | 58.7 |
| 1.3 | -17.69 | 0.02 | 17.83 | 7.73 | 11.25 | 2.26 | 1.889 | 1.875 | 24.70 | 55.4 |
| 1.4 | -13.24 | 2.47 | 18.55 | 7.95 | 11.89 | 2.82 | 2.300 | 1.642 | 23.30 | 52.7 |
| 1.5 | -9.94 | 4.56 | 19.42 | 8.56 | 13.16 | 3.63 | 2.677 | 1.578 | 23.99 | 50.7 |
| 1.6 | -7.50 | 5.83 | 20.32 | 9.33 | 15.49 | 4.88 | 2.992 | 1.654 | 26.83 | 49.6 |
| 1.7 | -5.80 | 5.34 | 20.93 | 10.40 | 18.40 | 6.63 | 3.199 | 1.846 | 31.81 | 49.5 |
| 1.8 | -5.14 | 2.94 | 20.94 | 11.58 | 20.51 | 8.65 | 3.255 | 2.086 | 38.06 | 50.4 |
| 1.9 | -5.42 | -0.24 | 20.29 | 12.20 | 20.84 | 10.60 | 3.179 | 2.287 | 44.05 | 51.7 |
| 2.0 | -5.91 | -3.07 | 19.05 | 11.96 | 19.73 | 12.11 | 3.028 | 2.411 | 48.87 | 52.8 |
| 2.1 | -6.10 | -5.21 | 17.63 | 11.26 | 17.66 | 12.78 | 2.843 | 2.444 | 52.03 | 53.4 |
| 2.2 | -5.97 | -6.23 | 16.79 | 10.52 | 14.99 | 12.74 | 2.681 | 2.378 | 53.03 | 53.3 |
| 2.3 | -5.70 | -6.03 | 16.79 | 9.95 | 12.59 | 12.82 | 2.607 | 2.261 | 52.70 | 52.9 |
| 2.4 | -5.56 | -5.25 | 17.10 | 9.51 | 11.01 | 13.47 | 2.610 | 2.171 | 52.82 | 52.3 |
| 2.5 | -5.56 | -4.50 | 17.36 | 8.94 | 10.13 | 14.57 | 2.637 | 2.126 | 53.87 | 52.0 |
| 2.6 | -5.42 | -4.05 | 17.55 | 8.20 | 9.57 | 16.04 | 2.672 | 2.109 | 55.57 | 51.9 |
| 2.7 | -5.07 | -3.73 | 17.56 | 7.51 | 8.97 | 18.06 | 2.720 | 2.117 | 57.92 | 51.7 |
| 2.8 | -4.64 | -3.24 | 16.94 | 6.97 | 8.45 | 20.70 | 2.777 | 2.167 | 61.49 | 51.3 |
| 2.9 | -4.17 | -2.75 | 15.13 | 6.57 | 8.35 | 23.47 | 2.812 | 2.275 | 66.87 | 50.7 |
| 3.0 | -3.75 | -2.69 | 12.32 | 6.35 | 8.45 | 25.47 | 2.786 | 2.409 | 73.24 | 50.6 |
| 3.1 | -3.47 | -2.93 | 9.40 | 6.22 | 8.34 | 26.54 | 2.714 | 2.524 | 79.30 | 50.8 |
| 3.2 | -3.33 | -3.16 | 6.54 | 6.05 | 8.00 | 27.31 | 2.627 | 2.624 | 85.10 | 51.3 |
| 3.3 | -3.19 | -3.30 | 3.25 | 5.80 | 7.58 | 27.76 | 2.517 | 2.724 | 91.09 | 51.7 |
| 3.4 | -3.01 | -3.37 | -0.37 | 5.53 | 7.17 | 27.29 | 2.374 | 2.808 | 96.76 | 52.1 |
| 3.5 | -2.78 | -3.46 | -3.69 | 5.30 | 6.78 | 25.75 | 2.205 | 2.859 | 101.42 | 52.3 |
| 3.6 | -2.53 | -3.57 | -6.24 | 5.11 | 6.31 | 23.52 | 2.029 | 2.869 | 104.68 | 52.5 |
| 3.7 | -2.25 | -3.59 | -7.95 | 5.02 | 5.74 | 21.08 | 1.867 | 2.843 | 106.61 | 52.4 |
| 3.8 | -2.05 | -3.46 | -9.04 | 5.07 | 5.19 | 18.75 | 1.728 | 2.799 | 107.80 | 52.3 |
| 3.9 | -2.05 | -3.25 | -9.72 | 5.15 | 4.74 | 16.61 | 1.604 | 2.753 | 108.83 | 52.4 |
| 4.0 | -2.18 | -3.02 | -10.15 | 5.07 | 4.36 | 14.61 | 1.482 | 2.704 | 109.62 | 52.7 |
| 4.1 | -2.23 | -2.78 | -10.34 | 4.82 | 4.02 | 12.69 | 1.359 | 2.639 | 109.67 | 52.8 |
| 4.2 | -2.13 | -2.51 | -10.23 | 4.58 | 3.72 | 10.84 | 1.249 | 2.553 | 108.67 | 52.5 |
| 4.3 | -1.98 | -2.21 | -9.81 | 4.46 | 3.49 | 9.21 | 1.166 | 2.454 | 106.96 | 51.7 |
| 4.4 | -1.91 | -1.93 | -9.22 | 4.44 | 3.36 | 7.91 | 1.108 | 2.363 | 105.36 | 50.9 |
| 4.5 | -1.94 | -1.71 | -8.65 | 4.38 | 3.28 | 6.88 | 1.061 | 2.285 | 104.24 | 50.4 |
| 4.6 | -1.99 | -1.53 | -8.10 | 4.25 | 3.22 | 5.98 | 1.012 | 2.213 | 103.19 | 50.1 |
| 4.7 | -2.02 | -1.38 | -7.52 | 4.08 | 3.16 | 5.18 | 0.968 | 2.139 | 101.91 | 49.8 |
| 4.8 | -2.03 | -1.27 | -6.91 | 3.89 | 3.11 | 4.54 | 0.930 | 2.066 | 100.53 | 49.5 |
| 4.9 | -1.99 | -1.19 | -6.34 | 3.66 | 3.03 | 4.03 | 0.896 | 1.994 | 99.05 | 49.1 |
| 5.0 | -1.88 | -1.10 | -5.81 | 3.47 | 2.93 | 3.61 | 0.869 | 1.920 | 97.28 | 48.4 |
| 5.1 | -1.76 | -0.98 | -5.31 | 3.35 | 2.85 | 3.26 | 0.853 | 1.847 | 95.45 | 47.4 |
| 5.2 | -1.68 | -0.87 | -4.84 | 3.28 | 2.78 | 2.97 | 0.845 | 1.782 | 93.92 | 46.5 |
| 5.3 | -1.67 | -0.77 | -4.39 | 3.19 | 2.72 | 2.75 | 0.837 | 1.725 | 92.67 | 45.7 |
| 5.4 | -1.65 | -0.66 | -3.99 | 3.05 | 2.66 | 2.59 | 0.829 | 1.670 | 91.39 | 44.7 |
| 5.5 | -1.59 | -0.54 | -3.64 | 2.88 | 2.62 | 2.48 | 0.823 | 1.613 | 89.94 | 43.6 |
| 5.6 | -1.48 | -0.42 | -3.33 | 2.73 | 2.60 | 2.37 | 0.825 | 1.557 | 88.35 | 42.2 |
| 5.7 | -1.34 | -0.32 | -3.03 | 2.63 | 2.63 | 2.28 | 0.836 | 1.504 | 86.90 | 40.7 |
| 5.8 | -1.22 | -0.26 | -2.76 | 2.59 | 2.68 | 2.23 | 0.854 | 1.465 | 86.11 | 39.4 |
| 5.9 | -1.16 | -0.26 | -2.54 | 2.57 | 2.71 | 2.21 | 0.868 | 1.440 | 86.10 | 38.4 |
| 6.0 | -1.14 | -0.27 | -2.36 | 2.53 | 2.70 | 2.18 | 0.870 | 1.418 | 86.26 | 37.7 |
| 6.1 | -1.10 | -0.27 | -2.19 | 2.44 | 2.65 | 2.15 | 0.867 | 1.392 | 86.07 | 37.0 |
| 6.2 | -1.02 | -0.24 | -2.06 | 2.36 | 2.60 | 2.12 | 0.866 | 1.362 | 85.61 | 36.0 |
| 6.3 | -0.94 | -0.18 | -1.93 | 2.31 | 2.56 | 2.07 | 0.869 | 1.332 | 85.04 | 35.0 |
| 6.4 | -0.88 | -0.10 | -1.81 | 2.29 | 2.56 | 2.02 | 0.878 | 1.305 | 84.62 | 34.1 |
| 6.5 | -0.84 | -0.06 | -1.69 | 2.26 | 2.61 | 1.97 | 0.888 | 1.285 | 84.65 | 33.4 |
| 6.6 | -0.81 | -0.06 | -1.57 | 2.23 | 2.66 | 1.92 | 0.894 | 1.270 | 84.94 | 32.9 |
| 6.7 | -0.78 | -0.11 | -1.43 | 2.20 | 2.69 | 1.87 | 0.897 | 1.256 | 85.29 | 32.3 |
| 6.8 | -0.77 | -0.17 | -1.29 | 2.16 | 2.69 | 1.85 | 0.898 | 1.244 | 85.77 | 31.7 |
| 6.9 | -0.77 | -0.22 | -1.17 | 2.10 | 2.65 | 1.86 | 0.893 | 1.233 | 86.21 | 31.2 |
| 7.0 | -0.75 | -0.25 | -1.08 | 2.01 | 2.58 | 1.88 | 0.887 | 1.216 | 86.27 | 30.6 |
| 7.1 | -0.69 | -0.25 | -1.00 | 1.93 | 2.51 | 1.89 | 0.884 | 1.194 | 85.94 | 29.8 |
| 7.2 | -0.61 | -0.23 | -0.93 | 1.88 | 2.46 | 1.91 | 0.887 | 1.173 | 85.58 | 28.9 |
| 7.3 | -0.53 | -0.20 | -0.87 | 1.85 | 2.44 | 1.93 | 0.896 | 1.155 | 85.47 | 28.0 |
| 7.4 | -0.46 | -0.17 | -0.83 | 1.85 | 2.44 | 1.94 | 0.907 | 1.144 | 85.82 | 27.2 |
| 7.5 | -0.41 | -0.18 | -0.79 | 1.86 | 2.45 | 1.96 | 0.917 | 1.141 | 86.70 | 26.8 |
| 7.6 | -0.38 | -0.21 | -0.77 | 1.88 | 2.46 | 1.98 | 0.923 | 1.142 | 87.96 | 26.6 |
| 7.7 | -0.37 | -0.25 | -0.76 | 1.90 | 2.45 | 2.01 | 0.924 | 1.147 | 89.49 | 26.7 |
| 7.8 | -0.38 | -0.30 | -0.78 | 1.91 | 2.43 | 2.03 | 0.920 | 1.155 | 91.33 | 27.0 |
| 7.9 | -0.42 | -0.35 | -0.83 | 1.91 | 2.39 | 2.03 | 0.907 | 1.164 | 93.21 | 27.6 |
| 8.0 | -0.46 | -0.38 | -0.89 | 1.87 | 2.34 | 1.98 | 0.885 | 1.167 | 94.60 | 28.2 |
| 8.1 | -0.48 | -0.41 | -0.92 | 1.82 | 2.29 | 1.90 | 0.863 | 1.161 | 95.33 | 28.7 |
| 8.2 | -0.49 | -0.44 | -0.91 | 1.76 | 2.25 | 1.82 | 0.843 | 1.151 | 95.65 | 28.9 |
| 8.3 | -0.49 | -0.47 | -0.89 | 1.69 | 2.19 | 1.75 | 0.825 | 1.139 | 95.79 | 29.0 |
| 8.4 | -0.47 | -0.50 | -0.87 | 1.63 | 2.13 | 1.70 | 0.809 | 1.126 | 95.84 | 29.0 |
| 8.5 | -0.44 | -0.51 | -0.87 | 1.57 | 2.08 | 1.65 | 0.793 | 1.112 | 95.76 | 29.0 |
| 8.6 | -0.40 | -0.53 | -0.86 | 1.52 | 2.02 | 1.58 | 0.778 | 1.096 | 95.51 | 28.9 |
| 8.7 | -0.36 | -0.54 | -0.84 | 1.49 | 1.97 | 1.50 | 0.766 | 1.080 | 95.23 | 28.8 |
| 8.8 | -0.32 | -0.57 | -0.81 | 1.47 | 1.91 | 1.43 | 0.753 | 1.065 | 94.95 | 28.7 |
| 8.9 | -0.29 | -0.59 | -0.76 | 1.45 | 1.84 | 1.36 | 0.740 | 1.047 | 94.47 | 28.6 |
| 9.0 | -0.27 | -0.60 | -0.71 | 1.44 | 1.78 | 1.30 | 0.731 | 1.029 | 93.86 | 28.2 |
| 9.1 | -0.25 | -0.61 | -0.65 | 1.43 | 1.71 | 1.25 | 0.723 | 1.013 | 93.39 | 27.9 |
| 9.2 | -0.24 | -0.62 | -0.59 | 1.43 | 1.64 | 1.22 | 0.716 | 0.998 | 93.10 | 27.6 |
| 9.3 | -0.25 | -0.62 | -0.55 | 1.43 | 1.56 | 1.21 | 0.708 | 0.988 | 93.10 | 27.5 |
| 9.4 | -0.28 | -0.61 | -0.53 | 1.42 | 1.48 | 1.18 | 0.695 | 0.980 | 93.37 | 27.7 |
| 9.5 | -0.34 | -0.61 | -0.51 | 1.37 | 1.40 | 1.14 | 0.673 | 0.968 | 93.20 | 28.1 |
| 9.6 | -0.35 | -0.59 | -0.47 | 1.27 | 1.31 | 1.08 | 0.648 | 0.944 | 91.81 | 28.2 |
| 9.7 | -0.32 | -0.55 | -0.41 | 1.18 | 1.23 | 1.03 | 0.632 | 0.909 | 89.35 | 27.6 |
| 9.8 | -0.26 | -0.50 | -0.34 | 1.13 | 1.15 | 1.01 | 0.627 | 0.873 | 86.70 | 26.5 |
| 9.9 | -0.21 | -0.45 | -0.28 | 1.10 | 1.09 | 1.00 | 0.630 | 0.842 | 84.48 | 25.2 |
| 10.0 | -0.17 | -0.39 | -0.22 | 1.08 | 1.04 | 1.00 | 0.636 | 0.816 | 82.73 | 24.0 |
| 10.1 | -0.14 | -0.33 | -0.18 | 1.06 | 1.00 | 1.01 | 0.644 | 0.794 | 81.31 | 22.8 |
| 10.2 | -0.11 | -0.27 | -0.15 | 1.03 | 0.98 | 1.02 | 0.652 | 0.776 | 80.21 | 21.8 |
| 10.5 | -0.04 | -0.17 | -0.12 | 0.99 | 0.94 | 1.05 | 0.666 | 0.745 | 79.32 | 20.1 |
| 11.0 | 0.10 | 0.00 | -0.09 | 0.87 | 0.82 | 0.93 | 0.663 | 0.659 | 73.49 | 17.2 |
| 11.5 | 0.23 | 0.15 | 0.04 | 0.88 | 0.78 | 0.86 | 0.702 | 0.597 | 69.60 | 13.8 |
| 12.0 | 0.29 | 0.25 | 0.14 | 0.89 | 0.77 | 0.80 | 0.734 | 0.559 | 67.94 | 11.6 |
| 12.5 | 0.27 | 0.29 | 0.22 | 0.88 | 0.76 | 0.79 | 0.745 | 0.543 | 68.80 | 10.8 |
| 13.0 | 0.31 | 0.33 | 0.26 | 0.82 | 0.72 | 0.78 | 0.751 | 0.515 | 67.85 | 9.8 |
| 13.5 | 0.37 | 0.38 | 0.29 | 0.77 | 0.66 | 0.73 | 0.755 | 0.476 | 65.19 | 8.7 |
| 14.0 | 0.41 | 0.44 | 0.36 | 0.75 | 0.64 | 0.69 | 0.777 | 0.447 | 63.36 | 7.4 |
| 14.5 | 0.43 | 0.49 | 0.38 | 0.75 | 0.64 | 0.66 | 0.789 | 0.432 | 63.54 | 6.9 |
| 15.0 | 0.44 | 0.52 | 0.47 | 0.75 | 0.63 | 0.65 | 0.806 | 0.418 | 63.52 | 6.2 |
| 15.5 | 0.42 | 0.56 | 0.50 | 0.77 | 0.59 | 0.64 | 0.814 | 0.410 | 64.37 | 5.9 |
| 16.0 | 0.37 | 0.60 | 0.52 | 0.69 | 0.59 | 0.68 | 0.812 | 0.403 | 65.31 | 5.9 |
| 16.5 | 0.39 | 0.63 | 0.50 | 0.60 | 0.64 | 0.66 | 0.811 | 0.389 | 65.07 | 5.6 |
| 17.0 | 0.43 | 0.61 | 0.52 | 0.54 | 0.63 | 0.62 | 0.810 | 0.369 | 63.50 | 5.2 |
| 17.5 | 0.50 | 0.63 | 0.56 | 0.52 | 0.64 | 0.61 | 0.830 | 0.355 | 63.05 | 4.5 |
| 18.0 | 0.52 | 0.59 | 0.55 | 0.54 | 0.64 | 0.65 | 0.832 | 0.367 | 66.93 | 4.7 |
| 18.5 | 0.54 | 0.62 | 0.52 | 0.52 | 0.63 | 0.62 | 0.829 | 0.356 | 66.74 | 4.5 |
| 19.0 | 0.55 | 0.56 | 0.52 | 0.50 | 0.61 | 0.59 | 0.816 | 0.347 | 66.82 | 4.5 |
| 19.5 | 0.54 | 0.54 | 0.52 | 0.54 | 0.60 | 0.59 | 0.811 | 0.356 | 70.33 | 4.8 |
| 20.0 | 0.51 | 0.53 | 0.50 | 0.47 | 0.54 | 0.55 | 0.788 | 0.330 | 66.92 | 4.7 |
| 20.5 | 0.54 | 0.53 | 0.50 | 0.44 | 0.52 | 0.51 | 0.787 | 0.311 | 64.66 | 4.3 |
| 21.0 | 0.54 | 0.52 | 0.51 | 0.41 | 0.47 | 0.47 | 0.780 | 0.290 | 61.73 | 4.1 |
| 21.5 | 0.57 | 0.55 | 0.54 | 0.37 | 0.43 | 0.44 | 0.790 | 0.261 | 56.79 | 3.4 |
| 22.0 | 0.61 | 0.58 | 0.58 | 0.36 | 0.41 | 0.43 | 0.809 | 0.247 | 55.15 | 2.9 |

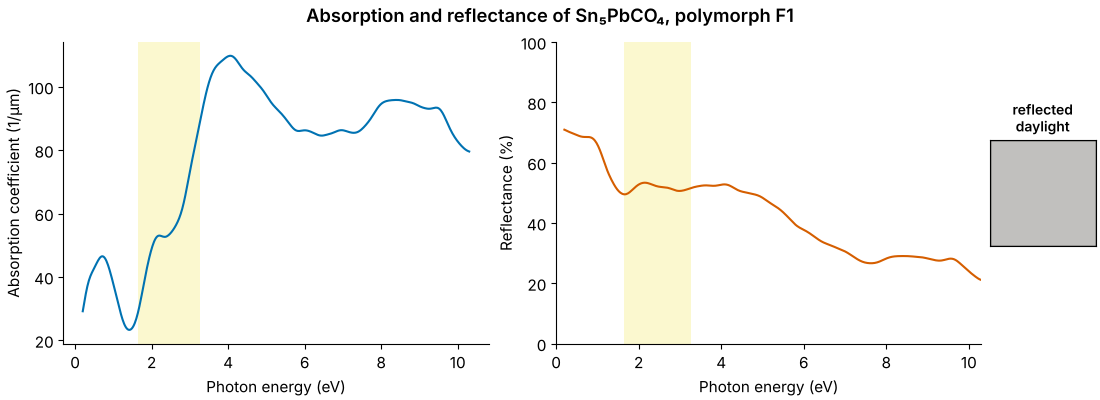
Ordering F1-17 (P1). The absorption coefficient of the mean permittivity (left), and the reflectance face on as a mean over polarisations, smoothed by 0.05 eV (middle). Yellow marks the visible range. The square is the colour of reflected daylight.

Reflected daylight has the CIELAB coordinates L* 78, a* 0, b* 1, which is light grey.

These are the most prominent peaks of the mean ε₂ between bands below 10 eV, after smoothing by 0.1 eV.

| Energy (eV) | ε₂ |
| --- | --- |
| 1.96 | 14.14 |
| 3.20 | 13.66 |

#### Energy loss and films

A fast electron loses energy in proportion to −Im(1/ε), which peaks at a plasmon, where ε₁ passes through zero. A peak at which ε₁ stays far from zero comes from transitions between bands, and the main plasmon can lie above the range shown. Local fields, which are left out, move such peaks.

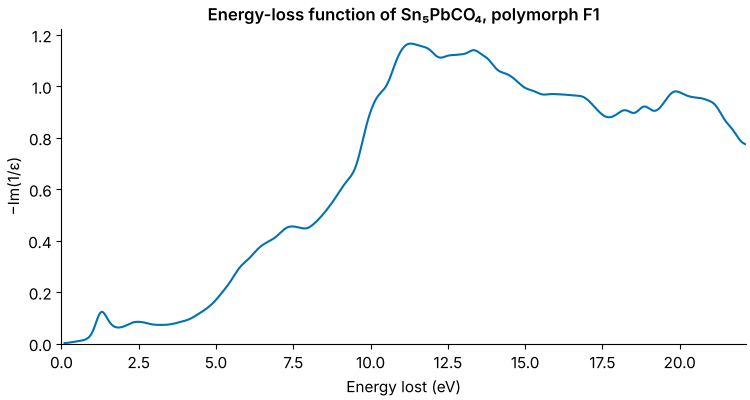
Ordering F1-17 (P1). The loss function of the mean permittivity, as fast electrons would see it at small angles, smoothed by 0.1 eV.

| Peak (eV) | −Im(1/ε) | ε₁ there | ε₂ there |
| --- | --- | --- | --- |
| 11.30 | 1.17 | 0.09 | 0.85 |

A free-standing film of thickness d passes the share |(1 − r²) e^(iδ) / (1 − r² e^(2iδ))|² of the light, with r = (√ε − 1)/(√ε + 1) and δ = 2π √ε d/λ. The table gives it in %, for the mean permittivity.

| Wavelength (nm) | 5 nm | 20 nm | 50 nm |
| --- | --- | --- | --- |
| 193 | 69.5 | 23.7 | 2.1 |
| 248 | 64.9 | 17.4 | 1.1 |
| 355 | 40.2 | 7.3 | 0.4 |
| 405 | 42.8 | 9.9 | 1.1 |
| 486 | 53.8 | 16.7 | 3.7 |
| 589 | 53.3 | 16.3 | 3.7 |
| 656 | 54.9 | 17.6 | 5.0 |
| 1064 | 81.6 | 46.8 | 18.3 |
| 1550 | 67.2 | 21.4 | 4.0 |
| 2500 | 47.7 | 10.7 | 1.9 |

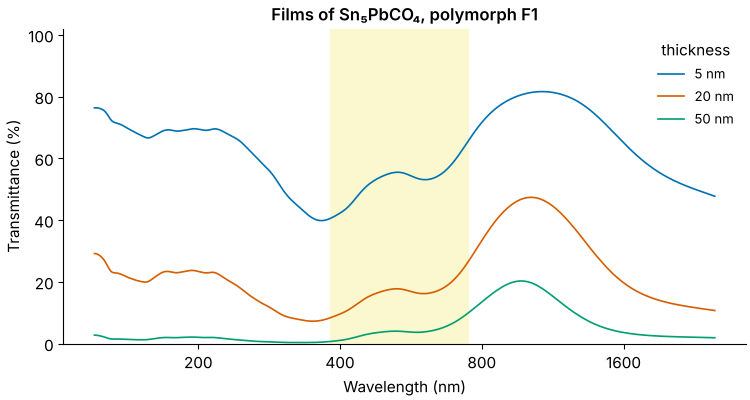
Ordering F1-17 (P1). The transmittance of free-standing films of fine grains. Yellow marks the visible range.

#### Error bars

Each value was found again on each mesh alone. Its error bar is their standard deviation. The meshes are close to each other, and all have the same count along a₃, so that covers only part of the sampling's error, and not the smearing, the functional or the assumed damping.

|  | Value | 3×2×2 | 3×3×2 | 4×3×2 | ± |
| --- | --- | --- | --- | --- | --- |
| Plasma edge along x, where ε₁ first rises through zero (eV) | 10.72 | 11.08 | 1.50 | 10.71 | 5.42 |
| Plasma energy of the free electrons, as a root mean square (eV) | 3.17 | 3.41 | 1.85 | 3.88 | 1.06 |
| Least principal plasma energy (eV) | 0.17 | 0.15 | 0.22 | 0.14 | 0.05 |
| Greatest principal plasma energy (eV) | 4.54 | 5.85 | 2.90 | 5.17 | 1.55 |
| Reflectance at 193 nm (%) | 33.9 | 35.7 | 30.8 | 35.5 | 2.8 |
| Reflectance at 450 nm (%) | 51.5 | 54.9 | 44.0 | 55.5 | 6.5 |
| Reflectance at 589 nm (%) | 53.4 | 56.2 | 49.4 | 54.5 | 3.5 |
| Reflectance at 1550 nm (%) | 68.6 | 70.4 | 53.9 | 72.0 | 10.0 |

### Ordering F1-1 (P1)

#### Set-up

The cell has 44 atoms, and these vectors in Å, which fix the axes x, y and z and all fractional coordinates: a₁ = (7.4775, -0.0047, -0.0138); a₂ = (0.0011, 8.8438, 0.0041); a₃ = (3.4603, 2.2984, 14.0213). The ground state is that of r²SCAN+rVV10 in VASP, at 600 eV on a 5×4×3 mesh, with 456 valence electrons.

```
       N       E                     dE             d eps       ncg     rms          rms(c)
DAV:   1    -0.878570230474E+03   -0.87857E+03   -0.18442E+01 31160   0.741E+01    0.586E+00
DAV:   2    -0.875703342725E+03    0.28669E+01   -0.12497E+01 32288   0.400E+01    0.260E+00
DAV:   3    -0.875681204951E+03    0.22138E-01   -0.28454E+00 33176   0.242E+01    0.181E+00
DAV:   4    -0.875720172106E+03   -0.38967E-01   -0.10772E+00 32896   0.128E+01    0.982E-01
DAV:   5    -0.875737499213E+03   -0.17327E-01   -0.23273E-01 31344   0.621E+00    0.519E-01
DAV:   6    -0.875740108350E+03   -0.26091E-02   -0.60518E-02 32480   0.282E+00    0.250E-01
DAV:   7    -0.875739985152E+03    0.12320E-03   -0.17347E-02 31336   0.171E+00    0.161E-01
DAV:   8    -0.875740337785E+03   -0.35263E-03   -0.85388E-03 32056   0.984E-01    0.138E-01
DAV:   9    -0.875740053585E+03    0.28420E-03   -0.13675E-03 30104   0.508E-01    0.781E-02
DAV:  10    -0.875739666074E+03    0.38751E-03   -0.70482E-04 24000   0.309E-01    0.282E-02
DAV:  11    -0.875739529173E+03    0.13690E-03   -0.36869E-04 28072   0.200E-01    0.216E-02
DAV:  12    -0.875739511409E+03    0.17765E-04   -0.13329E-05 12400   0.694E-02    0.132E-02
DAV:  13    -0.875739492374E+03    0.19035E-04   -0.91640E-06 12184   0.783E-02    0.353E-03
DAV:  14    -0.875739487851E+03    0.45226E-05   -0.11489E-05 12136   0.503E-02
   1 F= -.87573949E+03 E0= -.87572352E+03  d E =-.319312E-01
```

Its density was then held while many empty bands were found on other meshes. ε₂ is the sum of the squared dipoles of all the vertical transitions at each energy, broadened by Gaussians of 0.2 eV, and ε₁ follows from it by the Kramers–Kronig relation. This treats electrons and holes as independent, so it has no excitons, no local fields and no transitions that need a phonon. These are the optical run's main settings.

```
ENCUT = 600
NBANDS = 489
ISMEAR = 0
SIGMA = 0.2
METAGGA = R2SCAN
LUSE_VDW = True
BPARAM = 11.95
CPARAM = 0.0093
ICHARG = 11
LOPTICS = True
OMEGAMAX = 120
NEDOS = 12001
CSHIFT = 0.01
```

#### Convergence

Bands cross the Fermi level, so there is no gap, and the free electrons screen light with a plasma energy ωp, which their velocities at the Fermi level set. The run has no spin. Magnetic order or a larger cell, which it doesn't allow, could open a gap. A run is complete up to its top band's lowest level, measured from the Fermi level, and VASP rounds the number of bands up to suit its processors.

On the 3×2×2 mesh VASP gives this tensor of ωp², in eV²:

```
 plasma frequency squared (from intraband transitions)
      31.193      -0.197      -0.064
      -0.197       0.177      -0.006
      -0.064      -0.006       0.015
```

On the 3×3×2 mesh VASP gives this tensor of ωp², in eV²:

```
 plasma frequency squared (from intraband transitions)
       9.065      -0.544       0.010
      -0.544       1.669      -0.005
       0.010      -0.005       0.037
```

On the 4×3×2 mesh VASP gives this tensor of ωp², in eV²:

```
 plasma frequency squared (from intraband transitions)
      23.034       0.492      -0.061
       0.492      26.112       0.002
      -0.061       0.002       0.015
```

| Mesh | Distinct points | Bands | Complete to (eV) | ωp² along x (eV²) | Along y | Along z |
| --- | --- | --- | --- | --- | --- | --- |
| 3×2×2 | 8 | 496 | 22.24 | 31.19 | 0.18 | 0.01 |
| 3×3×2 | 10 | 496 | 22.16 | 9.06 | 1.67 | 0.04 |
| 4×3×2 | 14 | 496 | 22.32 | 23.03 | 26.11 | 0.01 |

A metal's sums are rough, so the meshes are averaged. The free electrons add −ωp² / (ω (ω + iγ)) to the tensor, with an assumed damping γ of 0.1 eV. VASP's mean ωp² is 10.146 eV², whose root is 3.19 eV. That is rough, and its filling is smeared by 0.2 eV. The calculation of the carriers, which interpolates the bands to a far denser mesh, gave principal plasma energies of 0.130, 3.568 and 4.360 eV. Those are used from here on, along their own axes: 0.130 eV along (0.00, 0.00, 1.00), 3.568 eV along (0.03, 1.00, 0.00) and 4.360 eV along (1.00, -0.03, 0.00).

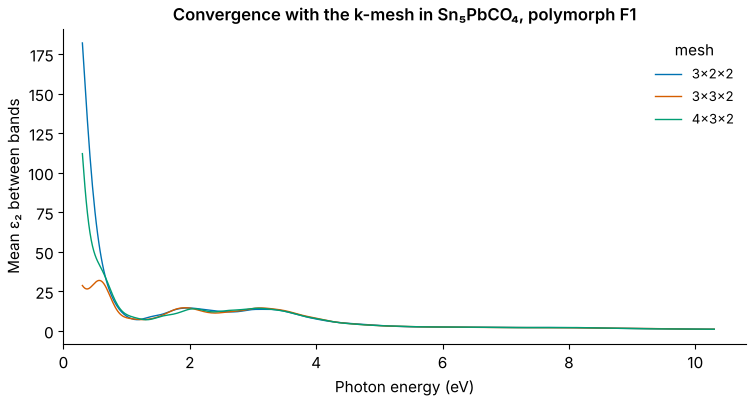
Ordering F1-1 (P1). The mean ε₂ of transitions between bands on each k-mesh, as calculated, with no shift and no further smoothing.

#### The spectrum

 These are rows of VASP's imaginary part, every 0.1 eV and then every 0.5, on the 4×3×2 mesh, which has only the transitions between bands.

```
  frequency dependent IMAGINARY DIELECTRIC FUNCTION (independent particle, no local field effects) density-density
     E(ev)      X         Y         Z
    0.100000  319.986254   98.995376    0.753457
    0.200000  366.408318  121.061280    1.014348
    0.300000  245.775723   89.329312    0.895672
    0.400000  144.015474   58.097472    0.773896
    0.500000  100.939005   42.122520    0.801830
    0.600000   83.199285   33.917692    0.890809
    0.700000   62.809554   27.731912    0.909673
    0.800000   39.160324   22.299326    0.847104
    0.900000   22.489917   18.012607    0.836828
    1.000000   14.897636   15.006524    1.043504
    1.100000   11.689325   13.005831    1.514248
    1.200000    9.177179   11.669358    2.141457
    1.300000    7.167369   11.166811    2.814395
    1.400000    6.771182   12.096871    3.530044
    1.500000    7.848997   13.855002    4.227755
    1.600000    9.175469   14.895545    4.841267
    1.700000   10.044872   15.119907    5.674709
    1.800000   10.545507   15.676655    7.304386
    1.900000   10.904272   16.902538    9.818218
    2.000000   11.188571   17.713857   12.282538
    2.100000   11.337477   16.843915   13.544519
    2.200000   11.194089   14.544936   13.627165
    2.300000   10.640211   12.512400   13.618140
    2.400000    9.891836   11.903521   14.336434
    2.500000    9.211800   12.158597   15.893125
    2.600000    8.489174   11.930446   18.200859
    2.700000    7.636223   10.754339   21.000268
    2.800000    6.947132    9.413203   23.761430
    2.900000    6.648290    8.719940   26.013145
    3.000000    6.542546    8.614606   27.393248
    3.100000    6.356125    8.613113   27.802050
    3.200000    6.045732    8.456404   27.540478
    3.300000    5.723175    8.113814   26.930858
    3.400000    5.521925    7.625888   26.046368
    3.500000    5.441396    7.022496   24.747979
    3.600000    5.325086    6.308936   22.880157
    3.700000    5.131394    5.574980   20.507218
    3.800000    5.019031    4.988688   18.000880
    3.900000    5.052125    4.617009   15.811596
    4.000000    5.063949    4.337974   14.026260
    4.100000    4.899673    4.013963   12.346212
    4.200000    4.620264    3.678046   10.583850
    4.300000    4.365270    3.449848    8.887090
    4.400000    4.166130    3.367317    7.513707
    4.500000    3.986950    3.352290    6.540779
    4.600000    3.817104    3.300726    5.806376
    4.700000    3.671123    3.192838    5.147010
    4.800000    3.557785    3.079849    4.552321
    4.900000    3.466781    2.991735    4.057309
    5.000000    3.389007    2.925512    3.647845
    5.100000    3.334038    2.876064    3.290165
    5.200000    3.297074    2.833207    2.988944
    5.300000    3.236014    2.777091    2.771021
    5.400000    3.116463    2.695006    2.627667
    5.500000    2.963859    2.612197    2.521517
    5.600000    2.825244    2.571792    2.423925
    5.700000    2.712020    2.577104    2.333209
    5.800000    2.631988    2.593738    2.259999
    5.900000    2.608379    2.594160    2.202523
    6.000000    2.629135    2.571885    2.153164
    6.100000    2.643374    2.539616    2.114148
    6.200000    2.618391    2.514205    2.097548
    6.300000    2.556156    2.495941    2.106149
    6.400000    2.470418    2.490969    2.113635
    6.500000    2.387050    2.514745    2.079215
    6.600000    2.329810    2.553913    1.999581
    6.700000    2.281735    2.569885    1.920019
    6.800000    2.211336    2.544702    1.875693
    6.900000    2.118709    2.497357    1.859672
    7.000000    2.023688    2.454780    1.858736
    7.100000    1.946574    2.430025    1.881446
    7.200000    1.900878    2.425348    1.930876
    7.300000    1.878217    2.434555    1.983450
    7.400000    1.858972    2.453011    2.015213
    7.500000    1.841238    2.469919    2.026387
    7.600000    1.832117    2.467575    2.031939
    7.700000    1.832183    2.454743    2.040146
    7.800000    1.846107    2.450671    2.042967
    7.900000    1.878338    2.451148    2.026492
    8.000000    1.914559    2.444023    1.990206
    8.100000    1.927565    2.423737    1.947764
    8.200000    1.894796    2.381016    1.907088
    8.300000    1.813074    2.306245    1.857673
    8.400000    1.703228    2.210766    1.786289
    8.500000    1.595396    2.120059    1.697988
    8.600000    1.515554    2.045234    1.612306
    8.700000    1.469378    1.976123    1.539139
    8.800000    1.431018    1.898316    1.464066
    8.900000    1.375268    1.811615    1.377589
    9.000000    1.314336    1.724478    1.297095
    9.100000    1.273854    1.643546    1.240418
    9.200000    1.251283    1.576942    1.208701
    9.300000    1.225098    1.526916    1.190261
    9.400000    1.189347    1.478481    1.165380
    9.500000    1.156502    1.415393    1.123772
    9.600000    1.133316    1.337885    1.076139
    9.700000    1.118424    1.256036    1.039454
    9.800000    1.113733    1.179607    1.020804
    9.900000    1.114778    1.113835    1.017408
   10.000000    1.104575    1.060947    1.022861
   10.100000    1.077071    1.024551    1.029816
   10.200000    1.045281    1.003915    1.032270
   10.300000    1.016083    0.987067    1.031074
   10.500000    0.955275    0.937230    1.024488
   11.000000    0.876031    0.822767    0.980471
   11.500000    0.883195    0.788188    0.867409
   12.000000    0.936109    0.798352    0.799641
   12.500000    0.934777    0.785763    0.776977
   13.000000    0.866023    0.728628    0.782104
   13.500000    0.775631    0.668014    0.718451
   14.000000    0.742084    0.652327    0.691917
   14.500000    0.753182    0.649149    0.662552
   15.000000    0.786574    0.648291    0.649901
   15.500000    0.771426    0.615504    0.662364
   16.000000    0.656260    0.596599    0.689079
   16.500000    0.595400    0.631903    0.677169
   17.000000    0.541229    0.622133    0.637272
   17.500000    0.536516    0.634859    0.604988
   18.000000    0.538919    0.657758    0.648671
   18.500000    0.529198    0.634418    0.623800
   19.000000    0.507475    0.628978    0.595791
   19.500000    0.530208    0.608612    0.591664
   20.000000    0.490411    0.563349    0.570044
   20.500000    0.446256    0.533537    0.517249
   21.000000    0.412876    0.481430    0.478523
   21.500000    0.373195    0.442770    0.440941
   22.000000    0.369685    0.407953    0.441100
```

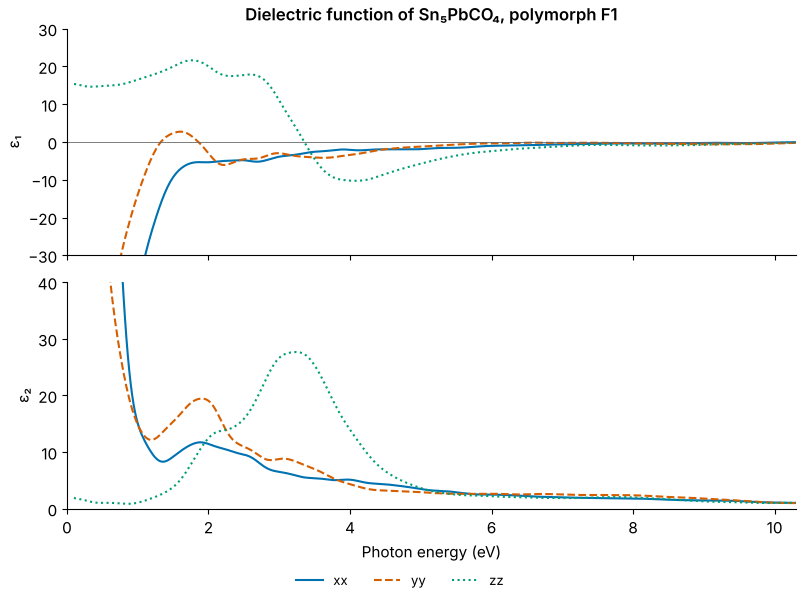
Ordering F1-1 (P1). The real (top) and imaginary (bottom) diagonal parts of the dielectric tensor from independent transitions in r²SCAN+rVV10, with the free electrons' term. It is drawn from 0.1 eV, with the scales cut.

The table gives the tensor that results, in the axes above, each value as a mean over 0.02 eV. The complex index is n + ik = √ε, the absorption coefficient is α = 4πk/λ, and the reflectance face on is |(√ε − 1)/(√ε + 1)|². In the table n, k and α are those of the mean of the tensor's diagonal, and R is the mean over its three principal polarisations.

| Energy (eV) | ε₁ xx | ε₁ yy | ε₁ zz | ε₂ xx | ε₂ yy | ε₂ zz | n | k | α (1/µm) | R (%) |
| --- | --- | --- | --- | --- | --- | --- | --- | --- | --- | --- |
| 0.2 | -260.30 | -178.42 | 14.99 | 433.16 | 302.15 | 1.66 | 8.430 | 14.571 | 29.54 | 72.2 |
| 0.3 | -174.88 | -128.95 | 14.65 | 255.18 | 172.03 | 1.35 | 6.162 | 11.592 | 35.25 | 71.0 |
| 0.4 | -130.94 | -96.74 | 14.67 | 162.96 | 98.29 | 1.09 | 4.563 | 9.582 | 38.85 | 70.3 |
| 0.5 | -101.94 | -68.12 | 14.81 | 116.53 | 60.32 | 1.03 | 3.671 | 8.076 | 40.93 | 69.5 |
| 0.6 | -89.01 | -48.15 | 14.92 | 88.16 | 41.82 | 1.04 | 3.081 | 7.088 | 43.10 | 68.7 |
| 0.7 | -81.59 | -35.63 | 15.07 | 61.52 | 31.44 | 0.98 | 2.471 | 6.337 | 44.96 | 68.3 |
| 0.8 | -69.54 | -27.09 | 15.38 | 37.51 | 24.00 | 0.89 | 1.879 | 5.533 | 44.86 | 68.1 |
| 0.9 | -53.76 | -20.04 | 15.88 | 22.13 | 18.49 | 0.89 | 1.491 | 4.640 | 42.32 | 67.6 |
| 1.0 | -40.03 | -13.93 | 16.50 | 15.09 | 14.86 | 1.07 | 1.365 | 3.788 | 38.40 | 65.9 |
| 1.1 | -30.47 | -8.63 | 17.12 | 11.94 | 12.77 | 1.42 | 1.424 | 3.058 | 34.10 | 63.0 |
| 1.2 | -23.52 | -4.06 | 17.71 | 9.81 | 12.16 | 1.85 | 1.628 | 2.438 | 29.65 | 59.2 |
| 1.3 | -17.65 | -0.67 | 18.35 | 8.49 | 12.86 | 2.35 | 1.989 | 1.986 | 26.17 | 56.3 |
| 1.4 | -12.79 | 1.32 | 19.10 | 8.40 | 14.12 | 2.97 | 2.389 | 1.779 | 25.24 | 54.0 |
| 1.5 | -9.34 | 2.33 | 19.95 | 9.18 | 15.36 | 3.81 | 2.711 | 1.743 | 26.50 | 51.7 |
| 1.6 | -7.20 | 2.72 | 20.86 | 10.13 | 16.68 | 5.06 | 2.950 | 1.800 | 29.20 | 50.4 |
| 1.7 | -5.97 | 2.28 | 21.50 | 10.94 | 18.08 | 6.81 | 3.104 | 1.924 | 33.15 | 50.3 |
| 1.8 | -5.42 | 0.97 | 21.59 | 11.53 | 19.08 | 8.83 | 3.166 | 2.076 | 37.87 | 50.8 |
| 1.9 | -5.35 | -0.82 | 21.08 | 11.72 | 19.44 | 10.81 | 3.148 | 2.222 | 42.79 | 51.6 |
| 2.0 | -5.37 | -3.00 | 20.02 | 11.44 | 19.05 | 12.48 | 3.059 | 2.340 | 47.44 | 52.4 |
| 2.1 | -5.22 | -5.09 | 18.70 | 10.99 | 17.46 | 13.45 | 2.919 | 2.392 | 50.92 | 52.9 |
| 2.2 | -5.04 | -6.08 | 17.76 | 10.63 | 15.00 | 13.80 | 2.788 | 2.357 | 52.56 | 52.9 |
| 2.3 | -4.96 | -5.79 | 17.45 | 10.25 | 12.85 | 14.10 | 2.723 | 2.277 | 53.07 | 52.5 |
| 2.4 | -4.85 | -5.07 | 17.51 | 9.85 | 11.61 | 14.75 | 2.726 | 2.214 | 53.84 | 51.9 |
| 2.5 | -4.84 | -4.60 | 17.73 | 9.55 | 10.96 | 15.86 | 2.756 | 2.199 | 55.72 | 51.8 |
| 2.6 | -5.08 | -4.49 | 17.86 | 9.10 | 10.35 | 17.58 | 2.776 | 2.223 | 58.59 | 52.3 |
| 2.7 | -5.22 | -4.34 | 17.48 | 8.25 | 9.52 | 19.91 | 2.782 | 2.258 | 61.78 | 52.9 |
| 2.8 | -4.91 | -3.80 | 16.25 | 7.34 | 8.78 | 22.53 | 2.796 | 2.303 | 65.37 | 52.6 |
| 2.9 | -4.34 | -3.16 | 14.01 | 6.77 | 8.59 | 24.96 | 2.809 | 2.392 | 70.31 | 51.8 |
| 3.0 | -3.90 | -2.98 | 11.00 | 6.51 | 8.79 | 26.63 | 2.776 | 2.517 | 76.53 | 51.5 |
| 3.1 | -3.65 | -3.26 | 7.84 | 6.28 | 8.81 | 27.39 | 2.690 | 2.632 | 82.70 | 51.9 |
| 3.2 | -3.45 | -3.63 | 4.84 | 5.98 | 8.48 | 27.63 | 2.579 | 2.720 | 88.22 | 52.4 |
| 3.3 | -3.17 | -3.86 | 1.76 | 5.66 | 8.00 | 27.56 | 2.459 | 2.793 | 93.43 | 52.7 |
| 3.4 | -2.83 | -3.99 | -1.49 | 5.46 | 7.50 | 26.85 | 2.322 | 2.857 | 98.47 | 52.8 |
| 3.5 | -2.59 | -4.11 | -4.52 | 5.39 | 7.00 | 25.30 | 2.164 | 2.902 | 102.96 | 53.0 |
| 3.6 | -2.47 | -4.19 | -6.96 | 5.29 | 6.42 | 23.12 | 1.991 | 2.916 | 106.40 | 53.5 |
| 3.7 | -2.32 | -4.16 | -8.66 | 5.12 | 5.78 | 20.61 | 1.817 | 2.889 | 108.35 | 53.8 |
| 3.8 | -2.09 | -3.96 | -9.62 | 5.05 | 5.18 | 18.10 | 1.668 | 2.830 | 108.99 | 53.6 |
| 3.9 | -1.99 | -3.68 | -10.05 | 5.11 | 4.71 | 15.88 | 1.549 | 2.764 | 109.26 | 53.4 |
| 4.0 | -2.08 | -3.42 | -10.23 | 5.12 | 4.33 | 13.94 | 1.441 | 2.706 | 109.71 | 53.6 |
| 4.1 | -2.21 | -3.17 | -10.28 | 4.93 | 3.97 | 12.17 | 1.328 | 2.643 | 109.81 | 53.9 |
| 4.2 | -2.17 | -2.87 | -10.13 | 4.66 | 3.63 | 10.46 | 1.221 | 2.559 | 108.92 | 53.7 |
| 4.3 | -2.05 | -2.51 | -9.72 | 4.48 | 3.39 | 8.91 | 1.137 | 2.460 | 107.20 | 52.9 |
| 4.4 | -1.97 | -2.18 | -9.12 | 4.40 | 3.26 | 7.63 | 1.079 | 2.363 | 105.37 | 52.0 |
| 4.5 | -1.96 | -1.92 | -8.47 | 4.32 | 3.21 | 6.62 | 1.035 | 2.278 | 103.91 | 51.2 |
| 4.6 | -1.97 | -1.74 | -7.87 | 4.18 | 3.15 | 5.81 | 0.995 | 2.202 | 102.67 | 50.7 |
| 4.7 | -1.97 | -1.57 | -7.29 | 4.03 | 3.09 | 5.13 | 0.960 | 2.129 | 101.41 | 50.2 |
| 4.8 | -1.97 | -1.43 | -6.74 | 3.87 | 3.05 | 4.57 | 0.929 | 2.061 | 100.24 | 49.7 |
| 4.9 | -1.96 | -1.33 | -6.24 | 3.68 | 3.00 | 4.09 | 0.899 | 1.996 | 99.13 | 49.3 |
| 5.0 | -1.89 | -1.24 | -5.76 | 3.47 | 2.92 | 3.65 | 0.868 | 1.928 | 97.72 | 48.8 |
| 5.1 | -1.78 | -1.13 | -5.27 | 3.30 | 2.84 | 3.29 | 0.846 | 1.855 | 95.91 | 48.0 |
| 5.2 | -1.65 | -1.02 | -4.80 | 3.20 | 2.76 | 3.00 | 0.837 | 1.786 | 94.11 | 46.8 |
| 5.3 | -1.58 | -0.90 | -4.37 | 3.14 | 2.71 | 2.79 | 0.834 | 1.726 | 92.73 | 45.8 |
| 5.4 | -1.57 | -0.79 | -3.98 | 3.05 | 2.66 | 2.63 | 0.830 | 1.674 | 91.63 | 44.8 |
| 5.5 | -1.54 | -0.68 | -3.62 | 2.91 | 2.63 | 2.49 | 0.825 | 1.622 | 90.40 | 43.8 |
| 5.6 | -1.47 | -0.58 | -3.30 | 2.75 | 2.62 | 2.40 | 0.825 | 1.569 | 89.07 | 42.6 |
| 5.7 | -1.36 | -0.50 | -3.01 | 2.62 | 2.62 | 2.35 | 0.831 | 1.521 | 87.88 | 41.2 |
| 5.8 | -1.22 | -0.44 | -2.78 | 2.53 | 2.63 | 2.31 | 0.841 | 1.479 | 86.93 | 39.8 |
| 5.9 | -1.10 | -0.39 | -2.59 | 2.50 | 2.64 | 2.27 | 0.854 | 1.445 | 86.43 | 38.6 |
| 6.0 | -1.03 | -0.37 | -2.42 | 2.49 | 2.65 | 2.20 | 0.862 | 1.420 | 86.37 | 37.8 |
| 6.1 | -1.00 | -0.37 | -2.24 | 2.47 | 2.62 | 2.13 | 0.862 | 1.396 | 86.29 | 37.1 |
| 6.2 | -0.97 | -0.35 | -2.06 | 2.42 | 2.57 | 2.09 | 0.863 | 1.368 | 85.94 | 36.2 |
| 6.3 | -0.94 | -0.29 | -1.91 | 2.37 | 2.53 | 2.07 | 0.866 | 1.340 | 85.58 | 35.2 |
| 6.4 | -0.92 | -0.22 | -1.78 | 2.31 | 2.52 | 2.05 | 0.871 | 1.316 | 85.40 | 34.4 |
| 6.5 | -0.89 | -0.17 | -1.68 | 2.23 | 2.55 | 2.01 | 0.875 | 1.295 | 85.31 | 33.7 |
| 6.6 | -0.83 | -0.16 | -1.57 | 2.16 | 2.59 | 1.96 | 0.878 | 1.275 | 85.28 | 33.1 |
| 6.7 | -0.76 | -0.19 | -1.45 | 2.11 | 2.61 | 1.92 | 0.880 | 1.256 | 85.30 | 32.4 |
| 6.8 | -0.71 | -0.23 | -1.32 | 2.07 | 2.59 | 1.89 | 0.882 | 1.238 | 85.32 | 31.6 |
| 6.9 | -0.66 | -0.25 | -1.21 | 2.05 | 2.55 | 1.89 | 0.885 | 1.221 | 85.38 | 30.8 |
| 7.0 | -0.63 | -0.25 | -1.12 | 2.02 | 2.50 | 1.88 | 0.886 | 1.204 | 85.44 | 30.1 |
| 7.1 | -0.60 | -0.24 | -1.02 | 1.98 | 2.46 | 1.88 | 0.888 | 1.186 | 85.32 | 29.3 |
| 7.2 | -0.55 | -0.21 | -0.92 | 1.94 | 2.43 | 1.89 | 0.895 | 1.167 | 85.19 | 28.4 |
| 7.3 | -0.51 | -0.20 | -0.85 | 1.92 | 2.43 | 1.93 | 0.906 | 1.156 | 85.54 | 27.7 |
| 7.4 | -0.48 | -0.20 | -0.80 | 1.91 | 2.44 | 1.97 | 0.914 | 1.152 | 86.41 | 27.2 |
| 7.5 | -0.45 | -0.22 | -0.78 | 1.89 | 2.44 | 2.01 | 0.918 | 1.151 | 87.53 | 27.0 |
| 7.6 | -0.44 | -0.24 | -0.77 | 1.87 | 2.42 | 2.04 | 0.917 | 1.151 | 88.66 | 27.0 |
| 7.7 | -0.42 | -0.25 | -0.79 | 1.85 | 2.40 | 2.06 | 0.914 | 1.150 | 89.75 | 27.0 |
| 7.8 | -0.40 | -0.27 | -0.82 | 1.83 | 2.40 | 2.06 | 0.911 | 1.151 | 90.97 | 27.1 |
| 7.9 | -0.38 | -0.31 | -0.85 | 1.82 | 2.40 | 2.04 | 0.904 | 1.155 | 92.45 | 27.4 |
| 8.0 | -0.39 | -0.37 | -0.89 | 1.81 | 2.38 | 2.00 | 0.890 | 1.158 | 93.93 | 27.8 |
| 8.1 | -0.41 | -0.42 | -0.91 | 1.79 | 2.34 | 1.94 | 0.872 | 1.158 | 95.04 | 28.3 |
| 8.2 | -0.42 | -0.47 | -0.92 | 1.74 | 2.28 | 1.87 | 0.852 | 1.153 | 95.79 | 28.6 |
| 8.3 | -0.42 | -0.50 | -0.92 | 1.68 | 2.21 | 1.81 | 0.831 | 1.143 | 96.19 | 28.9 |
| 8.4 | -0.40 | -0.52 | -0.93 | 1.62 | 2.14 | 1.74 | 0.812 | 1.130 | 96.18 | 29.0 |
| 8.5 | -0.37 | -0.53 | -0.91 | 1.58 | 2.08 | 1.66 | 0.796 | 1.113 | 95.88 | 28.9 |
| 8.6 | -0.34 | -0.53 | -0.89 | 1.54 | 2.03 | 1.59 | 0.784 | 1.097 | 95.62 | 28.8 |
| 8.7 | -0.31 | -0.55 | -0.87 | 1.52 | 1.99 | 1.52 | 0.773 | 1.084 | 95.59 | 28.7 |
| 8.8 | -0.29 | -0.58 | -0.84 | 1.50 | 1.94 | 1.45 | 0.759 | 1.072 | 95.61 | 28.8 |
| 8.9 | -0.28 | -0.60 | -0.81 | 1.47 | 1.87 | 1.37 | 0.743 | 1.056 | 95.29 | 28.8 |
| 9.0 | -0.26 | -0.62 | -0.75 | 1.44 | 1.80 | 1.30 | 0.730 | 1.037 | 94.57 | 28.6 |
| 9.1 | -0.23 | -0.63 | -0.68 | 1.43 | 1.73 | 1.25 | 0.722 | 1.017 | 93.84 | 28.2 |
| 9.2 | -0.23 | -0.63 | -0.62 | 1.43 | 1.65 | 1.22 | 0.715 | 1.001 | 93.36 | 27.8 |
| 9.3 | -0.24 | -0.62 | -0.57 | 1.42 | 1.57 | 1.20 | 0.708 | 0.989 | 93.20 | 27.6 |
| 9.4 | -0.27 | -0.61 | -0.54 | 1.40 | 1.51 | 1.18 | 0.696 | 0.978 | 93.18 | 27.6 |
| 9.5 | -0.29 | -0.61 | -0.51 | 1.35 | 1.44 | 1.14 | 0.679 | 0.964 | 92.87 | 27.7 |
| 9.6 | -0.29 | -0.60 | -0.47 | 1.28 | 1.35 | 1.09 | 0.659 | 0.944 | 91.81 | 27.8 |
| 9.7 | -0.28 | -0.57 | -0.42 | 1.21 | 1.27 | 1.05 | 0.643 | 0.915 | 89.95 | 27.3 |
| 9.8 | -0.24 | -0.53 | -0.36 | 1.15 | 1.19 | 1.02 | 0.635 | 0.883 | 87.68 | 26.5 |
| 9.9 | -0.19 | -0.48 | -0.29 | 1.11 | 1.12 | 1.01 | 0.634 | 0.851 | 85.37 | 25.3 |
| 10.0 | -0.15 | -0.42 | -0.23 | 1.08 | 1.06 | 1.01 | 0.639 | 0.822 | 83.33 | 24.1 |
| 10.1 | -0.12 | -0.35 | -0.19 | 1.06 | 1.02 | 1.03 | 0.648 | 0.799 | 81.81 | 22.8 |
| 10.2 | -0.09 | -0.29 | -0.17 | 1.04 | 1.00 | 1.05 | 0.659 | 0.783 | 80.98 | 21.8 |
| 10.5 | -0.02 | -0.20 | -0.15 | 1.00 | 0.97 | 1.04 | 0.665 | 0.752 | 80.07 | 20.4 |
| 11.0 | 0.12 | -0.05 | -0.09 | 0.88 | 0.84 | 0.96 | 0.665 | 0.671 | 74.76 | 17.5 |
| 11.5 | 0.25 | 0.12 | 0.00 | 0.90 | 0.78 | 0.86 | 0.701 | 0.605 | 70.50 | 14.2 |
| 12.0 | 0.31 | 0.23 | 0.13 | 0.90 | 0.78 | 0.80 | 0.735 | 0.562 | 68.35 | 11.8 |
| 12.5 | 0.29 | 0.27 | 0.20 | 0.89 | 0.78 | 0.79 | 0.746 | 0.550 | 69.62 | 11.0 |
| 13.0 | 0.31 | 0.31 | 0.25 | 0.82 | 0.74 | 0.78 | 0.750 | 0.521 | 68.62 | 10.0 |
| 13.5 | 0.38 | 0.35 | 0.29 | 0.76 | 0.67 | 0.72 | 0.752 | 0.477 | 65.26 | 8.8 |
| 14.0 | 0.43 | 0.43 | 0.35 | 0.75 | 0.64 | 0.70 | 0.777 | 0.448 | 63.50 | 7.5 |
| 14.5 | 0.46 | 0.48 | 0.38 | 0.76 | 0.64 | 0.66 | 0.794 | 0.433 | 63.58 | 6.8 |
| 15.0 | 0.46 | 0.50 | 0.47 | 0.78 | 0.64 | 0.65 | 0.812 | 0.425 | 64.62 | 6.2 |
| 15.5 | 0.43 | 0.53 | 0.49 | 0.79 | 0.61 | 0.66 | 0.814 | 0.422 | 66.28 | 6.1 |
| 16.0 | 0.36 | 0.58 | 0.53 | 0.69 | 0.61 | 0.69 | 0.811 | 0.409 | 66.35 | 6.0 |
| 16.5 | 0.39 | 0.60 | 0.50 | 0.61 | 0.64 | 0.68 | 0.809 | 0.397 | 66.41 | 5.8 |
| 17.0 | 0.43 | 0.59 | 0.50 | 0.54 | 0.62 | 0.64 | 0.805 | 0.373 | 64.29 | 5.3 |
| 17.5 | 0.51 | 0.62 | 0.54 | 0.52 | 0.64 | 0.61 | 0.826 | 0.357 | 63.25 | 4.6 |
| 18.0 | 0.53 | 0.59 | 0.55 | 0.54 | 0.65 | 0.65 | 0.834 | 0.369 | 67.31 | 4.7 |
| 18.5 | 0.54 | 0.62 | 0.52 | 0.52 | 0.62 | 0.62 | 0.829 | 0.356 | 66.74 | 4.5 |
| 19.0 | 0.56 | 0.56 | 0.53 | 0.51 | 0.63 | 0.60 | 0.819 | 0.352 | 67.85 | 4.6 |
| 19.5 | 0.55 | 0.52 | 0.52 | 0.54 | 0.62 | 0.60 | 0.813 | 0.361 | 71.29 | 4.8 |
| 20.0 | 0.52 | 0.53 | 0.49 | 0.48 | 0.56 | 0.56 | 0.791 | 0.337 | 68.40 | 4.7 |
| 20.5 | 0.54 | 0.52 | 0.49 | 0.45 | 0.54 | 0.52 | 0.786 | 0.320 | 66.54 | 4.5 |
| 21.0 | 0.54 | 0.51 | 0.51 | 0.42 | 0.48 | 0.48 | 0.778 | 0.296 | 62.93 | 4.2 |
| 21.5 | 0.57 | 0.54 | 0.54 | 0.37 | 0.44 | 0.44 | 0.787 | 0.264 | 57.59 | 3.5 |
| 22.0 | 0.61 | 0.57 | 0.58 | 0.37 | 0.42 | 0.44 | 0.806 | 0.254 | 56.56 | 3.1 |

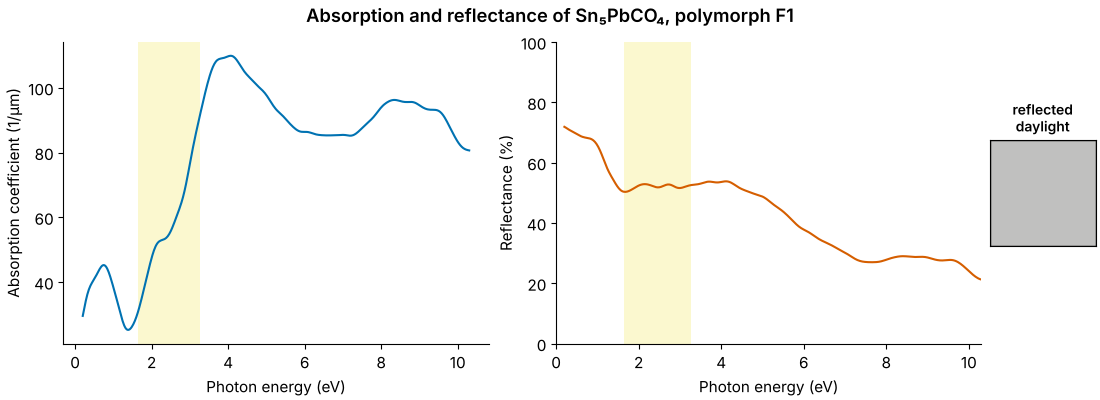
Ordering F1-1 (P1). The absorption coefficient of the mean permittivity (left), and the reflectance face on as a mean over polarisations, smoothed by 0.05 eV (middle). Yellow marks the visible range. The square is the colour of reflected daylight.

Reflected daylight has the CIELAB coordinates L* 78, a* 0, b* 0, which is light grey.

These are the most prominent peaks of the mean ε₂ between bands below 10 eV, after smoothing by 0.1 eV.

| Energy (eV) | ε₂ |
| --- | --- |
| 3.12 | 13.98 |

#### Energy loss and films

A fast electron loses energy in proportion to −Im(1/ε), which peaks at a plasmon, where ε₁ passes through zero. A peak at which ε₁ stays far from zero comes from transitions between bands, and the main plasmon can lie above the range shown. Local fields, which are left out, move such peaks.

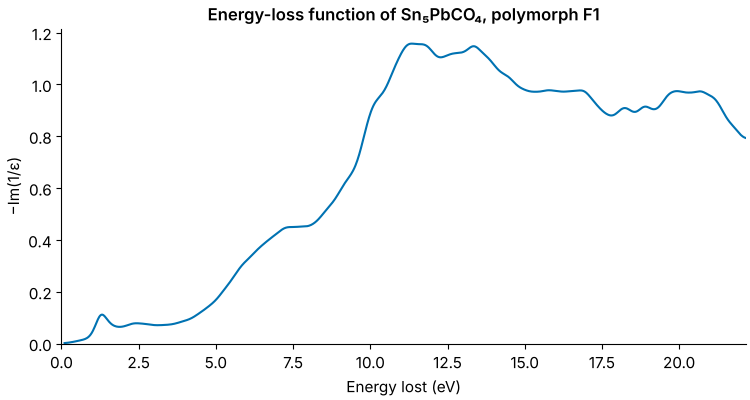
Ordering F1-1 (P1). The loss function of the mean permittivity, as fast electrons would see it at small angles, smoothed by 0.1 eV.

| Peak (eV) | −Im(1/ε) | ε₁ there | ε₂ there |
| --- | --- | --- | --- |
| 11.34 | 1.16 | 0.09 | 0.85 |

A free-standing film of thickness d passes the share |(1 − r²) e^(iδ) / (1 − r² e^(2iδ))|² of the light, with r = (√ε − 1)/(√ε + 1) and δ = 2π √ε d/λ. The table gives it in %, for the mean permittivity.

| Wavelength (nm) | 5 nm | 20 nm | 50 nm |
| --- | --- | --- | --- |
| 193 | 69.4 | 23.5 | 2.0 |
| 248 | 64.8 | 17.3 | 1.0 |
| 355 | 40.1 | 7.1 | 0.4 |
| 405 | 41.7 | 9.3 | 1.0 |
| 486 | 51.3 | 15.1 | 3.1 |
| 589 | 53.1 | 16.2 | 3.8 |
| 656 | 56.0 | 18.4 | 5.3 |
| 1064 | 79.3 | 42.8 | 15.7 |
| 1550 | 64.5 | 20.3 | 3.9 |
| 2500 | 49.7 | 11.9 | 2.2 |

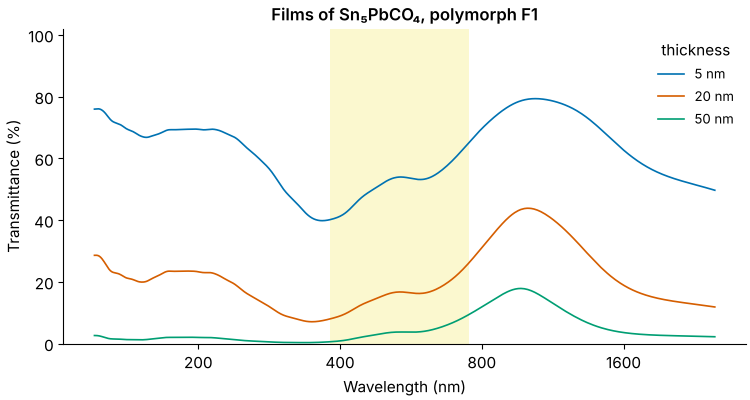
Ordering F1-1 (P1). The transmittance of free-standing films of fine grains. Yellow marks the visible range.

#### Error bars

Each value was found again on each mesh alone. Its error bar is their standard deviation. The meshes are close to each other, and all have the same count along a₃, so that covers only part of the sampling's error, and not the smearing, the functional or the assumed damping. Every mesh has the carriers' plasma energies, whose own error is left out.

|  | Value | 3×2×2 | 3×3×2 | 4×3×2 | ± |
| --- | --- | --- | --- | --- | --- |
| Plasma edge along x, where ε₁ first rises through zero (eV) | 10.65 | 10.73 | 10.30 | 10.66 | 0.23 |
| Plasma edge along y, where ε₁ first rises through zero (eV) | 1.33 | 11.47 | 1.03 | 1.34 | 5.94 |
| Reflectance at 193 nm (%) | 34.2 | 35.7 | 32.9 | 34.2 | 1.4 |
| Reflectance at 450 nm (%) | 52.8 | 55.9 | 49.0 | 53.9 | 3.6 |
| Reflectance at 589 nm (%) | 52.9 | 54.2 | 52.0 | 52.2 | 1.2 |
| Reflectance at 1550 nm (%) | 68.1 | 71.3 | 61.5 | 66.9 | 4.9 |

### Means over the orderings

The weights are scaled to add to one: 0.526 and 0.474. The spread is the weighted standard deviation, and the error bar is the weighted mean of the orderings' own.

|  | F1-17 (P1) | F1-1 (P1) | Weighted mean | Spread |
| --- | --- | --- | --- | --- |
| Plasma energy of the free electrons, as a root mean square (eV) | 3.17 | 3.25 | 3.21 | 0.04 |
| Least principal plasma energy (eV) | 0.17 | 0.13 | 0.15 | 0.02 |
| Greatest principal plasma energy (eV) | 4.54 | 4.36 | 4.45 | 0.09 |
| Plasma edge along x, where ε₁ first rises through zero (eV) | 10.72 | 10.65 | 10.69 ± 2.96 | 0.04 |
| Plasma edge along y, where ε₁ first rises through zero (eV) | 1.30 | 1.33 | 1.31 | 0.01 |
| Reflectance at 193 nm (%) | 33.9 | 34.2 | 34.0 ± 2.1 | 0.2 |
| Reflectance at 450 nm (%) | 51.5 | 52.8 | 52.1 ± 5.1 | 0.7 |
| Reflectance at 589 nm (%) | 53.4 | 52.9 | 53.2 ± 2.4 | 0.2 |
| Reflectance at 1550 nm (%) | 68.6 | 68.1 | 68.4 ± 7.6 | 0.2 |

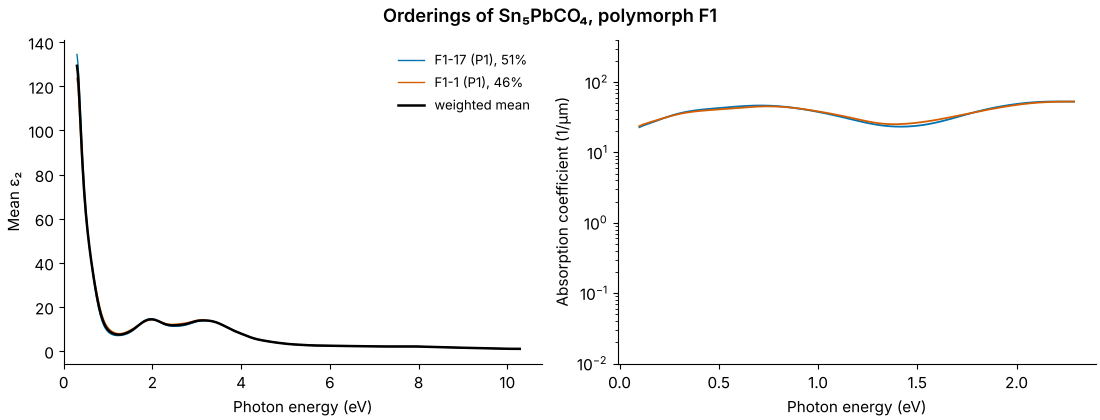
The mean ε₂ of each ordering, with the weight that it stands for at 300 K, and their weighted mean, smoothed by 0.05 eV (left), and each one's absorption near its edge (right). Any shift is each ordering's own.

### Limits

The means and the spread mix two methods: the principal plasma energies are BoltzTraP2's in F1-1 (P1) (0.130, 3.568 and 4.360 eV, from a separate interpolation of the bands), and VASP's rougher ones in F1-17 (P1).

The filling is smeared by 0.2 eV, which lowers the plasma energy of a band not much wider than that. The error bars don't cover it.

Along an axis with only two k-points symmetry can cancel the velocity, so VASP's plasma energy along it is probably too low, and a value near zero isn't a result.

n, k, α, the loss function and the films use the plain mean of ε, which is rough wherever ε₁ has unlike signs along the axes.





Further known sources of error: the limited number of empty bands.

## Fermi surface and conduction of Sn5PbCO4 (F1)

The bands are VASP's, in r²SCAN, with a Hubbard U where the polymorph has one.

The values are those of state F1-1, which stands for 46% of the polymorph at 300 K. The other orderings are left out.

The cell, in Å, is the one relaxed in r²SCAN+rVV10, with 44 atoms. Tensors are in its Cartesian frame.

```
    7.4775    -0.0047    -0.0138
    0.0011     8.8438     0.0041
    3.4603     2.2984    14.0213
```

The density was found in r²SCAN without spin polarisation or U, in VASP, with plane waves to 500 eV on a 5×4×3 mesh. The levels were then calculated on a 10×8×6 mesh, at 244 distinct points, and BoltzTraP2's Fourier series carried them to a 75×55×35 one. All that took 7073 s on 60 CPUs (AMD EPYC). These are the levels of the 8 bands that come nearest to the Fermi level, in eV from VASP's value of it, at the 120 points where one is nearest.

| k | Band 225 | Band 226 | Band 227 | Band 228 | Band 229 | Band 230 | Band 231 | Band 232 |
| --- | --- | --- | --- | --- | --- | --- | --- | --- |
| (0.5, 0, 0) | −1.023 | −0.960 | −0.357 | −0.197 | 0.001 | 0.099 | 0.233 | 0.354 |
| (0.5, −0.375, 0.167) | −1.008 | −0.813 | −0.645 | −0.560 | −0.001 | 0.023 | 1.121 | 1.140 |
| (0.5, −0.375, 0.333) | −0.995 | −0.808 | −0.650 | −0.564 | −0.002 | 0.022 | 1.099 | 1.158 |
| (0.5, 0.375, 0.5) | −0.993 | −0.804 | −0.664 | −0.543 | 0.002 | 0.020 | 1.084 | 1.147 |
| (0.5, 0.375, 0) | −1.020 | −0.813 | −0.655 | −0.535 | 0.003 | 0.024 | 1.101 | 1.134 |
| (0.5, 0, 0.167) | −1.027 | −0.961 | −0.356 | −0.203 | 0.005 | 0.099 | 0.232 | 0.352 |
| (0.5, 0.375, 0.167) | −1.015 | −0.809 | −0.665 | −0.519 | 0.007 | 0.022 | 1.089 | 1.125 |
| (0.5, 0.375, 0.333) | −1.002 | −0.804 | −0.669 | −0.523 | 0.007 | 0.020 | 1.097 | 1.115 |
| (0.5, 0, 0.333) | −1.023 | −0.971 | −0.353 | −0.216 | 0.013 | 0.099 | 0.229 | 0.338 |
| (0.1, 0.375, 0) | −0.699 | −0.400 | −0.171 | 0.014 | 0.242 | 0.669 | 0.761 | 1.064 |
| (0.1, 0.375, 0.167) | −0.701 | −0.398 | −0.167 | 0.014 | 0.225 | 0.676 | 0.735 | 1.045 |
| (0.1, 0.375, 0.333) | −0.740 | −0.401 | −0.149 | 0.017 | 0.217 | 0.666 | 0.725 | 1.022 |
| (0.5, 0, 0.5) | −1.008 | −0.990 | −0.350 | −0.224 | 0.018 | 0.099 | 0.226 | 0.322 |
| (0, 0.5, 0.5) | −0.343 | −0.218 | −0.021 | 0.029 | 0.255 | 0.315 | 0.758 | 0.824 |
| (0, 0.5, 0.333) | −0.343 | −0.223 | −0.022 | 0.043 | 0.267 | 0.335 | 0.757 | 0.824 |
| (0, 0.5, 0) | −0.344 | −0.235 | −0.023 | 0.088 | 0.323 | 0.362 | 0.758 | 0.825 |
| (0, 0.5, 0.167) | −0.343 | −0.232 | −0.023 | 0.072 | 0.298 | 0.361 | 0.758 | 0.825 |
| (−0.1, −0.375, 0.167) | −0.735 | −0.407 | −0.162 | 0.023 | 0.249 | 0.658 | 0.770 | 1.055 |
| (0.1, 0.375, 0.5) | −0.776 | −0.407 | −0.139 | 0.025 | 0.221 | 0.655 | 0.737 | 1.020 |
| (0.2, 0, 0.5) | −0.562 | −0.483 | −0.433 | −0.229 | 0.028 | 0.553 | 0.727 | 1.059 |
| (−0.1, 0.375, 0.5) | −0.725 | −0.401 | −0.213 | 0.029 | 0.219 | 0.660 | 0.785 | 0.995 |
| (−0.1, −0.375, 0.333) | −0.774 | −0.411 | −0.148 | 0.030 | 0.237 | 0.652 | 0.757 | 1.035 |
| (−0.2, 0.25, 0.333) | −0.652 | −0.192 | −0.159 | 0.031 | 0.119 | 0.410 | 0.617 | 0.957 |
| (−0.2, 0.25, 0.5) | −0.665 | −0.195 | −0.161 | 0.031 | 0.122 | 0.410 | 0.615 | 0.937 |
| (−0.2, 0.125, 0.167) | −0.575 | −0.491 | −0.032 | 0.170 | 0.259 | 0.541 | 0.751 | 0.868 |
| (−0.2, 0.25, 0.167) | −0.621 | −0.186 | −0.149 | 0.033 | 0.138 | 0.409 | 0.618 | 0.992 |
| (−0.2, 0.125, 0) | −0.550 | −0.487 | −0.034 | 0.173 | 0.272 | 0.542 | 0.767 | 0.872 |
| (0.2, −0.25, 0.333) | −0.650 | −0.189 | −0.155 | 0.034 | 0.142 | 0.409 | 0.613 | 0.950 |
| (−0.2, 0.25, 0) | −0.608 | −0.180 | −0.144 | 0.035 | 0.161 | 0.409 | 0.617 | 1.000 |
| (0.2, −0.25, 0.167) | −0.624 | −0.180 | −0.148 | 0.035 | 0.162 | 0.409 | 0.614 | 0.979 |
| (−0.2, 0, 0.333) | −0.560 | −0.484 | −0.437 | −0.222 | 0.035 | 0.551 | 0.719 | 1.069 |
| (−0.2, 0.125, 0.333) | −0.614 | −0.507 | −0.035 | 0.172 | 0.240 | 0.536 | 0.735 | 0.862 |
| (−0.1, 0, 0.167) | −0.305 | −0.247 | 0.038 | 0.096 | 0.144 | 0.794 | 0.836 | 1.021 |
| (−0.1, 0, 0.333) | −0.335 | −0.256 | 0.038 | 0.100 | 0.127 | 0.753 | 0.851 | 1.029 |
| (0.2, −0.125, 0.167) | −0.564 | −0.498 | −0.039 | 0.178 | 0.261 | 0.540 | 0.763 | 0.871 |
| (0.1, 0, 0.5) | −0.343 | −0.257 | 0.039 | 0.090 | 0.123 | 0.742 | 0.887 | 1.009 |
| (0.1, 0, 0) | −0.292 | −0.227 | 0.040 | 0.084 | 0.153 | 0.818 | 0.868 | 0.994 |
| (−0.2, 0.125, 0.5) | −0.625 | −0.518 | −0.040 | 0.175 | 0.233 | 0.534 | 0.733 | 0.858 |
| (0.1, 0, 0.167) | −0.298 | −0.233 | 0.041 | 0.075 | 0.143 | 0.814 | 0.893 | 0.983 |
| (0.1, 0, 0.333) | −0.322 | −0.252 | 0.041 | 0.078 | 0.130 | 0.772 | 0.902 | 0.989 |
| (−0.2, −0.25, 0.167) | −0.648 | −0.198 | −0.144 | 0.042 | 0.125 | 0.402 | 0.613 | 0.977 |
| (0.2, −0.125, 0.333) | −0.602 | −0.513 | −0.042 | 0.179 | 0.241 | 0.537 | 0.746 | 0.864 |
| (−0.2, −0.25, 0.333) | −0.671 | −0.192 | −0.139 | 0.043 | 0.123 | 0.401 | 0.619 | 0.979 |
| (0.2, 0.25, 0) | −0.608 | −0.211 | −0.150 | 0.044 | 0.140 | 0.401 | 0.612 | 0.985 |
| (0.4, 0.5, 0) | −0.864 | −0.693 | −0.414 | −0.385 | −0.100 | −0.045 | 1.051 | 1.131 |
| (−0.4, 0.5, 0.167) | −0.877 | −0.689 | −0.411 | −0.379 | −0.098 | −0.045 | 1.050 | 1.124 |
| (0.2, 0.25, 0.167) | −0.600 | −0.216 | −0.154 | 0.046 | 0.156 | 0.400 | 0.617 | 0.966 |
| (0.4, 0.5, 0.167) | −0.866 | −0.700 | −0.411 | −0.382 | −0.102 | −0.046 | 1.048 | 1.121 |
| (−0.1, 0.375, 0.333) | −0.756 | −0.400 | −0.208 | 0.046 | 0.207 | 0.675 | 0.799 | 0.981 |
| (0.1, −0.375, 0.333) | −0.723 | −0.397 | −0.205 | 0.046 | 0.244 | 0.657 | 0.761 | 1.030 |
| (−0.4, 0.5, 0.333) | −0.892 | −0.692 | −0.404 | −0.369 | −0.098 | −0.047 | 1.054 | 1.108 |
| (0.2, 0.25, 0.5) | −0.655 | −0.197 | −0.141 | 0.047 | 0.135 | 0.400 | 0.625 | 0.978 |
| (0.2, 0.25, 0.333) | −0.624 | −0.207 | −0.150 | 0.048 | 0.152 | 0.400 | 0.623 | 0.958 |
| (0.4, 0.5, 0.333) | −0.882 | −0.702 | −0.402 | −0.375 | −0.102 | −0.048 | 1.037 | 1.102 |
| (0.4, 0.5, 0.5) | −0.895 | −0.698 | −0.399 | −0.368 | −0.100 | −0.048 | 1.040 | 1.097 |
| (−0.4, −0.125, 0.167) | −0.832 | −0.666 | −0.477 | −0.383 | −0.106 | 0.050 | 0.139 | 0.381 |
| (−0.4, −0.125, 0.333) | −0.834 | −0.683 | −0.475 | −0.384 | −0.104 | 0.054 | 0.139 | 0.362 |
| (0.4, 0.125, 0) | −0.825 | −0.673 | −0.479 | −0.392 | −0.108 | 0.056 | 0.142 | 0.411 |
| (0, 0.375, 0) | −0.528 | −0.379 | −0.057 | 0.336 | 0.413 | 0.541 | 0.601 | 1.111 |
| (0, 0.375, 0.167) | −0.510 | −0.406 | −0.058 | 0.331 | 0.399 | 0.537 | 0.575 | 1.109 |
| (0.2, 0, 0.333) | −0.557 | −0.486 | −0.433 | −0.234 | 0.060 | 0.558 | 0.758 | 1.059 |
| (0.3, 0.25, 0.333) | −0.842 | −0.670 | −0.231 | −0.060 | 0.097 | 0.542 | 0.713 | 0.857 |
| (0.3, 0.25, 0.5) | −0.829 | −0.701 | −0.258 | −0.060 | 0.109 | 0.541 | 0.717 | 0.866 |
| (0.3, 0, 0.167) | −0.838 | −0.720 | −0.532 | −0.409 | −0.150 | −0.061 | 0.333 | 0.771 |
| (0.3, 0, 0) | −0.833 | −0.723 | −0.529 | −0.398 | −0.152 | −0.062 | 0.323 | 0.771 |
| (−0.4, 0.125, 0.333) | −0.867 | −0.595 | −0.487 | −0.407 | −0.073 | 0.063 | 0.108 | 0.347 |
| (0.4, −0.125, 0.333) | −0.810 | −0.683 | −0.493 | −0.410 | −0.063 | 0.066 | 0.137 | 0.349 |
| (−0.4, 0.125, 0.5) | −0.844 | −0.648 | −0.489 | −0.409 | −0.067 | 0.063 | 0.116 | 0.336 |
| (0.4, 0.125, 0.167) | −0.817 | −0.699 | −0.479 | −0.401 | −0.108 | 0.064 | 0.145 | 0.425 |
| (0.4, −0.125, 0.167) | −0.821 | −0.651 | −0.494 | −0.410 | −0.064 | 0.069 | 0.149 | 0.375 |
| (0.5, −0.125, 0.167) | −0.817 | −0.664 | −0.432 | −0.369 | −0.193 | −0.064 | 0.077 | 0.352 |
| (0.4, 0.125, 0.5) | −0.811 | −0.725 | −0.474 | −0.394 | −0.104 | 0.064 | 0.141 | 0.375 |
| (0.5, 0.125, 0) | −0.823 | −0.651 | −0.434 | −0.370 | −0.190 | −0.065 | 0.074 | 0.374 |
| (0.1, 0.5, 0) | −0.590 | −0.482 | −0.120 | −0.065 | 0.252 | 0.375 | 0.875 | 0.968 |
| (0.5, −0.125, 0.333) | −0.807 | −0.699 | −0.432 | −0.358 | −0.194 | −0.066 | 0.079 | 0.332 |
| (0.5, 0.125, 0.167) | −0.833 | −0.660 | −0.436 | −0.360 | −0.188 | −0.067 | 0.074 | 0.376 |
| (−0.4, 0.125, 0.167) | −0.861 | −0.576 | −0.488 | −0.407 | −0.075 | 0.067 | 0.121 | 0.371 |
| (0.1, 0.5, 0.167) | −0.574 | −0.458 | −0.125 | −0.067 | 0.224 | 0.355 | 0.875 | 0.954 |
| (−0.1, 0.5, 0.167) | −0.612 | −0.509 | −0.130 | −0.067 | 0.275 | 0.384 | 0.848 | 0.964 |
| (−0.3, −0.25, 0.333) | −0.794 | −0.719 | −0.278 | −0.067 | 0.112 | 0.539 | 0.714 | 0.873 |
| (0.3, 0.25, 0.167) | −0.836 | −0.645 | −0.221 | −0.068 | 0.088 | 0.542 | 0.708 | 0.861 |
| (0.4, 0.125, 0.333) | −0.796 | −0.739 | −0.475 | −0.402 | −0.106 | 0.068 | 0.145 | 0.408 |
| (0.5, 0.125, 0.5) | −0.793 | −0.731 | −0.432 | −0.349 | −0.192 | −0.068 | 0.078 | 0.334 |
| (0.2, 0.125, 0) | −0.559 | −0.513 | −0.069 | 0.211 | 0.301 | 0.503 | 0.771 | 0.851 |
| (0.2, 0.125, 0.167) | −0.544 | −0.511 | −0.069 | 0.206 | 0.300 | 0.495 | 0.782 | 0.862 |
| (0, −0.375, 0.167) | −0.530 | −0.375 | −0.069 | 0.346 | 0.406 | 0.540 | 0.620 | 1.108 |
| (0.5, 0.125, 0.333) | −0.822 | −0.697 | −0.434 | −0.351 | −0.188 | −0.069 | 0.076 | 0.357 |
| (−0.4, 0.125, 0) | −0.844 | −0.602 | −0.492 | −0.408 | −0.070 | 0.070 | 0.141 | 0.387 |
| (0, 0.375, 0.333) | −0.484 | −0.436 | −0.072 | 0.333 | 0.387 | 0.523 | 0.571 | 1.105 |
| (−0.2, −0.125, 0.167) | −0.618 | −0.498 | −0.073 | 0.213 | 0.287 | 0.511 | 0.754 | 0.840 |
| (0.2, 0.125, 0.333) | −0.576 | −0.495 | −0.073 | 0.204 | 0.283 | 0.498 | 0.777 | 0.864 |
| (−0.3, −0.25, 0.167) | −0.786 | −0.691 | −0.270 | −0.074 | 0.103 | 0.539 | 0.711 | 0.869 |
| (0.3, 0.25, 0) | −0.813 | −0.650 | −0.240 | −0.075 | 0.091 | 0.541 | 0.708 | 0.869 |
| (−0.2, 0, 0.167) | −0.548 | −0.495 | −0.439 | −0.220 | 0.075 | 0.555 | 0.737 | 1.081 |
| (0.3, 0, 0.333) | −0.851 | −0.710 | −0.537 | −0.419 | −0.150 | −0.075 | 0.289 | 0.766 |
| (−0.1, 0.375, 0.167) | −0.783 | −0.393 | −0.198 | 0.076 | 0.221 | 0.690 | 0.785 | 0.993 |
| (0.1, 0.5, 0.333) | −0.588 | −0.453 | −0.133 | −0.076 | 0.214 | 0.349 | 0.851 | 0.929 |
| (−0.2, −0.125, 0.333) | −0.661 | −0.480 | −0.076 | 0.210 | 0.274 | 0.512 | 0.750 | 0.840 |
| (0.2, 0.125, 0.5) | −0.632 | −0.478 | −0.076 | 0.207 | 0.271 | 0.506 | 0.761 | 0.852 |
| (−0.3, 0, 0.167) | −0.835 | −0.715 | −0.531 | −0.397 | −0.153 | −0.077 | 0.269 | 0.766 |
| (0.1, −0.375, 0.167) | −0.751 | −0.391 | −0.192 | 0.078 | 0.256 | 0.671 | 0.749 | 1.043 |
| (−0.1, 0.5, 0.333) | −0.623 | −0.507 | −0.137 | −0.078 | 0.259 | 0.383 | 0.835 | 0.927 |
| (−0.3, −0.375, 0.333) | −0.925 | −0.776 | −0.714 | −0.079 | 0.140 | 0.555 | 0.690 | 0.932 |
| (−0.3, −0.375, 0.167) | −0.921 | −0.773 | −0.696 | −0.080 | 0.131 | 0.551 | 0.681 | 0.923 |
| (0.3, −0.25, 0.333) | −0.824 | −0.686 | −0.243 | −0.080 | 0.090 | 0.528 | 0.733 | 0.867 |
| (−0.3, 0.25, 0.5) | −0.796 | −0.707 | −0.268 | −0.080 | 0.084 | 0.527 | 0.731 | 0.876 |
| (0.3, 0.375, 0.5) | −0.918 | −0.784 | −0.684 | −0.080 | 0.143 | 0.553 | 0.691 | 0.960 |
| (0.3, 0.375, 0) | −0.907 | −0.781 | −0.654 | −0.082 | 0.125 | 0.542 | 0.674 | 0.936 |
| (0.3, −0.25, 0.167) | −0.826 | −0.644 | −0.229 | −0.082 | 0.105 | 0.532 | 0.733 | 0.868 |
| (−0.3, 0.25, 0.333) | −0.786 | −0.664 | −0.282 | −0.082 | 0.094 | 0.529 | 0.731 | 0.892 |
| (0.3, 0.375, 0.333) | −0.907 | −0.786 | −0.644 | −0.082 | 0.136 | 0.544 | 0.685 | 0.978 |
| (0.3, 0.375, 0.167) | −0.900 | −0.785 | −0.632 | −0.083 | 0.127 | 0.537 | 0.677 | 0.961 |
| (0, −0.375, 0.333) | −0.522 | −0.389 | −0.083 | 0.351 | 0.391 | 0.531 | 0.606 | 1.106 |
| (−0.3, 0.25, 0) | −0.809 | −0.612 | −0.240 | −0.084 | 0.113 | 0.535 | 0.733 | 0.881 |
| (−0.3, 0.25, 0.167) | −0.793 | −0.616 | −0.268 | −0.084 | 0.108 | 0.534 | 0.732 | 0.898 |
| (0, 0.375, 0.5) | −0.502 | −0.415 | −0.085 | 0.343 | 0.388 | 0.517 | 0.584 | 1.104 |
| (0.1, 0.5, 0.5) | −0.614 | −0.475 | −0.135 | −0.086 | 0.227 | 0.368 | 0.839 | 0.904 |
| (0.3, −0.375, 0.167) | −0.888 | −0.784 | −0.644 | −0.087 | 0.142 | 0.516 | 0.673 | 0.975 |
| (0.3, −0.375, 0.333) | −0.905 | −0.797 | −0.657 | −0.087 | 0.143 | 0.504 | 0.674 | 0.931 |
| (−0.3, 0.375, 0) | −0.890 | −0.762 | −0.646 | −0.088 | 0.142 | 0.526 | 0.676 | 1.001 |

For the density VASP printed:

```
       N       E                     dE             d eps       ncg     rms          rms(c)
DAV:   1    -0.889703898811E+03   -0.88970E+03   -0.94856E+00 32160   0.724E+01    0.257E+00
DAV:   2    -0.889383163111E+03    0.32074E+00   -0.29508E+00 34305   0.217E+01    0.166E+00
DAV:   3    -0.889408708301E+03   -0.25545E-01   -0.73911E-01 34395   0.907E+00    0.975E-01
DAV:   4    -0.889435078893E+03   -0.26371E-01   -0.23563E-01 35205   0.503E+00    0.727E-01
DAV:   5    -0.889441260971E+03   -0.61821E-02   -0.55019E-02 35145   0.204E+00    0.277E-01
DAV:   6    -0.889441991956E+03   -0.73098E-03   -0.18817E-02 34455   0.114E+00    0.121E-01
DAV:   7    -0.889441841873E+03    0.15008E-03   -0.34752E-03 33615   0.590E-01    0.745E-02
DAV:   8    -0.889441423067E+03    0.41881E-03   -0.73049E-04 22200   0.268E-01    0.318E-02
DAV:   9    -0.889441271237E+03    0.15183E-03   -0.71926E-05 14415   0.213E-01    0.105E-02
DAV:  10    -0.889441216558E+03    0.54679E-04   -0.57619E-05 13920   0.125E-01    0.477E-03
DAV:  11    -0.889441213975E+03    0.25836E-05   -0.45410E-05 13200   0.115E-01
   1 F= -.88944121E+03 E0= -.88942523E+03  d E =-.319655E-01
```

### The Fermi surface

Counting the electrons on the fine mesh at 300 K puts the Fermi level +17 meV from VASP's. The sheets are:

| Band | Share of the zone filled | States per eV and cell | Speed (10⁶ m/s) | Width (eV) |
| --- | --- | --- | --- | --- |
| 227 | 0.915 | 1.28 | 0.68 | 1.00 |
| 228 | 0.670 | 1.65 | 0.75 | 1.15 |
| 229 | 0.274 | 1.98 | 0.76 | 1.20 |
| 230 | 0.139 | 1.37 | 0.89 | 1.28 |

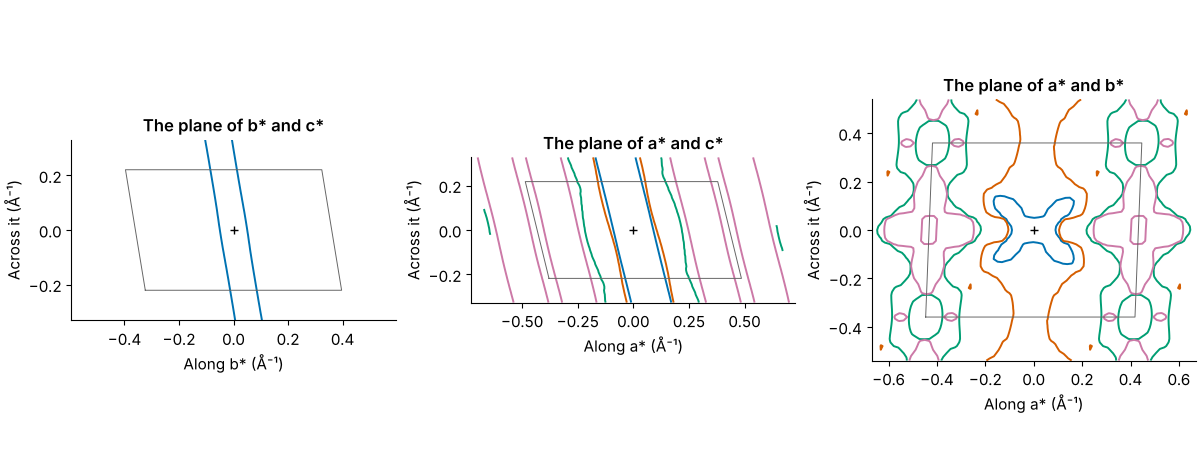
The Fermi surface of Sn5PbCO4 (F1), cut by three planes through Γ, which the cross marks. The grey outline is one cell of the reciprocal lattice, whose a*, b* and c* lie along the Cartesian directions (0.97, 0.00, −0.24), (0.00, 0.99, −0.16) and (0.00, 0.00, 1.00). Colours tell the bands apart.

### Conduction

With one time τ between collisions, σ/τ = e² ∑ vv (−∂f/∂E) over a unit volume. At 300 K, in 10¹⁹ S/(m s), it is:

```
   38.847    -0.326    -0.071
   -0.326    26.025     0.013
   -0.071     0.013     0.034
```

Each principal value gives a plasma energy ħ√(σ/τε₀). With one free path λ instead, σ/λ is the same sum with each term over its speed. In 10¹⁴ S/m² it is:

```
    4.207    -0.028    -0.008
   -0.028     3.139     0.001
   -0.008     0.001     0.011
```

4 bands cross the Fermi level, with 0.15 states per eV and atom and a root mean square speed of 0.77×10⁶ m/s. The unscreened plasma energies along the principal axes are 0.13, 3.6 and 4.4 eV. The product of the resistivity and the free path is 41×10⁻¹⁶ Ω m², the inverse of the mean σ/λ, which is for grains side by side.

| T (K) | Fermi level (meV) | States per eV and atom | σ/τ (S/(m s)) | σ/τ on the coarser mesh | S (μV/K) | S on the coarser mesh |
| --- | --- | --- | --- | --- | --- | --- |
| 300 | +17 | 0.145 | 2.16×10²⁰ | 9.96×10¹⁹ | +2.4 | −0.5 |
| 600 | +15 | 0.152 | 2.18×10²⁰ | 9.86×10¹⁹ | +2.0 | +4.9 |
| 900 | +12 | 0.155 | 2.17×10²⁰ | 9.79×10¹⁹ | +0.5 | +11.0 |

### Limits

The crystal conducts over twenty times worse along (0.00, 0.00, 1.00) than across it, so band transport hardly applies that way. Two bands touch within 0.1 eV of the Fermi level. The Fourier series rounds that crossing, which tends to make the density of states too high and the speeds too low. Spin–orbit coupling, which is strong on Pb, may split bands and reshape the sheets. A mesh twice as coarse, on the same density, changes the mean σ/τ by 54%, and a Fourier series smooths the places where bands cross. Spin–orbit coupling is left out. The time between collisions wasn't calculated, since that needs the coupling to phonons, so no resistivity is predicted. One time for all carriers often gives a metal's Seebeck coefficient the wrong sign.
